# Simulated properties of Li2Cr2AsBr5, polymorph S634 (part 2 of 2)

The nominal charges in Li2Cr2AsBr5 are Li +1, Cr +3, As -3 and Br -1. A structure search gave the polymorphs and their orderings their names. “The learned potential” is the interatomic potential of that search. PET-MAD and PET-OMat are open learned potentials, and are named wherever they're used. These logs supplement a report on the compound, whose other calculations supply the inputs that aren't derived here.

S634, an ordered state, as relaxed in r²SCAN+rVV10 with no U, in fractional coordinates:
P1; a 6.341, b 7.992, c 10.028, α 76.5, β 71.8, γ 89.7
Li 0.243 0.488 0.555
Li 0.640 0.668 0.784
Li 0.016 0.009 0.449
Li 0.738 0.505 0.350
Cr 0.346 0.827 0.121
Cr 0.845 0.081 0.113
Cr 0.137 0.913 0.811
Cr 0.633 0.161 0.805
As 0.241 0.082 0.962
As 0.740 0.908 0.963
Br 0.236 0.648 0.967
Br 0.739 0.341 0.954
Br 0.930 0.261 0.274
Br 0.394 0.533 0.288
Br 0.583 0.457 0.629
Br 0.054 0.732 0.640
Br 0.930 0.809 0.283
Br 0.434 0.008 0.277
Br 0.550 0.977 0.644
Br 0.053 0.183 0.639
Li has 4 to 6 Br at 2.43–2.97 Å; Cr has 6 As/Br at 2.48–2.68 Å.
By those neighbours, the Li polyhedra share corners and edges with one another and form sheets; the Cr polyhedra share corners and edges with one another and form chains. All the bonds between cations and anions together form a three-dimensional network.

A calculation below may use another cell or other axes, or relax the structure again.

## Surface energies, cleavage and equilibrium shape of Li₂Cr₂AsBr₅, polymorph S634

### Set-up

The slabs are cut from polymorph S634, as DFT relaxed it. All the spins start parallel, as in the lowest order that fits the crystal's cell. No other order or filling of the orbitals was tried in the slabs. U is 2.1 eV on Cr, as calculated for this crystal. The crystal's cell and atoms were relaxed without U, and are kept. Miller indices refer to the conventional P1 cell with a = 6.341, b = 7.992 and c = 10.028 Å, α = 76.5°, β = 71.8° and γ = 89.7°.

A face's energy γ is what it costs to make a unit of its area, found from a slab with two faces: γ = (E_slab − N e_crystal)/2A, where the slab has N atoms and A is the area of one side. It sets which faces a crystal shows, where it cleaves, and how much small particles or thin films pay for their surface.

The many faces and cuts are ranked first in PET-OMat, an open machine-learned potential trained on PBE and PBE+U, with the D3 dispersion correction added. D3 alone treats Cr as Cu. The faces tried are the lattice's densest planes and those whose planes of atoms lie furthest apart. Each is cut between every two planes of atoms, through a plane whose atoms can be shared between the two sides, and along the path that breaks the weakest bonds, which needn't be flat. Every slab has the crystal's own composition. The lowest cuts are relaxed with their middle held, first in their own symmetry and then after a random shake of 0.1 Å.

### The ranking in PET-OMat

| Face | Spacing of lattice planes (Å) | Widest empty space between planes of atoms (Å) | Faces of its kind, with their opposites |
| --- | --- | --- | --- |
| (001) | 9.24 | 1.41 | 2 |
| (010) | 7.75 | 0.90 | 2 |
| (011) | 6.81 | 0.70 | 2 |
| (100) | 6.01 | 0.70 | 2 |
| (101) | 5.99 | 1.29 | 2 |
| (0 1 −1) | 5.33 | 0.74 | 2 |
| (111) | 4.95 | 0.73 | 2 |
| (1 −1 0) | 4.93 | 0.56 | 2 |
| (110) | 4.59 | 0.55 | 2 |
| (1 −1 1) | 4.55 | 0.40 | 2 |
| (205) | 1.86 | 1.62 | 2 |
| (322) | 1.87 | 1.55 | 2 |
| (1 2 −3) | 1.89 | 1.51 | 2 |
| (041) | 2.00 | 1.39 | 2 |

For the cuts that were relaxed the program returned the following, with energies in J/m². Each relaxation has at most 90 steps, and a shake is kept only if it gains over 0.02 J/m² and 4%. A result is rejected if an atom moves over 3 Å, atoms come too close, the slab swells by 2.4 Å or its surface energy falls below −0.03 J/m², which may also drop a real reconstruction. Broken bonds are counted for one surface cell, whose area is given. A bond's cutoff is put in the widest gap among that pair's distances in the crystal, between 1.15 and 1.4 times the shortest, which gives 3.16 Å for Cr–As, 3.22 Å for Cr–Br and 3.19 Å for Li–Br.

| Face | Atoms | Area (Å²) | Like sides | Broken bonds | Largest move (Å) | As cut | Relaxed | Shaken |
| --- | --- | --- | --- | --- | --- | --- | --- | --- |
| (001) | 40 | 50.7 | no | 5 Li–Br | 1.88 | 0.384 | 0.223 | 0.223 |
| (001) | 80 | 101.4 | no | 10 Li–Br | 2.27 | 0.414 | 0.240 | 0.240 |
| (010) | 80 | 120.8 | no | 10 Li–Br, 1 Cr–Br | 2.23 | 0.442 | 0.270 | 0.270 |
| (010) | 40 | 60.4 | no | 3 Li–Br, 1 Cr–Br | 0.46 | 0.317 | 0.272 | 0.273 |
| (010) | 40 | 60.4 | no | 6 Li–Br | 2.20 | 0.437 | 0.274 | 0.274 |
| (010) | 40 | 60.4 | no | 1 Cr–Br, 4 Li–Br | 0.66 | 0.356 | 0.293 | 0.293 |
| (011) | 40 | 68.7 | no | 1 Cr–Br, 5 Li–Br | 0.53 | 0.340 | 0.295 | 0.295 |
| (011) | 40 | 68.7 | no | 1 Cr–Br, 5 Li–Br | 0.76 | 0.369 | 0.300 | 0.300 |
| (001) | 40 | 50.7 | no | 5 Li–Br | 2.32 | 0.514 | 0.301 | 0.301 |
| (041) | 100 | 234.5 | no | 14 Li–Br, 4 Cr–Br | 0.58 | 0.342 | 0.316 | 0.316 |
| (041) | 100 | 234.5 | no | 14 Li–Br, 4 Cr–Br | 0.41 | 0.347 | 0.328 | 0.328 |
| (0 1 −1) | 60 | 87.8 | no | 2 Cr–Br, 6 Li–Br | 0.59 | 0.399 | 0.329 | 0.329 |
| (011) | 80 | 137.4 | no | 10 Li–Br, 4 Cr–Br | 1.13 | 0.486 | 0.377 | 0.377 |
| (011) | 40 | 68.7 | no | 5 Li–Br, 2 Cr–Br | 1.13 | 0.486 | 0.377 | 0.377 |
| (1 2 −3) | 100 | 248.5 | no | 17 Li–Br, 6 Cr–Br, 2 Cr–As | 1.93 | 0.485 | 0.388 | 0.388 |
| (0 1 −1) | 60 | 87.8 | no | 4 Cr–Br, 4 Li–Br | 0.52 | 0.491 | 0.397 | 0.397 |
| (110) | 60 | 102.1 | no | 4 Li–Br, 2 Cr–Br, 2 Cr–As | 2.69 | 0.543 | 0.413 (cut to 40 steps, as more were rejected) | rejected |
| (110) | 60 | 102.1 | no | 5 Li–Br, 2 Cr–Br, 2 Cr–As | 0.93 | 0.522 | 0.421 | 0.421 |
| (110) | 120 | 204.1 | no | 8 Li–Br, 4 Cr–Br, 4 Cr–As | 2.61 | 0.540 | 0.422 (cut to 40 steps, as more were rejected) | rejected |
| (0 1 −1) | 60 | 87.8 | no | 4 Cr–Br, 4 Li–Br | 0.71 | 0.525 | 0.425 | 0.425 |
| (110) | 60 | 102.1 | no | 2 Cr–As, 4 Li–Br, 2 Cr–Br | 2.03 | 0.539 | 0.428 | 0.428 |
| (1 2 −3) | 100 | 248.5 | no | 16 Li–Br, 9 Cr–Br, 2 Cr–As | 2.21 | 0.589 | 0.434 | 0.434 |
| (001) | 40 | 50.7 | no | 2 Cr–Br, 3 Li–Br | 0.99 | 0.519 | 0.436 | 0.436 |
| (1 2 −3) | 100 | 248.5 | no | 13 Li–Br, 10 Cr–Br, 2 Cr–As | 1.88 | 0.536 | 0.458 | 0.458 |
| (1 −1 0) | 60 | 95.0 | no | 2 Cr–As, 3 Cr–Br, 5 Li–Br | 1.78 | 0.601 | 0.470 | 0.470 |
| (1 −1 1) | 60 | 102.8 | no | 4 Cr–Br, 4 Li–Br, 2 Cr–As | 1.41 | 0.631 | 0.479 | 0.479 |
| (1 2 −3) | 100 | 248.5 | no | 12 Li–Br, 10 Cr–Br, 6 Cr–As | 2.66 | 0.724 | 0.488 | 0.487 |
| (1 −1 0) | 120 | 190.1 | no | 14 Li–Br, 4 Cr–Br, 4 Cr–As | 1.53 | 0.651 | 0.489 | 0.489 |
| (1 −1 0) | 60 | 95.0 | no | 7 Li–Br, 2 Cr–Br, 2 Cr–As | 1.53 | 0.651 | 0.489 | 0.489 |
| (100) | 60 | 77.9 | no | 4 Li–Br, 2 Cr–Br, 2 Cr–As | 1.14 | 0.600 | 0.491 | 0.491 |
| (111) | 60 | 94.7 | no | 4 Cr–Br, 3 Li–Br, 2 Cr–As | 0.80 | 0.644 | 0.492 | 0.492 |
| (0 1 −1) | 120 | 175.7 | no | 10 Li–Br, 8 Cr–Br | 0.94 | 0.605 | 0.495 (cut to 15 steps, as more were rejected) | rejected |
| (100) | 60 | 77.9 | no | 2 Cr–Br, 4 Li–Br, 2 Cr–As | 1.39 | 0.623 | 0.498 | 0.498 |
| (100) | 120 | 155.9 | no | 8 Li–Br, 4 Cr–Br, 4 Cr–As | 1.88 | 0.620 | 0.500 | 0.500 |
| (100) | 60 | 77.9 | no | 3 Li–Br, 2 Cr–Br, 2 Cr–As | 0.50 | 0.596 | 0.503 | 0.503 |
| (1 −1 0) | 60 | 95.0 | no | 4 Cr–Br, 4 Li–Br, 2 Cr–As | 1.93 | 0.662 | 0.503 | 0.503 |
| (111) | 120 | 189.4 | no | 8 Cr–Br, 7 Li–Br, 4 Cr–As | 0.97 | 0.656 | 0.503 | 0.503 |
| (111) | 120 | 189.4 | no | 8 Cr–Br, 7 Li–Br, 4 Cr–As | 0.78 | 0.655 | 0.504 | 0.504 |
| (111) | 60 | 94.7 | no | 4 Cr–Br, 4 Li–Br, 2 Cr–As | 0.75 | 0.668 | 0.513 | 0.513 |
| (111) | 60 | 94.7 | no | 4 Cr–Br, 4 Li–Br, 2 Cr–As | 0.91 | 0.670 | 0.518 | 0.518 |
| (1 2 −3) | 100 | 248.5 | no | 4 Cr–As, 10 Cr–Br, 14 Li–Br | 1.95 | 0.662 | 0.522 | 0.522 |
| (1 −1 1) | 60 | 102.8 | no | 4 Cr–Br, 6 Li–Br, 2 Cr–As | 1.99 | 0.670 | 0.523 | 0.523 |
| (101) | 120 | 156.4 | no | 4 Cr–As, 8 Cr–Br, 4 Li–Br | 2.23 | 0.812 | 0.527 | 0.527 |
| (101) | 60 | 78.2 | no | 2 Cr–As, 4 Cr–Br, 2 Li–Br | 2.23 | 0.812 | 0.527 | 0.527 |
| (205) | 100 | 251.5 | no | 11 Li–Br, 12 Cr–Br, 4 Cr–As | 2.40 | 0.749 | 0.529 | 0.529 |
| (1 −1 1) | 60 | 102.8 | no | 3 Li–Br, 5 Cr–Br, 2 Cr–As | 0.69 | 0.663 | 0.531 | 0.531 |
| (1 −1 1) | 60 | 102.8 | no | 4 Cr–Br, 6 Li–Br, 2 Cr–As | 2.01 | 0.676 | 0.531 | 0.531 |
| (322) | 100 | 250.1 | no | 11 Li–Br, 10 Cr–Br, 6 Cr–As | 0.91 | 0.715 | 0.559 | 0.559 |
| (101) | 120 | 156.4 | no | 4 Cr–As, 8 Cr–Br, 4 Li–Br | 2.32 | 0.828 | 0.564 | 0.564 |
| (322) | 100 | 250.1 | no | 10 Li–Br, 10 Cr–Br, 6 Cr–As | 0.99 | 0.668 | 0.567 | 0.567 |
| (322) | 100 | 250.1 | no | 6 Cr–As, 10 Cr–Br, 9 Li–Br | 2.20 | 0.706 | 0.586 | 0.586 |
| (041) | 200 | 469.0 | no | 28 Li–Br, 18 Cr–Br, 8 Cr–As | 2.63 | 0.769 | 0.593 | 0.579 |
| (041) | 100 | 234.5 | no | 13 Li–Br, 9 Cr–Br, 4 Cr–As | 1.23 | 0.732 | 0.603 (cut to 15 steps, as more were rejected) | rejected |
| (322) | 100 | 250.1 | no | 12 Li–Br, 10 Cr–Br, 6 Cr–As | 0.90 | 0.690 | 0.603 | 0.603 |
| (322) | 100 | 250.1 | no | 12 Li–Br, 10 Cr–Br, 6 Cr–As | 1.21 | 0.700 | 0.607 | 0.607 |
| (101) | 60 | 78.2 | no | 2 Cr–As, 4 Cr–Br, 2 Li–Br | 0.87 | 0.834 | 0.641 | 0.641 |
| (101) | 60 | 78.2 | no | 2 Cr–As, 4 Cr–Br, 2 Li–Br | 1.44 | 0.892 | 0.662 | 0.662 |
| (205) | 100 | 251.5 | no | 7 Li–Br, 14 Cr–Br, 4 Cr–As | 2.89 | 0.806 | 0.667 (cut to 40 steps, as more were rejected) | rejected |
| (205) | 100 | 251.5 | no | 8 Li–Br, 14 Cr–Br, 4 Cr–As | 2.47 | 0.803 | 0.674 | 0.674 |
| (205) | 100 | 251.5 | no | 13 Li–Br, 12 Cr–Br, 4 Cr–As | 2.24 | 0.829 | 0.676 (cut to 40 steps, as more were rejected) | rejected |
| (101) | 60 | 78.2 | no | 2 Cr–As, 4 Cr–Br, 3 Li–Br | 1.98 | 1.000 | 0.750 (cut to 40 steps, as more were rejected) | rejected |

A face's best cut is its lowest, though a tie within 5% goes to one with like sides, and then to the one with fewest atoms. The whole ranking took 7 minutes on a machine with 16 CPU cores.

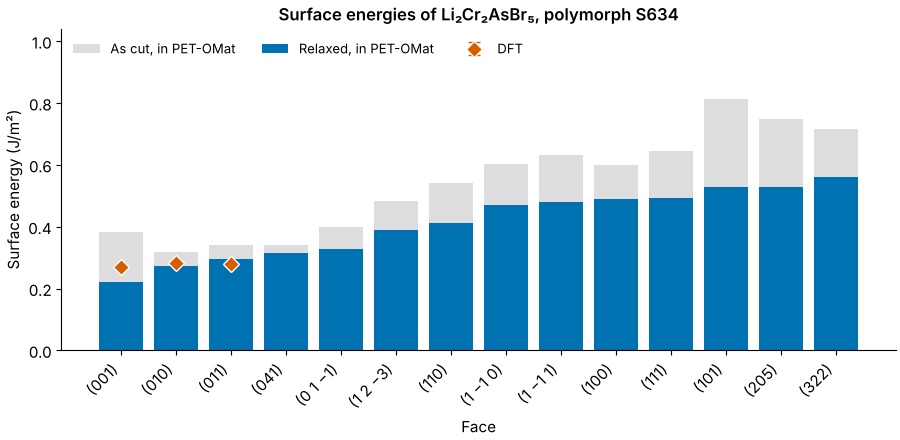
The energy of each face's best cut, before and after relaxing in PET-OMat, and in DFT for the faces that were run there, with their numerical errors where those are larger than the markers.

### The equilibrium shape

By Wulff's construction, the shape of least surface energy for its volume has each face at a distance from the centre in proportion to its γ. A face whose plane lies outside the others' doesn't appear. Where a slab's sides differ, both get their mean energy.

| Face | γ (J/m²) | Share of the area |
| --- | --- | --- |
| (001) | 0.223 | 37% |
| (010) | 0.272 | 21% |
| (011) | 0.295 | 14% |
| (041) | 0.316 | none |
| (0 1 −1) | 0.329 | none |
| (1 2 −3) | 0.388 | none |
| (110) | 0.413 | 9% |
| (1 −1 0) | 0.470 | 6% |
| (1 −1 1) | 0.479 | 3% |
| (100) | 0.491 | 5% |
| (111) | 0.492 | 2% |
| (101) | 0.527 | 4% |
| (205) | 0.529 | none |
| (322) | 0.559 | none |

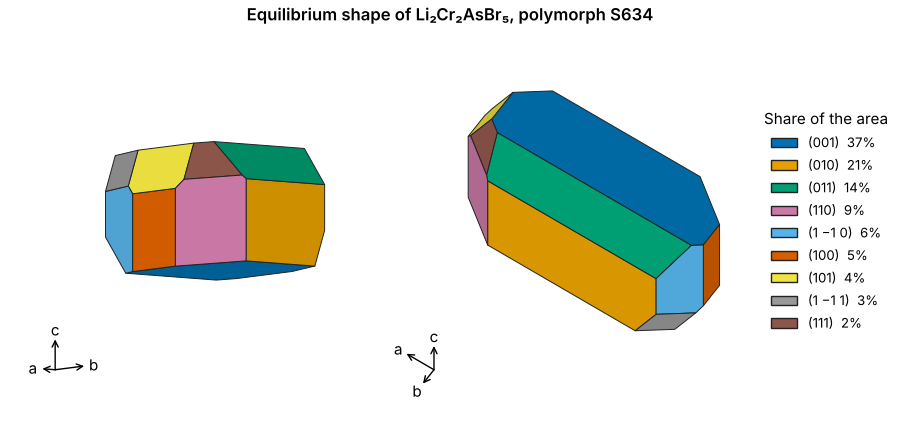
The equilibrium shape by Wulff's construction from PET-OMat's surface energies, seen from two directions. Faces that symmetry makes equal share a colour with their opposites, and the arrows are the cell's edges.

The mean over the area is Σ share × γ = 0.312 J/m², and the faces' spread about it is 33% of that. With the distances in units of γ, the shape has an area of 2.025 and a volume of 0.2104, so its shape factor A/V^(2/3) is 5.72, against (36π)^(1/3) = 4.84 for a sphere. The crystal has 23.41 Å³ an atom, so a particle whose volume is that of a cube of side L has a surface energy per atom of 19.46 meV/Å² × 5.72 × 23.41 Å³/L, which is 52 meV for 5 nm, 13 meV for 20 nm and 3 meV for 100 nm.

### Slabs in DFT

The faces (001), (011) and (010) are calculated in r²SCAN+rVV10+U, in VASP with a 600 eV cutoff. Each run starts from PET-OMat's slab. After each DFT point, the next geometry is the least of PET-OMat's energy with its slope corrected to DFT's forces, within 0.2 Å.

#### The (001) face

The slab has 40 atoms in 2 repeats of the crystal, and as cut is 17.5 Å thick between its outermost atoms, with 14.3 Å of vacuum. Its surface cell is 6.341 by 7.992 Å at 89.7°, with an area of 50.68 Å², and its k-mesh is 4×3×1. The cut breaks 5 Li–Br bonds in each surface cell. Its two sides differ, so a dipole correction is applied, and the energy is the mean of the two. The 14 atoms nearest the middle are held.

The crystal itself is calculated first, in a cell with the same surface vectors and a 4×3×3 mesh, so that errors of the mesh cancel. VASP printed:

```
  FREE ENERGIE OF THE ION-ELECTRON SYSTEM (eV)
  ---------------------------------------------------
  free  energy   TOTEN  =      -259.25000001 eV

  energy  without entropy=     -259.25000001  energy(sigma->0) =     -259.25000001

 POSITION                                       TOTAL-FORCE (eV/Angst)
 -----------------------------------------------------------------------------------
      3.29307      5.19622      3.29908         0.010890      0.006483      0.004049
      6.53292      7.16501      5.41418         0.025303     -0.021358      0.012551
      1.50502      1.11621      2.31710         0.003052     -0.008918     -0.023098
      5.79494      4.84664      1.40202         0.006729      0.001223     -0.008284
      5.73447      9.22116      8.53296        -0.062872     -0.089683      0.132358
      8.83952      3.24073      8.45743        -0.067395      0.059734      0.143840
      3.43790      9.18968      5.66453         0.037574     -0.086752     -0.172358
      6.53604      3.16358      5.60899         0.053948      0.079306     -0.170760
      4.54206      2.89361      7.05920        -0.004487      0.320383      0.026815
      7.74065      9.49866      7.07197         0.001642     -0.311496      0.005012
      4.54387      7.43315      7.10639         0.012433     -0.150064      0.012999
      7.68433      4.94691      6.98520         0.000206      0.163415     -0.002412
      0.42525      2.72734      0.70626         0.033422      0.053397      0.046684
      3.42245      4.93502      0.83706         0.027905     -0.051120      0.052052
      5.68019      5.11489      3.98891        -0.027437      0.045116     -0.041242
      2.37305      7.34119      4.08990        -0.033058     -0.046018     -0.049662
      0.47060      7.12302      0.78340        -0.021437     -0.059714      0.087705
      3.61560      0.70676      0.73308        -0.005987      0.096743      0.106031
      5.50306      1.31759      4.12567         0.010666     -0.068090     -0.084730
      2.33760      2.95312      4.07276        -0.001098      0.067411     -0.077550
 -----------------------------------------------------------------------------------
    total drift:                                0.037525     -0.034763     -0.026728
```

Its 20 atoms have −259.2500 eV, or −12.96250 eV each, and its largest force is 0.322 eV/Å. Those leftover forces are taken off the slab's, and the work that they do is added back to its energy, so that only the face moves the atoms.

The slab's point 1:

```
       N       E                     dE             d eps       ncg     rms          rms(c)
DAV:   1    -0.649665924971E+03   -0.64967E+03   -0.35820E+02 10568   0.969E+01    0.963E+01
DAV:   2    -0.184582668569E+04   -0.11962E+04   -0.63893E+03 11320   0.440E+02    0.125E+02
DAV:   3    -0.619373963965E+03    0.12265E+04   -0.17694E+03 11512   0.344E+02    0.892E+01
DAV:   4    -0.503958129019E+03    0.11542E+03   -0.38301E+02 11144   0.157E+02    0.449E+01
DAV:   5    -0.509112985717E+03   -0.51549E+01   -0.14593E+02 10880   0.568E+01    0.393E+01
DAV:   6    -0.513172349813E+03   -0.40594E+01   -0.38148E+01 11120   0.366E+01    0.348E+01
DAV:   7    -0.514872337084E+03   -0.17000E+01   -0.12201E+01 11088   0.276E+01    0.285E+01
DAV:   8    -0.515992330281E+03   -0.11200E+01   -0.65404E+00 11040   0.138E+01    0.257E+01
DAV:   9    -0.518050192946E+03   -0.20579E+01   -0.34928E+00 10472   0.213E+01    0.254E+01
DAV:  10    -0.515901235565E+03    0.21490E+01   -0.19525E+00 10760   0.697E+00    0.239E+01
DAV:  11    -0.516321328264E+03   -0.42009E+00   -0.99430E-01 11392   0.816E+00    0.246E+01
DAV:  12    -0.516290358734E+03    0.30970E-01   -0.13448E-01 10376   0.164E+00    0.247E+01
DAV:  13    -0.516319653108E+03   -0.29294E-01   -0.41863E-02 11120   0.101E+00    0.246E+01
DAV:  14    -0.516326461662E+03   -0.68086E-02   -0.76818E-03  9840   0.407E-01    0.246E+01
DAV:  15    -0.516001410737E+03    0.32505E+00   -0.97807E-02 10480   0.166E+00    0.247E+01
DAV:  16    -0.515990406304E+03    0.11004E-01   -0.83225E-03  9504   0.444E-01    0.247E+01
DAV:  17    -0.515941929919E+03    0.48476E-01   -0.50377E-03 10080   0.394E-01    0.248E+01
DAV:  18    -0.515760497978E+03    0.18143E+00   -0.77212E-02 10312   0.173E+00    0.243E+01
DAV:  19    -0.515752790909E+03    0.77071E-02   -0.37756E-01 10832   0.415E+00    0.245E+01
DAV:  20    -0.515884409538E+03   -0.13162E+00   -0.15173E-01 10432   0.242E+00    0.241E+01
DAV:  21    -0.515912201132E+03   -0.27792E-01   -0.35090E-01 10456   0.426E+00    0.234E+01
DAV:  22    -0.515630703206E+03    0.28150E+00   -0.49649E-01 10984   0.534E+00    0.216E+01
DAV:  23    -0.515315390691E+03    0.31531E+00   -0.43088E+00 10968   0.135E+01    0.160E+01
DAV:  24    -0.515441814172E+03   -0.12642E+00   -0.13402E+00 11240   0.931E+00    0.143E+01
DAV:  25    -0.514829453261E+03    0.61236E+00   -0.10012E+00 11528   0.672E+00    0.141E+01
DAV:  26    -0.514993204781E+03   -0.16375E+00   -0.30620E-01 11072   0.554E+00    0.155E+01
DAV:  27    -0.515289472241E+03   -0.29627E+00   -0.10848E-01 10872   0.256E+00    0.154E+01
DAV:  28    -0.515195109416E+03    0.94363E-01   -0.19464E-02 10528   0.103E+00    0.155E+01
DAV:  29    -0.515157983928E+03    0.37125E-01   -0.88341E-02 10128   0.183E+00    0.154E+01
DAV:  30    -0.515179481570E+03   -0.21498E-01   -0.14890E-02 10808   0.785E-01    0.152E+01
DAV:  31    -0.515484895217E+03   -0.30541E+00   -0.10316E-01 10920   0.356E+00    0.154E+01
DAV:  32    -0.515288064002E+03    0.19683E+00   -0.21125E-01 11120   0.414E+00    0.159E+01
DAV:  33    -0.515424903758E+03   -0.13684E+00   -0.44992E-02 10096   0.167E+00    0.157E+01
DAV:  34    -0.516215813911E+03   -0.79091E+00   -0.25590E-01 10720   0.505E+00    0.142E+01
DAV:  35    -0.516884575142E+03   -0.66876E+00   -0.52347E-01 11040   0.642E+00    0.123E+01
DAV:  36    -0.516671996540E+03    0.21258E+00   -0.50757E-01 10992   0.593E+00    0.103E+01
DAV:  37    -0.516279622266E+03    0.39237E+00   -0.13919E+00 11192   0.704E+00    0.694E+00
DAV:  38    -0.516443794434E+03   -0.16417E+00   -0.22434E-01 10752   0.283E+00    0.699E+00
DAV:  39    -0.516553558846E+03   -0.10976E+00   -0.19666E-01 10992   0.330E+00    0.738E+00
DAV:  40    -0.516556852635E+03   -0.32938E-02   -0.28920E-02 10264   0.101E+00    0.737E+00
DAV:  41    -0.516560029291E+03   -0.31767E-02   -0.21644E-03 10240   0.363E-01    0.737E+00
DAV:  42    -0.516648886771E+03   -0.88857E-01   -0.93410E-03 10568   0.116E+00    0.715E+00
DAV:  43    -0.516931701387E+03   -0.28281E+00   -0.13248E-01 10648   0.405E+00    0.673E+00
DAV:  44    -0.517048668718E+03   -0.11697E+00   -0.14785E-01 11240   0.344E+00    0.681E+00
DAV:  45    -0.516973931629E+03    0.74737E-01   -0.32867E-02 10544   0.129E+00    0.666E+00
DAV:  46    -0.516687653093E+03    0.28628E+00   -0.75120E-02 11168   0.307E+00    0.652E+00
DAV:  47    -0.514634562651E+03    0.20531E+01   -0.27825E+00 11008   0.206E+01    0.102E+01
DAV:  48    -0.514413777047E+03    0.22079E+00   -0.89622E-01 10680   0.759E+00    0.938E+00
DAV:  49    -0.514222028839E+03    0.19175E+00   -0.87760E-01 11304   0.503E+00    0.835E+00
DAV:  50    -0.514205592031E+03    0.16437E-01   -0.50469E-01 10560   0.337E+00    0.919E+00
DAV:  51    -0.514144505224E+03    0.61087E-01   -0.77500E-02 10984   0.196E+00    0.891E+00
DAV:  52    -0.514366033708E+03   -0.22153E+00   -0.54551E-01 10864   0.112E+01    0.840E+00
DAV:  53    -0.514215389730E+03    0.15064E+00   -0.57379E-01 11056   0.389E+00    0.845E+00
DAV:  54    -0.514164047721E+03    0.51342E-01   -0.68792E-02 10888   0.215E+00    0.843E+00
DAV:  55    -0.514114578261E+03    0.49469E-01   -0.18592E-01 10936   0.470E+00    0.880E+00
DAV:  56    -0.514200440157E+03   -0.85862E-01   -0.22308E-01 11088   0.360E+00    0.885E+00
DAV:  57    -0.514523218824E+03   -0.32278E+00   -0.24801E-01 11048   0.608E+00    0.825E+00
DAV:  58    -0.514893554455E+03   -0.37034E+00   -0.29876E-01 10992   0.456E+00    0.826E+00
DAV:  59    -0.515124220491E+03   -0.23067E+00   -0.12807E-01 11376   0.318E+00    0.791E+00
DAV:  60    -0.515608618554E+03   -0.48440E+00   -0.16988E-01 10736   0.472E+00    0.708E+00
DAV:  61    -0.515936234144E+03   -0.32762E+00   -0.18902E-01 10936   0.430E+00    0.631E+00
DAV:  62    -0.516498186310E+03   -0.56195E+00   -0.59397E-01 10872   0.113E+01    0.456E+00
DAV:  63    -0.516655250051E+03   -0.15706E+00   -0.30977E-01 11000   0.622E+00    0.394E+00
DAV:  64    -0.516687261655E+03   -0.32012E-01   -0.13697E-01 11040   0.502E+00    0.334E+00
DAV:  65    -0.516706540928E+03   -0.19279E-01   -0.26601E-01 10896   0.725E+00    0.250E+00
DAV:  66    -0.516682605322E+03    0.23936E-01   -0.34290E-01 10848   0.548E+00    0.257E+00
DAV:  67    -0.516609982864E+03    0.72622E-01   -0.15772E-01 11064   0.493E+00    0.315E+00
DAV:  68    -0.516635389782E+03   -0.25407E-01   -0.89781E-02 11264   0.275E+00    0.275E+00
DAV:  69    -0.516630772495E+03    0.46173E-02   -0.68661E-02 11248   0.346E+00    0.273E+00
DAV:  70    -0.516643093195E+03   -0.12321E-01   -0.50009E-02 10824   0.131E+00    0.275E+00
DAV:  71    -0.516643036901E+03    0.56294E-04   -0.65172E-03 11176   0.690E-01    0.252E+00
DAV:  72    -0.516658158395E+03   -0.15121E-01   -0.10677E-02 10760   0.134E+00    0.220E+00
DAV:  73    -0.516644852375E+03    0.13306E-01   -0.28622E-02 10648   0.202E+00    0.279E+00
DAV:  74    -0.516647425654E+03   -0.25733E-02   -0.18540E-02 10832   0.133E+00    0.283E+00
DAV:  75    -0.516647851007E+03   -0.42535E-03   -0.56513E-02 10928   0.151E+00    0.363E+00
DAV:  76    -0.516643189680E+03    0.46613E-02   -0.91716E-03 11056   0.683E-01    0.366E+00
DAV:  77    -0.516628691024E+03    0.14499E-01   -0.35560E-01 10840   0.279E+00    0.262E+00
DAV:  78    -0.516624276638E+03    0.44144E-02   -0.16794E-02 10824   0.118E+00    0.271E+00
DAV:  79    -0.516611419183E+03    0.12857E-01   -0.11344E-02 11160   0.144E+00    0.287E+00
DAV:  80    -0.516604341526E+03    0.70777E-02   -0.89853E-03 11056   0.681E-01    0.290E+00
DAV:  81    -0.516589844435E+03    0.14497E-01   -0.68682E-03 10776   0.106E+00    0.284E+00
DAV:  82    -0.516503603806E+03    0.86241E-01   -0.16694E-01 10640   0.588E+00    0.303E+00
DAV:  83    -0.516501298674E+03    0.23051E-02   -0.65616E-02 11080   0.135E+00    0.311E+00
DAV:  84    -0.516477051429E+03    0.24247E-01   -0.14838E-02 11264   0.121E+00    0.327E+00
DAV:  85    -0.516410325204E+03    0.66726E-01   -0.28279E-02 10976   0.198E+00    0.372E+00
DAV:  86    -0.516404887207E+03    0.54380E-02   -0.61275E-03 10656   0.534E-01    0.371E+00
DAV:  87    -0.516417000685E+03   -0.12113E-01   -0.19203E-03 10848   0.535E-01    0.369E+00
DAV:  88    -0.516430313282E+03   -0.13313E-01   -0.11639E-03 10408   0.485E-01    0.364E+00
DAV:  89    -0.516451297299E+03   -0.20984E-01   -0.28809E-03 10800   0.660E-01    0.362E+00
DAV:  90    -0.516473213552E+03   -0.21916E-01   -0.44904E-03 10880   0.731E-01    0.352E+00
DAV:  91    -0.516467864686E+03    0.53489E-02   -0.21057E-03 10944   0.690E-01    0.349E+00
DAV:  92    -0.516518647711E+03   -0.50783E-01   -0.14007E-02 10472   0.197E+00    0.316E+00
DAV:  93    -0.516545754083E+03   -0.27106E-01   -0.15952E-02 11304   0.123E+00    0.293E+00
DAV:  94    -0.516546782612E+03   -0.10285E-02   -0.29844E-03 10256   0.274E-01    0.292E+00
DAV:  95    -0.516547002220E+03   -0.21961E-03   -0.22648E-04  8944   0.132E-01    0.291E+00
DAV:  96    -0.516549060396E+03   -0.20582E-02   -0.11290E-04  7384   0.134E-01    0.291E+00
DAV:  97    -0.516647471019E+03   -0.98411E-01   -0.49077E-02 10584   0.391E+00    0.202E+00
DAV:  98    -0.516699333426E+03   -0.51862E-01   -0.68512E-02 11256   0.264E+00    0.153E+00
DAV:  99    -0.516739871819E+03   -0.40538E-01   -0.44373E-02 11104   0.266E+00    0.123E+00
DAV: 100    -0.516751648784E+03   -0.11777E-01   -0.35667E-02 10880   0.164E+00    0.113E+00
DAV: 101    -0.516742730412E+03    0.89184E-02   -0.90262E-03 11224   0.129E+00    0.930E-01
DAV: 102    -0.516740771985E+03    0.19584E-02   -0.20142E-02 10760   0.172E+00    0.733E-01
DAV: 103    -0.516744064167E+03   -0.32922E-02   -0.14522E-02 10360   0.771E-01    0.698E-01
DAV: 104    -0.516743711310E+03    0.35286E-03   -0.43538E-03 11312   0.939E-01    0.373E-01
DAV: 105    -0.516746285712E+03   -0.25744E-02   -0.43481E-03 10664   0.496E-01    0.467E-01
DAV: 106    -0.516745801203E+03    0.48451E-03   -0.16728E-03 10472   0.506E-01    0.229E-01
DAV: 107    -0.516746286326E+03   -0.48512E-03   -0.82923E-04 10360   0.294E-01    0.235E-01
DAV: 108    -0.516746769996E+03   -0.48367E-03   -0.42557E-04  9520   0.195E-01    0.204E-01
DAV: 109    -0.516747323484E+03   -0.55349E-03   -0.41925E-04  8576   0.287E-01    0.192E-01
DAV: 110    -0.516747744433E+03   -0.42095E-03   -0.48528E-04  9776   0.232E-01    0.117E-01
DAV: 111    -0.516747977426E+03   -0.23299E-03   -0.24437E-04  8600   0.104E-01    0.102E-01
DAV: 112    -0.516748147300E+03   -0.16987E-03   -0.13289E-04  6648   0.113E-01    0.509E-02
DAV: 113    -0.516748267720E+03   -0.12042E-03   -0.21232E-04  8312   0.826E-02    0.330E-02
DAV: 114    -0.516748340186E+03   -0.72466E-04   -0.39445E-05  5584   0.629E-02    0.204E-02
DAV: 115    -0.516748427779E+03   -0.87593E-04   -0.45147E-05  6304   0.524E-02    0.266E-02
DAV: 116    -0.516748479820E+03   -0.52041E-04   -0.31728E-05  5440   0.573E-02    0.292E-02
DAV: 117    -0.516748519595E+03   -0.39774E-04   -0.32777E-05  5776   0.425E-02    0.305E-02
DAV: 118    -0.516748545299E+03   -0.25705E-04   -0.11463E-05  4960   0.515E-02    0.603E-03
DAV: 119    -0.516748573199E+03   -0.27900E-04   -0.12512E-05  5120   0.352E-02    0.900E-03
DAV: 120    -0.516748590235E+03   -0.17036E-04   -0.68612E-06  4640   0.364E-02    0.858E-03
DAV: 121    -0.516748602270E+03   -0.12035E-04   -0.65660E-06  4728   0.271E-02    0.117E-02
DAV: 122    -0.516748618263E+03   -0.15993E-04   -0.55382E-06  4800   0.333E-02    0.535E-03
DAV: 123    -0.516748629955E+03   -0.11692E-04   -0.82544E-06  4920   0.244E-02
   1 F= -.51674863E+03 E0= -.51674577E+03  d E =-.571353E-02  mag=    24.3967

  FREE ENERGIE OF THE ION-ELECTRON SYSTEM (eV)
  ---------------------------------------------------
  free  energy   TOTEN  =      -516.74862996 eV

  energy  without entropy=     -516.74291642  energy(sigma->0) =     -516.74577319

 dipolmoment           0.000000      0.000000     -0.695089 electrons x Angstroem

 POSITION                                       TOTAL-FORCE (eV/Angst)
 -----------------------------------------------------------------------------------
      3.29661      5.11544      9.01964         0.040204      0.036399     -0.046613
      0.14919      7.18822      9.05586         0.024999      0.000843     -0.096451
      2.58097      7.17604     14.48217         0.008841     -0.017058     -0.149562
      4.63195      3.44561     15.39724         0.023786     -0.000010     -0.232307
      0.07910      7.52562     16.37922        -0.003931     -0.011447     -0.156902
      3.27938      1.50209     18.49432         0.049220     -0.016799     -0.136013
      5.41381      1.69995     21.93371        -0.002241     -0.034749      0.012380
      1.41546      5.93750     23.99789         0.020955     -0.002625      0.006151
      0.18657      3.17960      9.45462         0.200644      0.091932     -0.304773
      3.34899      1.18023      9.47629         0.244608     -0.092189     -0.346687
      2.50451      3.21630     12.31375        -0.151794      0.151094      0.186918
      5.69824      1.23602     12.36110        -0.142272     -0.174749      0.242675
      3.32207      5.49298     18.68914        -0.040790      0.131458     -0.356837
      0.18435      3.52676     18.74468         0.013652     -0.019025     -0.364687
      5.62686      5.60701     21.52846        -0.055664      0.153575      0.094382
      2.47126      3.55153     21.64612        -0.075816     -0.037711      0.077206
      4.52240      2.88972     10.90764        -0.083191      0.135047     -0.051388
      1.35297      1.50051     10.93098        -0.086201     -0.154330     -0.093115
      1.32522      5.22797     20.15026         0.090441      0.250092      0.048521
      4.48325      3.84521     20.16215        -0.047420     -0.297444      0.021519
      5.57644      5.07071      7.99528        -0.019353      0.063937     -0.051470
      2.29941      2.97614      7.97983        -0.022813      0.054828     -0.081398
      2.43588      7.26759      8.01732        -0.046878     -0.022180     -0.034472
      5.46567      1.36062      8.00490         0.000543     -0.083910     -0.098663
      1.37994      4.96143     10.88656        -0.047520      0.126031      0.004820
      4.56593      7.44547     10.95917         0.014585     -0.124546      0.001227
      3.55218      5.05674     13.78641         0.094646      0.121258      0.260821
      0.40163      3.03616     13.81322        -0.085759      0.156066      0.261988
      3.55795      1.46010     13.86355        -0.010476     -0.185602      0.294395
      0.20848      7.26442     13.91720         0.058570     -0.080341      0.233813
      2.46622      7.44429     17.06906         0.013266     -0.013822      0.136745
      5.46453      5.28252     17.15291         0.047983      0.020004     -0.006978
      5.46040      1.67827     17.17005        -0.022549      0.005483      0.081590
      2.28909      3.64699     17.20582        -0.042671     -0.062236      0.063434
      4.45098      7.31630     20.05350         0.011484      0.110771      0.003420
      1.25816      1.75286     20.20565         0.045213     -0.098786      0.016654
      0.07718      7.58835     23.02378         0.065324     -0.012681      0.110111
      3.55824      5.35564     23.11035        -0.138104      0.057667      0.172769
      0.31393      3.80202     23.12866         0.026831     -0.035749      0.138932
      3.31013      1.70034     23.13940         0.029646     -0.088495      0.137846
 -----------------------------------------------------------------------------------
    total drift:                                0.018461     -0.025535      0.042219
```

The slab's point 2, which is its lowest:

```
       N       E                     dE             d eps       ncg     rms          rms(c)
DAV:   1    -0.502643944679E+03   -0.50264E+03   -0.81285E+02 10272   0.271E+02    0.109E+01
DAV:   2    -0.516119729534E+03   -0.13476E+02   -0.13464E+02 10992   0.514E+01    0.480E+00
DAV:   3    -0.516731490007E+03   -0.61176E+00   -0.52149E+00 11440   0.132E+01    0.308E+00
DAV:   4    -0.516798352757E+03   -0.66863E-01   -0.42586E-01 11464   0.402E+00    0.174E+00
DAV:   5    -0.516811722335E+03   -0.13370E-01   -0.74479E-02 11400   0.199E+00    0.114E+00
DAV:   6    -0.516817633936E+03   -0.59116E-02   -0.19364E-02 11064   0.169E+00    0.749E-01
DAV:   7    -0.516821142287E+03   -0.35084E-02   -0.12117E-02 10528   0.744E-01    0.423E-01
DAV:   8    -0.516823469236E+03   -0.23269E-02   -0.40440E-03 10288   0.751E-01    0.274E-01
DAV:   9    -0.516823828106E+03   -0.35887E-03   -0.13805E-03 10312   0.606E-01    0.152E-01
DAV:  10    -0.516823875272E+03   -0.47167E-04   -0.41407E-04  9536   0.280E-01    0.686E-02
DAV:  11    -0.516824016668E+03   -0.14140E-03   -0.51935E-04  8912   0.170E-01    0.502E-02
DAV:  12    -0.516824092786E+03   -0.76117E-04   -0.18252E-04  8368   0.120E-01    0.170E-02
DAV:  13    -0.516824161825E+03   -0.69040E-04   -0.10636E-05  4968   0.444E-02    0.130E-02
DAV:  14    -0.516824262868E+03   -0.10104E-03   -0.16161E-05  5280   0.494E-02    0.729E-03
DAV:  15    -0.516824291434E+03   -0.28566E-04   -0.13245E-05  5064   0.425E-02    0.413E-03
DAV:  16    -0.516824331412E+03   -0.39979E-04   -0.11092E-05  4880   0.333E-02    0.357E-03
DAV:  17    -0.516824375188E+03   -0.43776E-04   -0.11377E-05  4976   0.330E-02    0.271E-03
DAV:  18    -0.516824431375E+03   -0.56187E-04   -0.79778E-06  4888   0.332E-02    0.376E-03
DAV:  19    -0.516824455849E+03   -0.24475E-04   -0.71150E-06  4880   0.312E-02    0.190E-03
DAV:  20    -0.516824484635E+03   -0.28786E-04   -0.71485E-06  4776   0.252E-02    0.186E-03
DAV:  21    -0.516824508856E+03   -0.24221E-04   -0.60959E-06  4728   0.296E-02    0.136E-03
DAV:  22    -0.516824528110E+03   -0.19254E-04   -0.55003E-06  4720   0.217E-02    0.121E-03
DAV:  23    -0.516824537884E+03   -0.97739E-05   -0.47214E-06  4544   0.264E-02
   1 F= -.51682454E+03 E0= -.51682190E+03  d E =-.526772E-02  mag=    24.4434

  FREE ENERGIE OF THE ION-ELECTRON SYSTEM (eV)
  ---------------------------------------------------
  free  energy   TOTEN  =      -516.82453788 eV

  energy  without entropy=     -516.81927016  energy(sigma->0) =     -516.82190402

 dipolmoment           0.000000      0.000000     -0.627442 electrons x Angstroem

 POSITION                                       TOTAL-FORCE (eV/Angst)
 -----------------------------------------------------------------------------------
      3.33777      5.15385      8.93690        -0.007544     -0.003945     -0.005346
      0.15277      7.23712      8.86744         0.013879     -0.032018      0.027559
      2.58097      7.17604     14.48217         0.014097     -0.010459     -0.133815
      4.63195      3.44561     15.39724         0.022158     -0.003504     -0.209068
      0.07910      7.52562     16.37922        -0.006267     -0.010566     -0.132924
      3.27938      1.50209     18.49432         0.050037     -0.009416     -0.115259
      5.42051      1.64880     22.00216         0.010210     -0.005502     -0.009951
      1.42496      5.90234     24.07315        -0.012024     -0.003135      0.026068
      0.21507      3.19910      9.36789        -0.015441      0.138772     -0.163356
      3.39100      1.19788      9.38066        -0.047081     -0.135810     -0.141931
      2.49793      3.23134     12.28668        -0.041700      0.070320      0.156466
      5.69965      1.23133     12.34394        -0.027237     -0.101759      0.113782
      3.32207      5.49298     18.68914        -0.006913      0.098830     -0.270417
      0.18435      3.52676     18.74468         0.010135     -0.012251     -0.242182
      5.63905      5.60581     21.54659        -0.062737      0.057349      0.161190
      2.48040      3.54238     21.66972        -0.052782     -0.108021      0.146864
      4.52395      2.86018     10.84747         0.047422      0.333307      0.027341
      1.35031      1.54761     10.85603         0.043452     -0.329092      0.020046
      1.34569      5.20762     20.17073        -0.017520      0.324880      0.015498
      4.48335      3.84913     20.17668         0.021784     -0.321018      0.000637
      5.60456      5.09300      7.89921        -0.020981      0.035833     -0.043798
      2.32644      3.00187      7.90343         0.000661      0.077903     -0.098928
      2.46110      7.28886      7.93144        -0.025758     -0.033710     -0.062171
      5.48533      1.39696      7.89066         0.010543     -0.064840     -0.093032
      1.37610      4.95809     10.83763         0.005367      0.188638     -0.014921
      4.59663      7.46657     10.88161         0.014437     -0.162394     -0.006087
      3.55218      5.05674     13.78641         0.070432      0.097211      0.159417
      0.40163      3.03616     13.81322        -0.063403      0.108088      0.114513
      3.55795      1.46010     13.86355        -0.019428     -0.135478      0.117339
      0.20848      7.26442     13.91720         0.038629     -0.045605      0.136767
      2.46622      7.44429     17.06906         0.014120     -0.004203      0.139155
      5.46453      5.28252     17.15291         0.065324      0.025085     -0.010472
      5.46040      1.67827     17.17005        -0.022650     -0.007048      0.081768
      2.28909      3.64699     17.20582        -0.034568     -0.067686      0.059081
      4.46734      7.30105     20.06816        -0.006909      0.180506     -0.008993
      1.26848      1.76225     20.22005         0.009441     -0.164394      0.010765
      0.09258      7.55027     23.08895         0.030104      0.043818      0.035163
      3.54532      5.33365     23.14823        -0.000755      0.097995      0.097367
      0.32312      3.79411     23.15653        -0.024627     -0.066143      0.080811
      3.30767      1.68493     23.19166         0.024093     -0.040540      0.035054
 -----------------------------------------------------------------------------------
    total drift:                               -0.005442     -0.038220     -0.018185

 magnetization (x)

# of ion       s       p       d       f       tot
--------------------------------------------------
    1        0.001   0.000  -0.000   0.000   0.001
    2        0.001   0.000  -0.000   0.000   0.001
    3        0.000   0.001   0.000   0.000   0.001
    4        0.000   0.000  -0.000   0.000   0.001
    5        0.000   0.001   0.000   0.000   0.001
    6        0.000  -0.000  -0.000   0.000  -0.000
    7        0.000  -0.000  -0.000   0.000  -0.000
    8        0.000   0.000   0.000   0.000   0.000
    9        0.019   0.020   2.963  -0.000   3.002
   10        0.019   0.020   2.962  -0.000   3.001
   11        0.019   0.018   3.005  -0.000   3.041
   12        0.020   0.017   3.029  -0.000   3.065
   13        0.020   0.016   3.056  -0.000   3.092
   14        0.018   0.015   3.033  -0.000   3.066
   15        0.019   0.017   3.068  -0.000   3.104
   16        0.018   0.019   2.958  -0.000   2.995
   17       -0.030  -0.378   0.023   0.000  -0.384
   18       -0.029  -0.364   0.023   0.000  -0.370
   19       -0.030  -0.479   0.026   0.000  -0.483
   20       -0.028  -0.377   0.022   0.000  -0.384
   21        0.001  -0.007   0.002   0.000  -0.003
   22       -0.001  -0.060   0.003   0.000  -0.057
   23        0.001  -0.006   0.002   0.000  -0.002
   24       -0.001  -0.060   0.003   0.000  -0.057
   25       -0.002  -0.072   0.004   0.000  -0.070
   26       -0.002  -0.072   0.003   0.000  -0.071
   27        0.001  -0.003   0.003   0.000   0.001
   28       -0.001  -0.048   0.003   0.000  -0.045
   29       -0.001  -0.046   0.003   0.000  -0.044
   30        0.002  -0.004   0.002   0.000  -0.000
   31        0.001  -0.007   0.002   0.000  -0.003
   32       -0.000  -0.050   0.003   0.000  -0.047
   33        0.002  -0.002   0.002   0.000   0.002
   34       -0.000  -0.061   0.003   0.000  -0.058
   35       -0.002  -0.066   0.004   0.000  -0.064
   36       -0.002  -0.075   0.003   0.000  -0.074
   37        0.001  -0.007   0.002   0.000  -0.004
   38       -0.000  -0.047   0.004   0.000  -0.044
   39       -0.001  -0.057   0.003   0.000  -0.055
   40        0.001  -0.002   0.002   0.000   0.002
--------------------------------------------------
tot          0.036  -2.207  24.227  -0.001  22.055
```

The whole job in r²SCAN+rVV10+U, with the crystal's run, took 283 minutes on a machine with 16 CPU cores. For each point the relaxation's driver returned the following. Its force is the largest on a free atom, after the crystal's are taken off.

| Point | Energy (eV) | Work added back (eV) | Largest force (eV/Å) | Surface energy (J/m²) | Expected further fall (J/m²) | Electronic cycles |
| --- | --- | --- | --- | --- | --- | --- |
| 1 | −516.7458 | 0.0053 | 0.271 | 0.2781 | 0.0095 | 123 |
| 2 | −516.8219 | 0.0277 | 0.100 | 0.2696 | 0.0006 | 23 |

At the lowest point, γ = (E_slab + W − N e_crystal)/2A = (−516.8219 + (0.0277) − 40 × (−12.96250))/(2 × 50.68) = 0.01683 eV/Å², or 0.270 J/m². PET-OMat gave 0.223. The largest force on a held atom is 0.29 eV/Å. The relaxation ends here, since a further step is expected to gain under 0.004 J/m².

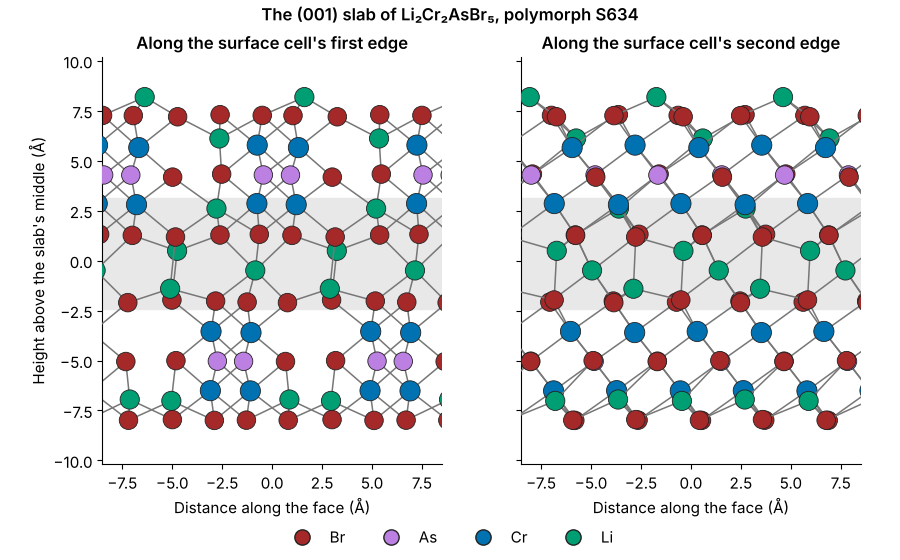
The (001) slab at its lowest point in DFT, seen edge on from two directions, with vacuum above and below. The grey band spans the atoms that were held where the crystal has them.

The crystal has a gap of 1.13 eV, but this slab has none. The vacuum levels of its two sides differ by 2.24 eV, so it is polar, and charge can cross it by an amount that depends on the thickness. PET-OMat has no long-range field and can't test that, so this γ is rough and has no error bar.

In the search for molecules' sites, one side of this face fell by 0.579 eV in 101.4 Å² of PET-OMat's slab, or 0.091 J/m².

To test the mesh, the first point is run again on 5×4×1, with the crystal on 5×4×4. The crystal's energy and then the slab's:

```
  FREE ENERGIE OF THE ION-ELECTRON SYSTEM (eV)
  ---------------------------------------------------
  free  energy   TOTEN  =      -259.25009221 eV

  energy  without entropy=     -259.25009221  energy(sigma->0) =     -259.25009221

  FREE ENERGIE OF THE ION-ELECTRON SYSTEM (eV)
  ---------------------------------------------------
  free  energy   TOTEN  =      -516.74751811 eV

  energy  without entropy=     -516.74296185  energy(sigma->0) =     -516.74523998
```

With 0.0051 eV of work added back, they give 0.2782 J/m² against 0.2781, a change of +0.0001.

Once relaxed it has Li outermost on top and Br below. The atom that moved most is Li 1, by 1.80 Å. The atoms are numbered in the order of VASP's output. In the table x and y lie in the face and z is the height above the slab's middle, all in Å. The move is from the atom's place in the crystal, and a positive outward move is away from the middle. Neighbours are counted out to the bonds' cutoffs.

| Atom | x | y | z | Move | Outward | Neighbours in the crystal, as cut and relaxed |
| --- | --- | --- | --- | --- | --- | --- |
| Li 1 | 3.338 | 5.154 | −6.951 | 1.798 | −1.797 | 4, 3, 4 |
| Li 2 | 0.153 | 7.237 | −7.021 | 0.396 | +0.388 | 5, 5, 4 |
| Li 3 | 2.581 | 7.176 | −1.406 | held |  | 4, 4, 4 |
| Li 4 | 4.632 | 3.446 | −0.491 | held |  | 6, 6, 6 |
| Li 5 | 0.079 | 7.526 | 0.491 | held |  | 4, 4, 4 |
| Li 6 | 3.279 | 1.502 | 2.606 | held |  | 5, 5, 5 |
| Li 7 | 5.421 | 1.649 | 6.114 | 1.742 | −1.719 | 4, 3, 4 |
| Li 8 | 1.425 | 5.902 | 8.185 | 0.578 | −0.563 | 6, 3, 3 |
| Cr 9 | 0.215 | 3.199 | −6.520 | 0.092 | +0.082 | 6, 6, 6 |
| Cr 10 | 3.391 | 1.198 | −6.508 | 0.125 | +0.125 | 6, 6, 6 |
| Cr 11 | 2.498 | 3.231 | −3.602 | 0.015 | +0.012 | 6, 6, 6 |
| Cr 12 | 5.700 | 1.231 | −3.544 | 0.030 | +0.030 | 6, 6, 6 |
| Cr 13 | 3.322 | 5.493 | 2.801 | held |  | 6, 6, 6 |
| Cr 14 | 0.184 | 3.527 | 2.856 | held |  | 6, 6, 6 |
| Cr 15 | 5.639 | 5.606 | 5.658 | 0.039 | +0.009 | 6, 6, 6 |
| Cr 16 | 2.480 | 3.542 | 5.781 | 0.059 | +0.057 | 6, 6, 6 |
| As 17 | 4.524 | 2.860 | −5.041 | 0.065 | +0.053 | 4, 4, 4 |
| As 18 | 1.350 | 1.548 | −5.032 | 0.071 | +0.057 | 4, 4, 4 |
| As 19 | 1.346 | 5.208 | 4.282 | 0.039 | +0.031 | 4, 4, 4 |
| As 20 | 4.483 | 3.849 | 4.288 | 0.028 | +0.025 | 4, 4, 4 |
| Br 21 | 5.605 | 5.093 | −7.989 | 0.105 | −0.069 | 4, 3, 3 |
| Br 22 | 2.326 | 3.002 | −7.985 | 0.051 | +0.010 | 4, 3, 3 |
| Br 23 | 2.461 | 7.289 | −7.957 | 0.102 | −0.001 | 4, 3, 3 |
| Br 24 | 5.485 | 1.397 | −7.998 | 0.111 | +0.076 | 4, 3, 3 |
| Br 25 | 1.376 | 4.958 | −5.051 | 0.036 | −0.012 | 3, 3, 3 |
| Br 26 | 4.597 | 7.467 | −5.007 | 0.091 | +0.066 | 3, 3, 3 |
| Br 27 | 3.552 | 5.057 | −2.102 | held |  | 3, 3, 3 |
| Br 28 | 0.402 | 3.036 | −2.075 | held |  | 3, 3, 3 |
| Br 29 | 3.558 | 1.460 | −2.025 | held |  | 4, 4, 4 |
| Br 30 | 0.208 | 7.264 | −1.971 | held |  | 3, 3, 3 |
| Br 31 | 2.466 | 7.444 | 1.181 | held |  | 4, 4, 4 |
| Br 32 | 5.465 | 5.283 | 1.265 | held |  | 4, 4, 4 |
| Br 33 | 5.460 | 1.678 | 1.282 | held |  | 4, 4, 4 |
| Br 34 | 2.289 | 3.647 | 1.318 | held |  | 4, 4, 4 |
| Br 35 | 4.467 | 7.301 | 4.180 | 0.025 | +0.003 | 3, 3, 3 |
| Br 36 | 1.268 | 1.762 | 4.332 | 0.041 | +0.034 | 3, 3, 4 |
| Br 37 | 0.093 | 7.550 | 7.201 | 0.302 | +0.063 | 3, 3, 3 |
| Br 38 | 3.545 | 5.334 | 7.260 | 0.102 | +0.096 | 3, 3, 3 |
| Br 39 | 0.323 | 3.794 | 7.268 | 0.058 | +0.054 | 4, 4, 4 |
| Br 40 | 3.308 | 1.685 | 7.303 | 0.091 | +0.035 | 3, 2, 2 |

These are the cut slab's bonds that have an atom within 2 Å of the outermost ones, with the same pairs of atoms after relaxing.

| Bond | Count | Mean and range as cut (Å) | Relaxed (Å) |
| --- | --- | --- | --- |
| Cr–As | 4 | 2.488 (2.48 to 2.50) | 2.516 (2.49 to 2.54) |
| Cr–Br | 14 | 2.597 (2.53 to 2.68) | 2.585 (2.54 to 2.65) |
| Li–Br | 14 | 2.595 (2.43 to 2.95) | 2.584 (2.34 to 3.25) |

#### The (011) face

The slab has 40 atoms in 2 repeats of the crystal, and as cut is 13.1 Å thick between its outermost atoms, with 14.3 Å of vacuum. Its surface cell is 6.341 by 11.268 Å at 105.9°, with an area of 68.71 Å², and its k-mesh is 4×2×1. The cut breaks 1 Cr–Br bond and 5 Li–Br bonds in each surface cell. Its two sides differ, so a dipole correction is applied, and the energy is the mean of the two. The 14 atoms nearest the middle are held.

The crystal itself is calculated first, in a cell with the same surface vectors and a 4×2×4 mesh, so that errors of the mesh cancel. VASP printed:

```
  FREE ENERGIE OF THE ION-ELECTRON SYSTEM (eV)
  ---------------------------------------------------
  free  energy   TOTEN  =      -259.25007321 eV

  energy  without entropy=     -259.25007321  energy(sigma->0) =     -259.25007321

 POSITION                                       TOTAL-FORCE (eV/Angst)
 -----------------------------------------------------------------------------------
      0.20571      9.18140      2.52411        -0.006308     -0.004218      0.011867
      3.44557      8.40691      5.30798         0.011688     -0.015122      0.010042
     -1.54275     12.06310      5.34656        -0.005896      0.018090     -0.021327
      2.70759     10.61613      1.23471         0.001669      0.010414     -0.007233
      2.60754      2.64577      1.87664        -0.060417     -0.160102     -0.008447
      5.75216      3.76153      3.55249        -0.065877     -0.091139      0.126374
      0.31097      5.07493      0.35083         0.040199      0.101742     -0.164154
      3.44868      6.14977      1.99819         0.056826      0.187793     -0.023496
      1.45471      4.77225      2.52586        -0.000595      0.143701      0.285326
      4.61371      4.03642      1.34976         0.004968     -0.167676     -0.263889
      1.45651      7.10426      6.42091         0.015040     -0.090332     -0.122730
      4.59698      5.90834      4.23782         0.003007      0.086568      0.136984
     -2.62252     14.27841      5.87843         0.036308     -0.012484      0.068123
      0.33510     11.14401      1.01483         0.030794     -0.072685     -0.017619
      2.59283      8.55075      2.81526        -0.024603      0.059117      0.015506
     -0.71430      9.62805      4.76616        -0.030466      0.017375     -0.066797
     -2.61676     12.33314      2.85227        -0.018517     -0.107023     -0.007306
      0.56782     13.19965      4.16970        -0.003545     -0.040899      0.136586
      2.45528     10.62635      6.46337         0.013636      0.036219     -0.103819
     -0.74976      7.34958      1.01597         0.002089      0.100660      0.016009
 -----------------------------------------------------------------------------------
    total drift:                               -0.017197      0.021687     -0.013966
```

Its 20 atoms have −259.2501 eV, or −12.96250 eV each, and its largest force is 0.319 eV/Å. Those leftover forces are taken off the slab's, and the work that they do is added back to its energy, so that only the face moves the atoms.

The slab's point 1:

```
       N       E                     dE             d eps       ncg     rms          rms(c)
DAV:   1    -0.516272437808E+03   -0.51627E+03   -0.89449E+00  8656   0.224E+01    0.500E+00
DAV:   2    -0.516061050706E+03    0.21139E+00   -0.14833E+00  9416   0.133E+01    0.314E+00
DAV:   3    -0.516073484905E+03   -0.12434E-01   -0.34635E-01  9664   0.450E+00    0.257E+00
DAV:   4    -0.516062635339E+03    0.10850E-01   -0.13292E-01  9024   0.464E+00    0.136E+00
DAV:   5    -0.516054016989E+03    0.86184E-02   -0.99620E-02  9368   0.267E+00    0.693E-01
DAV:   6    -0.516056573989E+03   -0.25570E-02   -0.27075E-02  9544   0.117E+00    0.452E-01
DAV:   7    -0.516053983059E+03    0.25909E-02   -0.59718E-03  8920   0.101E+00    0.201E-01
DAV:   8    -0.516053783153E+03    0.19991E-03   -0.32204E-03  9192   0.346E-01    0.119E-01
DAV:   9    -0.516054187528E+03   -0.40437E-03   -0.11638E-03  8672   0.198E-01    0.624E-02
DAV:  10    -0.516055169700E+03   -0.98217E-03   -0.90251E-04  8200   0.153E-01    0.451E-02
DAV:  11    -0.516057016388E+03   -0.18467E-02   -0.84217E-04  7656   0.167E-01    0.278E-02
DAV:  12    -0.516058093451E+03   -0.10771E-02   -0.81098E-04  7816   0.125E-01    0.228E-02
DAV:  13    -0.516058679124E+03   -0.58567E-03   -0.33821E-04  7408   0.848E-02    0.170E-02
DAV:  14    -0.516059124888E+03   -0.44576E-03   -0.10162E-04  6136   0.544E-02    0.113E-02
DAV:  15    -0.516059459622E+03   -0.33473E-03   -0.13542E-04  6800   0.499E-02    0.744E-03
DAV:  16    -0.516059656511E+03   -0.19689E-03   -0.78660E-05  5768   0.425E-02    0.642E-03
DAV:  17    -0.516059750100E+03   -0.93589E-04   -0.58809E-05  5584   0.404E-02    0.456E-03
DAV:  18    -0.516059782183E+03   -0.32083E-04   -0.65146E-05  5568   0.366E-02    0.380E-03
DAV:  19    -0.516059783080E+03   -0.89683E-06   -0.92199E-06  4368   0.356E-02
   1 F= -.51605978E+03 E0= -.51605978E+03  d E =-.121215E-63  mag=    24.0000

  FREE ENERGIE OF THE ION-ELECTRON SYSTEM (eV)
  ---------------------------------------------------
  free  energy   TOTEN  =      -516.05978308 eV

  energy  without entropy=     -516.05978308  energy(sigma->0) =     -516.05978308

 dipolmoment           0.000000      0.000000     -0.189152 electrons x Angstroem

 POSITION                                       TOTAL-FORCE (eV/Angst)
 -----------------------------------------------------------------------------------
      3.62025      8.53306      8.16879        -0.005218     -0.029391     -0.093498
      1.45773      1.14323      7.92077        -0.009882      0.018745     -0.106986
     -0.40028      3.87170     10.17788         0.029488     -0.003362     -0.042580
      3.33264      2.52137     11.71215         0.067402      0.113474     -0.049903
      0.23160      1.74688     14.49602        -0.025928     -0.022950     -0.143936
      1.58418      5.40307     14.53460        -0.001348      0.060452     -0.118217
     -0.42574      8.15870     17.25942         0.012118     -0.021577      0.001758
      3.49527      6.62628     18.40914         0.013507      0.011233      0.067000
      0.33197      9.26353      9.52772         0.063028      0.050935     -0.214328
      2.63974      6.80636     11.07584        -0.068916     -0.089337     -0.076618
     -2.85264     10.32634     11.18623        -0.037425      0.231966      0.136805
     -0.54916      7.93810     12.74053         0.060237     -0.129473      0.201936
      3.49207      2.59006     16.33726         0.004020      0.113896     -0.215897
      5.77286      0.15676     17.88335        -0.069664     -0.154402     -0.040855
      0.27598      3.69117     17.97911         0.129261      0.101539      0.026987
      2.53340      1.25989     19.35573         0.028179     -0.137726      0.368788
     -1.68076      8.20215     10.56128        -0.039325     -0.135724     -0.242887
      1.49428      8.94882     11.71390        -0.053961      0.083455      0.213817
      1.39319      1.56597     17.22718        -0.083486     -0.113978     -0.318906
      4.64728      2.29207     18.53575        -0.037012      0.158947      0.298539
     -0.74278      9.65972      7.12753        -0.032153      0.015159     -0.021290
      0.46600      3.29583      8.02580        -0.000205      0.018232     -0.020127
      1.48397      7.12697      8.78267         0.034208     -0.062939     -0.111630
      2.41032     10.68495      8.87227         0.012013      0.011372     -0.094196
      3.51292      4.50943     10.21192         0.027591     -0.117290      0.007760
      2.38128      0.67537     10.26966         0.002476      0.120299      0.033422
      5.71976      1.89072     12.00330         0.008642      0.048827      0.048538
      0.51017      5.67311     12.04031        -0.060135     -0.163684     -0.059662
      3.69476      6.53962     13.35774         0.000516     -0.064600      0.240194
     -1.70434     10.08492     13.42586        -0.003143      0.066952      0.199812
      2.41263      2.96802     13.95420        -0.001826      0.007712      0.018977
      0.50441      7.61839     15.06647         0.016538     -0.001042      0.065853
      4.58344      0.44423     15.60895         0.009745     -0.141468     -0.101331
     -0.75868      3.96632     15.65141        -0.002038      0.061648     -0.157295
      3.51142      8.65060     17.03918         0.033301     -0.072021     -0.019332
      2.43007      4.86152     16.98857         0.007798      0.108456     -0.007155
     -0.50061      6.07959     18.80659        -0.021323      0.072137      0.048697
      0.59109      9.87075     18.90639         0.018313     -0.112843      0.031640
     -2.55723     10.76303     20.16392         0.002677     -0.017014      0.114162
      1.51770      3.38403     20.18089        -0.028072      0.115384      0.131945
 -----------------------------------------------------------------------------------
    total drift:                               -0.011824      0.002457     -0.061274
```

The slab's point 2, which is its lowest:

```
       N       E                     dE             d eps       ncg     rms          rms(c)
DAV:   1    -0.511272641666E+03   -0.51127E+03   -0.29561E+02  8288   0.140E+02    0.564E+00
DAV:   2    -0.515762400557E+03   -0.44898E+01   -0.45476E+01  8840   0.275E+01    0.252E+00
DAV:   3    -0.516045463096E+03   -0.28306E+00   -0.24211E+00  9360   0.901E+00    0.166E+00
DAV:   4    -0.516077968114E+03   -0.32505E-01   -0.23654E-01  9840   0.251E+00    0.105E+00
DAV:   5    -0.516082757934E+03   -0.47898E-02   -0.27240E-02  9216   0.939E-01    0.669E-01
DAV:   6    -0.516085948508E+03   -0.31906E-02   -0.11054E-02  9488   0.596E-01    0.299E-01
DAV:   7    -0.516088125582E+03   -0.21771E-02   -0.39177E-03  9640   0.343E-01    0.119E-01
DAV:   8    -0.516088665698E+03   -0.54012E-03   -0.53960E-04  9408   0.165E-01    0.649E-02
DAV:   9    -0.516088844143E+03   -0.17844E-03   -0.21600E-04  7288   0.104E-01    0.309E-02
DAV:  10    -0.516089027361E+03   -0.18322E-03   -0.14404E-04  7008   0.652E-02    0.136E-02
DAV:  11    -0.516089112791E+03   -0.85430E-04   -0.18504E-05  4864   0.461E-02    0.907E-03
DAV:  12    -0.516089206673E+03   -0.93882E-04   -0.27422E-05  4896   0.359E-02    0.541E-03
DAV:  13    -0.516089265235E+03   -0.58561E-04   -0.15717E-05  4472   0.369E-02    0.393E-03
DAV:  14    -0.516089316864E+03   -0.51629E-04   -0.19317E-05  4648   0.332E-02    0.333E-03
DAV:  15    -0.516089363309E+03   -0.46445E-04   -0.12771E-05  4320   0.313E-02    0.219E-03
DAV:  16    -0.516089397883E+03   -0.34574E-04   -0.17259E-05  4664   0.295E-02    0.205E-03
DAV:  17    -0.516089419295E+03   -0.21412E-04   -0.72902E-06  4176   0.290E-02    0.144E-03
DAV:  18    -0.516089446837E+03   -0.27542E-04   -0.96389E-06  4304   0.255E-02    0.126E-03
DAV:  19    -0.516089456191E+03   -0.93541E-05   -0.63578E-06  4120   0.270E-02
   1 F= -.51608946E+03 E0= -.51608946E+03  d E =-.801976E-44  mag=    24.0000

  FREE ENERGIE OF THE ION-ELECTRON SYSTEM (eV)
  ---------------------------------------------------
  free  energy   TOTEN  =      -516.08945619 eV

  energy  without entropy=     -516.08945619  energy(sigma->0) =     -516.08945619

 dipolmoment           0.000000      0.000000     -0.179189 electrons x Angstroem

 POSITION                                       TOTAL-FORCE (eV/Angst)
 -----------------------------------------------------------------------------------
      3.61522      8.51080      8.10400         0.021381      0.002219      0.029355
      1.45511      1.16033      7.82425        -0.016583      0.013070     -0.007936
     -0.38384      3.84884     10.08587        -0.019911      0.008838     -0.020400
      3.33264      2.52137     11.71215         0.070018      0.079697     -0.044674
      0.23160      1.74688     14.49602        -0.028227     -0.015509     -0.136175
      1.58418      5.40307     14.53460        -0.002661      0.058537     -0.108866
     -0.40489      8.12989     17.28602        -0.012069      0.020682     -0.009495
      3.50223      6.63923     18.47994        -0.027144     -0.029326      0.008619
      0.33181      9.26039      9.52000         0.041210      0.111104     -0.156742
      2.63869      6.81484     11.06697        -0.049183     -0.183667      0.002806
     -2.85264     10.32634     11.18623        -0.034480      0.269675      0.106060
     -0.54916      7.93810     12.74053         0.039417     -0.144219      0.163084
      3.48521      2.59433     16.34133         0.046434      0.100761     -0.155868
      5.77235      0.16690     17.89044        -0.057742     -0.173517      0.016995
      0.28767      3.68160     18.00047         0.039832      0.218615     -0.029804
      2.55178      1.25810     19.42617        -0.059055     -0.075772      0.078708
     -1.68685      8.21021     10.55576         0.015706     -0.173131     -0.260703
      1.49428      8.94882     11.71390        -0.079754      0.117274      0.182911
      1.40160      1.57034     17.26319         0.011255     -0.171696     -0.270209
      4.63787      2.30212     18.54440         0.012218      0.135387      0.282419
     -0.73851      9.65484      7.11716        -0.024762      0.013412     -0.073393
      0.40811      3.29644      7.88876         0.026806     -0.011308      0.036647
      1.48717      7.12682      8.77530         0.013625     -0.095996     -0.125159
      2.41547     10.66647      8.86542         0.014860      0.038890     -0.102825
      3.50934      4.49465     10.21014         0.021680     -0.065905     -0.017455
      2.37081      0.68763     10.24027         0.002241      0.097003      0.013456
      5.71976      1.89072     12.00330         0.020567      0.051347     -0.002480
      0.51017      5.67311     12.04031        -0.056605     -0.161931     -0.109541
      3.69476      6.53962     13.35774        -0.006349     -0.049699      0.184742
     -1.70434     10.08492     13.42586         0.003016      0.078276      0.185774
      2.41263      2.96802     13.95420        -0.006784      0.003277      0.051968
      0.50441      7.61839     15.06647         0.020826      0.005679      0.101724
      4.58344      0.44423     15.60895         0.012224     -0.123268     -0.036861
     -0.75868      3.96632     15.65141         0.045679      0.039235     -0.056107
      3.52504      8.65052     17.07419         0.030948     -0.078343     -0.016117
      2.43613      4.87113     17.00099        -0.000088      0.097437      0.019395
     -0.49077      6.07649     18.85044        -0.018268      0.051992      0.011531
      0.60955      9.87163     18.95052        -0.015917     -0.107177     -0.014463
     -2.56052     10.77641     20.18025        -0.002918     -0.042748      0.144600
      1.51134      3.39272     20.20994         0.008555      0.090807      0.134478
 -----------------------------------------------------------------------------------
    total drift:                               -0.079859      0.019425     -0.016022

 magnetization (x)

# of ion       s       p       d       f       tot
--------------------------------------------------
    1       -0.001  -0.002  -0.000   0.000  -0.003
    2        0.000   0.000  -0.000   0.000   0.000
    3        0.000   0.000   0.000   0.000   0.000
    4        0.000   0.000   0.000   0.000   0.001
    5        0.000  -0.000  -0.000   0.000  -0.000
    6        0.000   0.000  -0.000   0.000   0.001
    7        0.000   0.001   0.000   0.000   0.001
    8        0.000   0.000   0.000   0.000   0.001
    9        0.018   0.016   3.007  -0.000   3.041
   10        0.019   0.017   2.988  -0.000   3.024
   11        0.020   0.015   3.002  -0.000   3.037
   12        0.019   0.018   2.944  -0.000   2.981
   13        0.018   0.015   3.002  -0.000   3.035
   14        0.019   0.017   3.005  -0.000   3.041
   15        0.020   0.016   3.007  -0.000   3.043
   16        0.022   0.009   3.079  -0.000   3.110
   17       -0.029  -0.389   0.023   0.000  -0.396
   18       -0.033  -0.469   0.024   0.000  -0.478
   19       -0.031  -0.499   0.023   0.000  -0.507
   20       -0.031  -0.466   0.023   0.000  -0.474
   21        0.002  -0.001   0.002   0.000   0.002
   22       -0.000  -0.004   0.000   0.000  -0.004
   23       -0.002  -0.075   0.004   0.000  -0.073
   24       -0.000  -0.053   0.003   0.000  -0.050
   25        0.002  -0.004   0.002   0.000  -0.000
   26       -0.001  -0.050   0.003   0.000  -0.048
   27        0.001  -0.005   0.002   0.000  -0.002
   28       -0.001  -0.058   0.003   0.000  -0.057
   29       -0.001  -0.055   0.003   0.000  -0.052
   30       -0.002  -0.070   0.004   0.000  -0.068
   31        0.001  -0.011   0.002   0.000  -0.007
   32        0.001  -0.007   0.002   0.000  -0.003
   33       -0.002  -0.081   0.004   0.000  -0.079
   34       -0.001  -0.063   0.003   0.000  -0.060
   35        0.002  -0.003   0.002   0.000   0.001
   36       -0.001  -0.049   0.003   0.000  -0.047
   37        0.001  -0.004   0.002   0.000  -0.001
   38       -0.001  -0.059   0.004   0.000  -0.056
   39       -0.001  -0.072   0.004   0.000  -0.068
   40       -0.001  -0.079   0.005   0.000  -0.076
--------------------------------------------------
tot          0.029  -2.502  24.184  -0.002  21.710
```

The whole job in r²SCAN+rVV10+U, with the crystal's run, took 154 minutes on a machine with 16 CPU cores. For each point the relaxation's driver returned the following. Its force is the largest on a free atom, after the crystal's are taken off.

| Point | Energy (eV) | Work added back (eV) | Largest force (eV/Å) | Surface energy (J/m²) | Expected further fall (J/m²) | Electronic cycles |
| --- | --- | --- | --- | --- | --- | --- |
| 1 | −516.0598 | −0.0111 | 0.288 | 0.2832 | 0.0037 | 19 |
| 2 | −516.0895 | −0.0080 | 0.040 | 0.2801 | 0.0003 | 19 |

At the lowest point, γ = (E_slab + W − N e_crystal)/2A = (−516.0895 + (−0.0080) − 40 × (−12.96250))/(2 × 68.71) = 0.01748 eV/Å², or 0.280 J/m². PET-OMat gave 0.295. The largest force on a held atom is 0.29 eV/Å. The relaxation ends here, since the forces on free atoms are under 0.04 eV/Å.

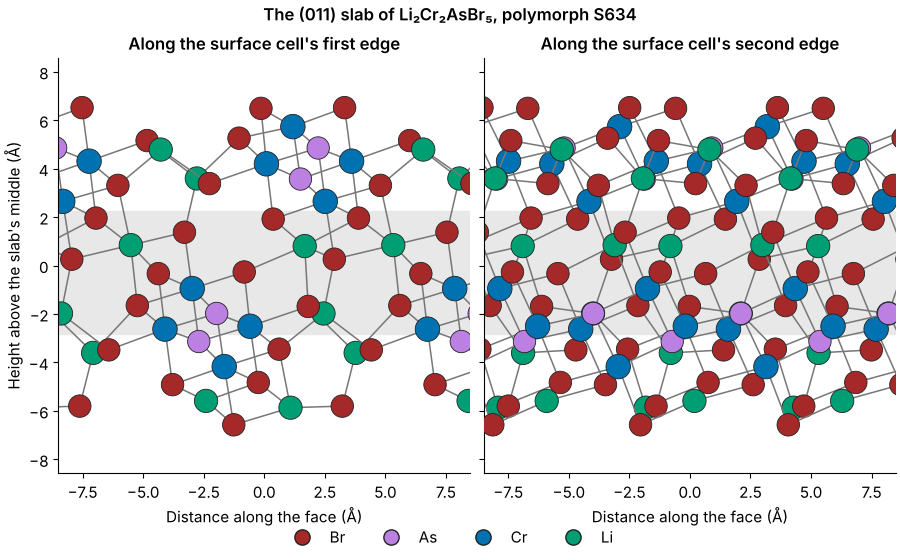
The (011) slab at its lowest point in DFT, seen edge on from two directions, with vacuum above and below. The grey band spans the atoms that were held where the crystal has them.

To test the thickness, the same cut is relaxed in PET-OMat with more repeats and a deeper skin of free atoms, in the cut's own symmetry. It returned:

| Atoms | Thickness (Å) | Energy (eV) | Crystal's energy per atom (eV) | γ (J/m²) |
| --- | --- | --- | --- | --- |
| 40 | 13.10 | −187.1723 | −4.742488 | 0.2946 |
| 60 | 19.91 | −282.0655 | −4.742488 | 0.2896 |
| 80 | 26.73 | −376.9283 | −4.742488 | 0.2881 |

Once relaxed it has Br outermost. The atom that moved most is Li 1, by 0.47 Å. The atoms are numbered in the order of VASP's output. In the table x and y lie in the face and z is the height above the slab's middle, all in Å. The move is from the atom's place in the crystal, and a positive outward move is away from the middle. Neighbours are counted out to the bonds' cutoffs.

| Atom | x | y | z | Move | Outward | Neighbours in the crystal, as cut and relaxed |
| --- | --- | --- | --- | --- | --- | --- |
| Li 1 | 3.615 | 8.511 | −5.586 | 0.467 | −0.422 | 5, 3, 3 |
| Li 2 | 1.455 | 1.160 | −5.866 | 0.152 | −0.104 | 6, 4, 4 |
| Li 3 | −0.384 | 3.849 | −3.604 | 0.374 | +0.337 | 4, 4, 4 |
| Li 4 | 3.333 | 2.521 | −1.978 | held |  | 4, 4, 4 |
| Li 5 | 0.232 | 1.747 | 0.806 | held |  | 5, 5, 5 |
| Li 6 | 1.584 | 5.403 | 0.845 | held |  | 6, 6, 6 |
| Li 7 | −0.405 | 8.130 | 3.596 | 0.079 | +0.049 | 4, 4, 4 |
| Li 8 | 3.502 | 6.639 | 4.790 | 0.150 | −0.046 | 4, 3, 3 |
| Cr 9 | 0.332 | 9.260 | −4.170 | 0.028 | +0.019 | 6, 6, 6 |
| Cr 10 | 2.639 | 6.815 | −2.623 | 0.012 | −0.002 | 6, 6, 6 |
| Cr 11 | −2.853 | 10.326 | −2.504 | held |  | 6, 6, 6 |
| Cr 12 | −0.549 | 7.938 | −0.950 | held |  | 6, 6, 6 |
| Cr 13 | 3.485 | 2.594 | 2.651 | 0.014 | −0.012 | 6, 6, 6 |
| Cr 14 | 5.772 | 0.167 | 4.200 | 0.013 | +0.012 | 6, 6, 6 |
| Cr 15 | 0.288 | 3.682 | 4.310 | 0.020 | 0.000 | 6, 6, 6 |
| Cr 16 | 2.552 | 1.258 | 5.736 | 0.133 | −0.129 | 6, 5, 5 |
| As 17 | −1.687 | 8.210 | −3.134 | 0.018 | −0.018 | 4, 4, 4 |
| As 18 | 1.494 | 8.949 | −1.976 | held |  | 4, 4, 4 |
| As 19 | 1.402 | 1.570 | 3.573 | 0.098 | −0.089 | 4, 4, 4 |
| As 20 | 4.638 | 2.302 | 4.854 | 0.027 | +0.016 | 4, 4, 4 |
| Br 21 | −0.739 | 9.655 | −6.573 | 0.043 | +0.023 | 4, 3, 3 |
| Br 22 | 0.408 | 3.296 | −5.801 | 0.396 | +0.364 | 3, 2, 2 |
| Br 23 | 1.487 | 7.127 | −4.915 | 0.043 | +0.019 | 3, 3, 3 |
| Br 24 | 2.415 | 10.666 | −4.825 | 0.063 | −0.028 | 4, 4, 4 |
| Br 25 | 3.509 | 4.495 | −3.480 | 0.049 | −0.007 | 3, 3, 3 |
| Br 26 | 2.371 | 0.688 | −3.450 | 0.037 | −0.036 | 4, 4, 4 |
| Br 27 | 5.720 | 1.891 | −1.687 | held |  | 4, 4, 4 |
| Br 28 | 0.510 | 5.673 | −1.650 | held |  | 4, 4, 4 |
| Br 29 | 3.695 | 6.540 | −0.332 | held |  | 3, 3, 3 |
| Br 30 | −1.704 | 10.085 | −0.264 | held |  | 3, 3, 3 |
| Br 31 | 2.413 | 2.968 | 0.264 | held |  | 4, 4, 4 |
| Br 32 | 0.504 | 7.618 | 1.376 | held |  | 3, 3, 3 |
| Br 33 | 4.583 | 0.444 | 1.919 | held |  | 3, 3, 3 |
| Br 34 | −0.759 | 3.966 | 1.961 | held |  | 4, 4, 4 |
| Br 35 | 3.525 | 8.651 | 3.384 | 0.063 | +0.057 | 3, 3, 3 |
| Br 36 | 2.436 | 4.871 | 3.311 | 0.026 | −0.017 | 4, 4, 4 |
| Br 37 | −0.491 | 6.076 | 5.160 | 0.097 | +0.033 | 4, 3, 3 |
| Br 38 | 0.610 | 9.872 | 5.260 | 0.115 | +0.096 | 4, 3, 3 |
| Br 39 | −2.561 | 10.776 | 6.490 | 0.076 | +0.008 | 3, 2, 2 |
| Br 40 | 1.511 | 3.393 | 6.520 | 0.099 | −0.030 | 3, 2, 2 |

These are the cut slab's bonds that have an atom within 2 Å of the outermost ones, with the same pairs of atoms after relaxing.

| Bond | Count | Mean and range as cut (Å) | Relaxed (Å) |
| --- | --- | --- | --- |
| Cr–As | 5 | 2.491 (2.48 to 2.50) | 2.491 (2.47 to 2.50) |
| Cr–Br | 12 | 2.586 (2.53 to 2.68) | 2.573 (2.50 to 2.66) |
| Li–Br | 13 | 2.600 (2.43 to 2.97) | 2.554 (2.38 to 2.85) |

The surface stress f is the face's pull on the crystal along it. VASP printed these stresses for the slab's lowest point and then for the crystal, where a negative one is tension. x and y are those of the coordinates above, in which the surface cell's edges are (6.341, 0.000) and (−3.087, 10.837) Å.

```
  Direction    XX          YY          ZZ          XY          YZ          ZX
  in kB       1.28000     1.08086     2.07756     0.46943    -0.08656    -0.35998

  Direction    XX          YY          ZZ          XY          YZ          ZX
  in kB       6.58361     5.74843     5.52621     0.25631    -0.29202    -0.13026
```

With the slab's cell of 1881.4 Å³, and the 936.5 Å³ that its atoms fill in the crystal, f = −0.01 (σ_slab V_slab − σ_crystal V_crystal)/2A in N/m. So f_xx = −0.01 × (1.280 × 1881.4 − (6.584) × 936.5)/(2 × 68.71) = 0.27 N/m, and likewise f_yy = 0.24 and f_xy = −0.05. Its principal values are 0.21 and 0.31 N/m. A positive value means that the face would shrink, and each is the mean of the slab's two sides.

At point 1, one step from the lowest, the slab's stress was:

```
  Direction    XX          YY          ZZ          XY          YZ          ZX
  in kB       2.20958     1.77101     3.88194     0.44781    -0.09833    -0.05009
```

That step changes a principal value by at most 0.12 N/m.

The error bar of this face's principal stresses, in N/m, is 0.116 for the last step. It leaves out the mesh, the thickness and the held atoms.

By Tersoff and Hamann's rule, an STM's current follows the density of the states between the Fermi level and the bias, at the tip. The tip is set to follow the density that those states have on average 2.5 Å above the outermost atom, or 8 times their largest near 5 Å if that is more. From VASP's partial densities the program returned:

| States | Window on the slab's zero (eV) | Levels in it | Density followed (e/Å³) | Lowest and highest tip (Å) | Corrugation (Å) |
| --- | --- | --- | --- | --- | --- |
| filled | −2.36 to −1.85 | 27 | 7.44e−06 | −1.58 and 2.64 | at least 4.22 |
| empty | −0.84 to −0.33 | 30 | 2.70e−05 | 0.14 and 3.14 | at least 3.00 |

The tip is kept between −2.0 and 5 Å. An image that rests on few levels depends on the k-mesh. A crystal with a gap would have to be doped, or be a thin film on a conductor, to be imaged.

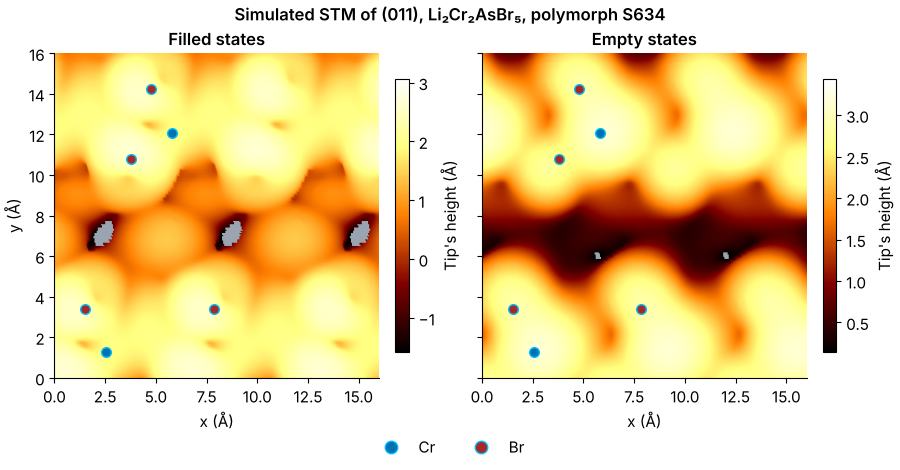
The (011) slab's upper side in a simulated constant-current STM, from its filled and empty states within 0.5 eV of the gap. Heights are from the outermost atom, and the atoms within 1.2 Å of that are marked in the left half. In the grey areas the tip came within 1.5 Å of an atom, or within 0.15 Å of its lowest allowed height, before it reached that current, and gaps of under about 1 Å between such areas are grey too.

#### The (010) face

The slab has 40 atoms in 2 repeats of the crystal, and as cut is 14.6 Å thick between its outermost atoms, with 14.3 Å of vacuum. Its surface cell is 6.341 by 10.028 Å at 108.2°, with an area of 60.42 Å², and its k-mesh is 4×3×1. The cut breaks 3 Li–Br bonds and 1 Cr–Br bond in each surface cell. Its two sides differ, so a dipole correction is applied, and the energy is the mean of the two. The 13 atoms nearest the middle are held.

The crystal itself is calculated first, in a cell with the same surface vectors and a 4×3×3 mesh, so that errors of the mesh cancel. VASP printed:

```
  FREE ENERGIE OF THE ION-ELECTRON SYSTEM (eV)
  ---------------------------------------------------
  free  energy   TOTEN  =      -259.25008612 eV

  energy  without entropy=     -259.25008612  energy(sigma->0) =     -259.25008612

 POSITION                                       TOTAL-FORCE (eV/Angst)
 -----------------------------------------------------------------------------------
      0.16613      3.28732      0.69520         0.013703     -0.000330     -0.003279
      3.40599      0.75509      2.08717         0.006750     -0.022586     -0.007739
      4.75857      3.28307      4.72886        -0.001963      0.004670      0.001806
      2.66801      5.21228      0.81999        -0.021177     -0.003658     -0.002656
     -0.51940      6.75662      3.31848        -0.059064     -0.103283     -0.119823
      2.62523      6.33801      5.28778        -0.064513     -0.150604      0.022939
      0.31097      0.01736      3.98920         0.039930      0.190043     -0.042545
      3.44868     -0.40947      5.90933         0.057671      0.149314      0.118461
     -1.67222      7.77867      5.29302        -0.001217     -0.101731      0.303835
      1.48678      8.10544      3.94473         0.005514      0.073643     -0.303665
     -1.71000      8.57701      1.93348         0.014847      0.025887     -0.149212
      1.47005      7.34845      7.30211         0.003154     -0.035116      0.158641
      3.67880      4.45115      6.68490         0.036446     -0.055482      0.039857
      0.29552      5.73850      1.04382         0.029718     -0.034583     -0.062295
      2.55326      2.63830      0.44769        -0.023643      0.031350      0.053801
     -0.75388      1.99612      2.58175        -0.029990      0.062246     -0.033778
      3.68457      5.25562      3.17854        -0.018394     -0.067865     -0.080482
      0.52825      4.91912      4.71908        -0.003303     -0.124064      0.067414
      2.41571      1.48014      4.48198         0.013409      0.101246     -0.045603
     -0.74976      1.13160      6.08082         0.002124      0.060903      0.084323
 -----------------------------------------------------------------------------------
    total drift:                               -0.020420     -0.017533     -0.019904
```

Its 20 atoms have −259.2501 eV, or −12.96250 eV each, and its largest force is 0.320 eV/Å. Those leftover forces are taken off the slab's, and the work that they do is added back to its energy, so that only the face moves the atoms.

The slab's point 1:

```
       N       E                     dE             d eps       ncg     rms          rms(c)
DAV:   1    -0.516579994080E+03   -0.51658E+03   -0.88735E+00 10040   0.258E+01    0.478E+00
DAV:   2    -0.516367851656E+03    0.21214E+00   -0.15449E+00 10656   0.134E+01    0.309E+00
DAV:   3    -0.516347438241E+03    0.20413E-01   -0.39554E-01 10960   0.597E+00    0.250E+00
DAV:   4    -0.516312072536E+03    0.35366E-01   -0.15329E-01 10760   0.480E+00    0.135E+00
DAV:   5    -0.516289863472E+03    0.22209E-01   -0.13594E-01 10848   0.367E+00    0.757E-01
DAV:   6    -0.516291748995E+03   -0.18855E-02   -0.83061E-02 10952   0.188E+00    0.579E-01
DAV:   7    -0.516287947233E+03    0.38018E-02   -0.18665E-02 10264   0.133E+00    0.313E-01
DAV:   8    -0.516287808743E+03    0.13849E-03   -0.76358E-03 10488   0.782E-01    0.214E-01
DAV:   9    -0.516287491756E+03    0.31699E-03   -0.27605E-03 10448   0.303E-01    0.148E-01
DAV:  10    -0.516288164293E+03   -0.67254E-03   -0.19007E-03 10608   0.306E-01    0.703E-02
DAV:  11    -0.516288987630E+03   -0.82334E-03   -0.10057E-03  9640   0.173E-01    0.548E-02
DAV:  12    -0.516289956793E+03   -0.96916E-03   -0.32840E-04  9024   0.124E-01    0.282E-02
DAV:  13    -0.516290842154E+03   -0.88536E-03   -0.29713E-04  8344   0.842E-02    0.213E-02
DAV:  14    -0.516291242489E+03   -0.40033E-03   -0.12445E-04  7376   0.595E-02    0.201E-02
DAV:  15    -0.516291879365E+03   -0.63688E-03   -0.17497E-04  7664   0.722E-02    0.107E-02
DAV:  16    -0.516292205088E+03   -0.32572E-03   -0.12893E-04  7728   0.499E-02    0.109E-02
DAV:  17    -0.516292342671E+03   -0.13758E-03   -0.44631E-05  6240   0.385E-02    0.895E-03
DAV:  18    -0.516292470226E+03   -0.12756E-03   -0.81259E-05  7256   0.424E-02    0.586E-03
DAV:  19    -0.516292512507E+03   -0.42281E-04   -0.20481E-05  5624   0.344E-02    0.396E-03
DAV:  20    -0.516292534977E+03   -0.22470E-04   -0.27110E-05  5936   0.338E-02    0.290E-03
DAV:  21    -0.516292541402E+03   -0.64246E-05   -0.12941E-05  5352   0.288E-02
   1 F= -.51629254E+03 E0= -.51629173E+03  d E =-.162612E-02  mag=    24.0755

  FREE ENERGIE OF THE ION-ELECTRON SYSTEM (eV)
  ---------------------------------------------------
  free  energy   TOTEN  =      -516.29254140 eV

  energy  without entropy=     -516.29091529  energy(sigma->0) =     -516.29172834

 dipolmoment           0.000000      0.000000      0.784597 electrons x Angstroem

 POSITION                                       TOTAL-FORCE (eV/Angst)
 -----------------------------------------------------------------------------------
      0.28254      3.39183      7.68758         0.013510     -0.033135     -0.044791
      2.61526      5.11146      7.66672         0.015435      0.021948     -0.037574
      3.11330      1.11044      8.80469         0.034600     -0.013901     -0.020240
      4.78719      3.26855     11.46702        -0.008191      0.020274      0.063286
      0.20571      1.33344     15.13731        -0.030400     -0.022851      0.232441
      2.70759      3.25839     15.26210        -0.031145      0.020480      0.189036
      0.31864      8.32955     16.52927         0.024319     -0.059320      0.242596
      4.80426      1.32400     19.30630        -0.015816      0.020220      0.112390
     -0.52157      6.79672     10.00374         0.009661     -0.169784     -0.121763
      0.29503      0.01534     10.69886         0.010809      0.215666      0.007209
      2.62523      6.33801     11.98009        -0.087043     -0.199938      0.245062
      0.32175      9.11888     12.60163         0.034648      0.191526      0.413487
     -0.48955      4.78481     17.73824        -0.073612     -0.109906      0.016131
      3.53153      7.59178     18.42856         0.116080      0.128792      0.076770
      2.69793      4.32415     19.70271        -0.230806     -0.024640      0.054657
      0.43278      7.06539     20.16106        -0.051466      0.346559      0.414220
      1.48602      8.10391     10.64528         0.005875      0.100966     -0.308591
     -1.67222      7.77867     11.98532        -0.025895     -0.078314      0.359149
      1.57860      6.07097     18.24901         0.139662     -0.030334     -0.392290
     -1.64782      5.81376     19.71933        -0.030860     -0.164010      0.331960
      2.52675      2.75508      6.98969        -0.012511      0.011524     -0.022661
      0.27833      5.84256      7.60493         0.023607     -0.041745     -0.115500
     -1.70706      8.62205      8.61154         0.032792      0.038683     -0.158651
      5.48632      1.92910      9.23268        -0.013247      0.068332     -0.077883
      3.70745      5.24922      9.86454         0.000729     -0.044898     -0.095322
      2.37744      1.52984     11.21997        -0.019828      0.056209     -0.070495
      0.53296      4.90407     11.33643        -0.020783     -0.070301      0.028395
      5.59114      1.13160     12.77313        -0.047493      0.017733      0.011653
      3.67880      4.45115     13.37720         0.048129      0.030058     -0.137434
      1.47005      7.34845     13.99441         0.023049     -0.059054     -0.073452
      2.59283      0.68442     14.88980         0.024171     -0.056539     -0.206982
      0.33510      3.78461     15.48593         0.110317     -0.160248     -0.406687
     -1.67042      6.62313     16.37559         0.034855      0.071617     -0.331793
      5.62660      0.04223     17.02386        -0.092758      0.168658     -0.239790
      3.75236      3.26340     17.58525        -0.044460     -0.103752     -0.160115
     -0.68906      9.00609     18.93128         0.001656      0.223043     -0.092215
      0.57189      2.94904     19.09677        -0.046898     -0.210622      0.070253
      2.46052      8.62154     20.52897         0.039208      0.059862      0.054027
      3.60238      2.49701     21.14308         0.066002     -0.074615      0.014699
      1.45836      5.37993     21.64156         0.074095     -0.084241      0.176806
 -----------------------------------------------------------------------------------
    total drift:                                0.005130     -0.005541     -0.013785
```

The slab's point 2, which is its lowest:

```
       N       E                     dE             d eps       ncg     rms          rms(c)
DAV:   1    -0.503369128160E+03   -0.50337E+03   -0.72851E+02  9848   0.270E+02    0.974E+00
DAV:   2    -0.515465539071E+03   -0.12096E+02   -0.12021E+02 11056   0.475E+01    0.491E+00
DAV:   3    -0.516204587331E+03   -0.73905E+00   -0.63160E+00 11272   0.142E+01    0.296E+00
DAV:   4    -0.516332754685E+03   -0.12817E+00   -0.94779E-01 11400   0.576E+00    0.173E+00
DAV:   5    -0.516351467988E+03   -0.18713E-01   -0.74611E-02 10704   0.155E+00    0.120E+00
DAV:   6    -0.516360428633E+03   -0.89606E-02   -0.25499E-02 11080   0.995E-01    0.592E-01
DAV:   7    -0.516364562673E+03   -0.41340E-02   -0.78661E-03 11160   0.489E-01    0.320E-01
DAV:   8    -0.516366733079E+03   -0.21704E-02   -0.19444E-03 10648   0.350E-01    0.955E-02
DAV:   9    -0.516366977623E+03   -0.24454E-03   -0.50006E-04 10216   0.165E-01    0.623E-02
DAV:  10    -0.516367137229E+03   -0.15961E-03   -0.24483E-04  9056   0.117E-01    0.281E-02
DAV:  11    -0.516367230784E+03   -0.93554E-04   -0.37680E-05  6288   0.578E-02    0.161E-02
DAV:  12    -0.516367311744E+03   -0.80960E-04   -0.40877E-05  6088   0.399E-02    0.961E-03
DAV:  13    -0.516367369963E+03   -0.58219E-04   -0.13340E-05  5072   0.439E-02    0.640E-03
DAV:  14    -0.516367422831E+03   -0.52869E-04   -0.21015E-05  5392   0.318E-02    0.432E-03
DAV:  15    -0.516367439711E+03   -0.16880E-04   -0.85117E-06  4768   0.390E-02    0.362E-03
DAV:  16    -0.516367465201E+03   -0.25490E-04   -0.86669E-06  4680   0.260E-02    0.289E-03
DAV:  17    -0.516367490580E+03   -0.25379E-04   -0.11065E-05  4968   0.336E-02    0.193E-03
DAV:  18    -0.516367511921E+03   -0.21341E-04   -0.88527E-06  4840   0.265E-02    0.168E-03
DAV:  19    -0.516367522786E+03   -0.10866E-04   -0.66604E-06  4536   0.306E-02
   1 F= -.51636752E+03 E0= -.51636680E+03  d E =-.145339E-02  mag=    24.0565

  FREE ENERGIE OF THE ION-ELECTRON SYSTEM (eV)
  ---------------------------------------------------
  free  energy   TOTEN  =      -516.36752279 eV

  energy  without entropy=     -516.36606939  energy(sigma->0) =     -516.36679609

 dipolmoment           0.000000      0.000000      0.766615 electrons x Angstroem

 POSITION                                       TOTAL-FORCE (eV/Angst)
 -----------------------------------------------------------------------------------
      0.31490      3.33562      7.55473         0.012356      0.013443     -0.015962
      2.66055      5.10032      7.61129        -0.027141     -0.011629     -0.019197
      3.17216      1.11860      8.75522         0.000749     -0.012866     -0.004173
      4.80240      3.28342     11.49335         0.000492      0.018299     -0.005660
      0.20571      1.33344     15.13731        -0.034538     -0.020070      0.255180
      2.70759      3.25839     15.26210        -0.034176      0.019092      0.213644
      0.31864      8.32955     16.52927         0.032317     -0.043019      0.258415
      4.78395      1.34931     19.41796         0.014802     -0.010974      0.005472
     -0.50311      6.79183      9.99186        -0.070559     -0.102478     -0.136291
      0.30111      0.02079     10.69644         0.046495      0.193132     -0.052889
      2.62523      6.33801     11.98009        -0.055428     -0.170883      0.180099
      0.32175      9.11888     12.60163         0.034842      0.185565      0.374368
     -0.50793      4.78837     17.78620        -0.030466     -0.099629     -0.146178
      3.54432      7.59137     18.45743         0.032485      0.201411     -0.044472
      2.64960      4.36102     19.74944        -0.008663     -0.176066      0.044498
      0.40688      7.13539     20.25289         0.041786      0.073670      0.031640
      1.49312      8.11132     10.64152         0.007400      0.075798     -0.301417
     -1.67222      7.77867     11.98532         0.016440     -0.094243      0.296778
      1.56345      6.09006     18.29914        -0.032780      0.102999     -0.270780
     -1.65164      5.81819     19.76208        -0.019515     -0.065521      0.338945
      2.58623      2.73742      6.88605        -0.013294      0.031670      0.040609
      0.29939      5.80371      7.56799         0.024630     -0.039925     -0.049821
     -1.67928      8.62751      8.60649         0.013614      0.025694     -0.147824
      5.53028      1.95172      9.20102        -0.024127      0.058507     -0.027820
      3.71683      5.26188      9.84571        -0.022419     -0.066038     -0.075802
      2.38818      1.51599     11.19022         0.017148      0.098759     -0.040766
      0.54111      4.91332     11.32173         0.002714     -0.133196      0.074978
      5.59114      1.13160     12.77313        -0.026038      0.027841     -0.030142
      3.67880      4.45115     13.37720         0.038660      0.042586     -0.138565
      1.47005      7.34845     13.99441         0.024958     -0.060691     -0.086084
      2.59283      0.68442     14.88980         0.030471     -0.056720     -0.226517
      0.33510      3.78461     15.48593         0.058894     -0.111756     -0.236465
     -1.67042      6.62313     16.37559         0.027294      0.062114     -0.142825
      5.62660      0.04223     17.02386        -0.089074      0.134815     -0.162486
      3.72068      3.27822     17.61023        -0.028465     -0.058106     -0.065116
     -0.69248      9.05200     18.94192         0.007867      0.081587     -0.050402
      0.54174      2.94243     19.13610         0.006172     -0.106905      0.078148
      2.48129      8.64538     20.55196         0.000703      0.074764      0.094571
      3.57233      2.53129     21.19705         0.022620     -0.041770      0.035172
      1.45868      5.42143     21.70302         0.000774     -0.039261      0.155140
 -----------------------------------------------------------------------------------
    total drift:                                0.009320     -0.003316     -0.064790

 magnetization (x)

# of ion       s       p       d       f       tot
--------------------------------------------------
    1        0.000   0.000   0.000   0.000   0.000
    2        0.000   0.000   0.000   0.000   0.000
    3        0.000   0.000  -0.000   0.000   0.001
    4        0.000   0.000  -0.000   0.000   0.001
    5        0.000   0.001   0.000   0.000   0.001
    6        0.000   0.000   0.000   0.000   0.001
    7        0.000  -0.000  -0.000   0.000   0.000
    8        0.001   0.000   0.000   0.000   0.001
    9        0.020   0.014   3.046  -0.000   3.079
   10        0.019   0.013   3.028  -0.000   3.059
   11        0.018   0.018   2.975  -0.000   3.012
   12        0.020   0.016   3.009  -0.000   3.044
   13        0.018   0.015   2.999  -0.000   3.032
   14        0.018   0.014   3.026  -0.000   3.058
   15        0.018   0.021   2.911  -0.000   2.950
   16        0.023   0.009   3.121  -0.000   3.153
   17       -0.031  -0.417   0.024   0.000  -0.424
   18       -0.034  -0.512   0.024   0.000  -0.521
   19       -0.030  -0.453   0.021   0.000  -0.462
   20       -0.032  -0.485   0.023   0.000  -0.494
   21        0.000  -0.001   0.000   0.000  -0.001
   22        0.002  -0.002   0.002   0.000   0.002
   23       -0.002  -0.071   0.004   0.000  -0.069
   24        0.002  -0.003   0.002   0.000   0.001
   25       -0.001  -0.052   0.003   0.000  -0.050
   26       -0.000  -0.051   0.003   0.000  -0.048
   27       -0.001  -0.057   0.004   0.000  -0.054
   28       -0.001  -0.054   0.003   0.000  -0.051
   29        0.001  -0.005   0.002   0.000  -0.002
   30       -0.002  -0.083   0.004   0.000  -0.081
   31        0.001  -0.007   0.002   0.000  -0.004
   32        0.001  -0.009   0.002   0.000  -0.006
   33       -0.002  -0.072   0.003   0.000  -0.071
   34        0.002  -0.000   0.002   0.000   0.004
   35       -0.001  -0.056   0.003   0.000  -0.054
   36       -0.000  -0.054   0.003   0.000  -0.051
   37       -0.000  -0.055   0.003   0.000  -0.052
   38       -0.001  -0.063   0.004   0.000  -0.060
   39        0.001  -0.007   0.002   0.000  -0.003
   40       -0.001  -0.082   0.005   0.000  -0.079
--------------------------------------------------
tot          0.028  -2.528  24.265  -0.002  21.763
```

The whole job in r²SCAN+rVV10+U, with the crystal's run, took 85 minutes on a machine with 16 CPU cores. For each point the relaxation's driver returned the following. Its force is the largest on a free atom, after the crystal's are taken off.

| Point | Energy (eV) | Work added back (eV) | Largest force (eV/Å) | Surface energy (J/m²) | Expected further fall (J/m²) | Electronic cycles |
| --- | --- | --- | --- | --- | --- | --- |
| 1 | −516.2917 | −0.0249 | 0.414 | 0.2895 | 0.0074 | 21 |
| 2 | −516.3668 | 0.0040 | 0.107 | 0.2834 | 0.0004 | 19 |

At the lowest point, γ = (E_slab + W − N e_crystal)/2A = (−516.3668 + (0.0040) − 40 × (−12.96250))/(2 × 60.42) = 0.01769 eV/Å², or 0.283 J/m². PET-OMat gave 0.272. The largest force on a held atom is 0.42 eV/Å. The relaxation ends here, since a further step is expected to gain under 0.004 J/m².

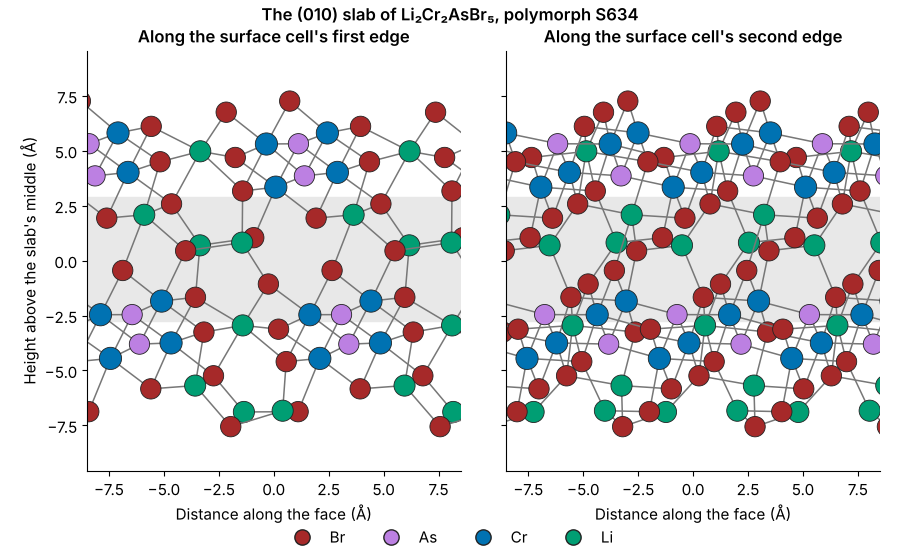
The (010) slab at its lowest point in DFT, seen edge on from two directions, with vacuum above and below. The grey band spans the atoms that were held where the crystal has them.

The crystal has a gap of 1.13 eV, but this slab has none. The vacuum levels of its two sides differ by 2.29 eV, so it is polar, and charge can cross it by an amount that depends on the thickness. PET-OMat has no long-range field and can't test that, so this γ is rough and has no error bar.

Once relaxed it has Br outermost. The atom that moved most is Li 3, by 0.43 Å. The atoms are numbered in the order of VASP's output. In the table x and y lie in the face and z is the height above the slab's middle, all in Å. The move is from the atom's place in the crystal, and a positive outward move is away from the middle. Neighbours are counted out to the bonds' cutoffs.

| Atom | x | y | z | Move | Outward | Neighbours in the crystal, as cut and relaxed |
| --- | --- | --- | --- | --- | --- | --- |
| Li 1 | 0.315 | 3.336 | −6.887 | 0.229 | −0.167 | 4, 3, 3 |
| Li 2 | 2.661 | 5.100 | −6.831 | 0.150 | −0.099 | 4, 3, 3 |
| Li 3 | 3.172 | 1.119 | −5.687 | 0.433 | +0.024 | 5, 4, 4 |
| Li 4 | 4.802 | 3.283 | −2.949 | 0.084 | −0.072 | 6, 6, 6 |
| Li 5 | 0.206 | 1.333 | 0.695 | held |  | 4, 4, 4 |
| Li 6 | 2.708 | 3.258 | 0.820 | held |  | 4, 4, 4 |
| Li 7 | 0.319 | 8.330 | 2.087 | held |  | 5, 5, 5 |
| Li 8 | 4.784 | 1.349 | 4.976 | 0.248 | +0.247 | 6, 6, 6 |
| Cr 9 | −0.503 | 6.792 | −4.450 | 0.043 | +0.019 | 6, 6, 6 |
| Cr 10 | 0.301 | 0.021 | −3.746 | 0.018 | −0.015 | 6, 6, 6 |
| Cr 11 | 2.625 | 6.338 | −2.462 | held |  | 6, 6, 6 |
| Cr 12 | 0.322 | 9.119 | −1.840 | held |  | 6, 6, 6 |
| Cr 13 | −0.508 | 4.788 | 3.344 | 0.041 | +0.026 | 6, 6, 6 |
| Cr 14 | 3.544 | 7.591 | 4.015 | 0.033 | +0.026 | 6, 6, 6 |
| Cr 15 | 2.650 | 4.361 | 5.307 | 0.034 | +0.020 | 6, 6, 6 |
| Cr 16 | 0.407 | 7.135 | 5.811 | 0.113 | −0.099 | 6, 5, 5 |
| As 17 | 1.493 | 8.111 | −3.801 | 0.010 | −0.004 | 4, 4, 4 |
| As 18 | −1.672 | 7.779 | −2.457 | held |  | 4, 4, 4 |
| As 19 | 1.563 | 6.090 | 3.857 | 0.113 | −0.088 | 4, 4, 4 |
| As 20 | −1.652 | 5.818 | 5.320 | 0.034 | +0.027 | 4, 4, 4 |
| Br 21 | 2.586 | 2.737 | −7.556 | 0.275 | +0.254 | 4, 3, 3 |
| Br 22 | 0.299 | 5.804 | −6.874 | 0.180 | +0.168 | 3, 3, 3 |
| Br 23 | −1.679 | 8.628 | −5.836 | 0.062 | +0.019 | 3, 3, 3 |
| Br 24 | 5.530 | 1.952 | −5.241 | 0.103 | +0.073 | 4, 4, 4 |
| Br 25 | 3.717 | 5.262 | −4.596 | 0.041 | +0.025 | 4, 4, 4 |
| Br 26 | 2.388 | 1.516 | −3.252 | 0.048 | −0.016 | 4, 4, 4 |
| Br 27 | 0.541 | 4.913 | −3.120 | 0.091 | +0.090 | 3, 3, 3 |
| Br 28 | 5.591 | 1.132 | −1.669 | held |  | 4, 4, 4 |
| Br 29 | 3.679 | 4.451 | −1.065 | held |  | 3, 3, 3 |
| Br 30 | 1.470 | 7.348 | −0.448 | held |  | 3, 3, 3 |
| Br 31 | 2.593 | 0.684 | 0.448 | held |  | 4, 4, 4 |
| Br 32 | 0.335 | 3.785 | 1.044 | held |  | 3, 3, 3 |
| Br 33 | −1.670 | 6.623 | 1.933 | held |  | 3, 3, 3 |
| Br 34 | 5.627 | 0.042 | 2.582 | held |  | 4, 4, 4 |
| Br 35 | 3.721 | 3.278 | 3.168 | 0.026 | −0.010 | 4, 4, 4 |
| Br 36 | −0.692 | 9.052 | 4.500 | 0.028 | +0.018 | 4, 4, 4 |
| Br 37 | 0.542 | 2.942 | 4.694 | 0.043 | −0.025 | 3, 3, 3 |
| Br 38 | 2.481 | 8.645 | 6.110 | 0.071 | +0.029 | 4, 3, 3 |
| Br 39 | 3.572 | 2.531 | 6.755 | 0.166 | +0.070 | 3, 2, 2 |
| Br 40 | 1.459 | 5.421 | 7.261 | 0.071 | −0.041 | 3, 2, 2 |

These are the cut slab's bonds that have an atom within 2 Å of the outermost ones, with the same pairs of atoms after relaxing.

| Bond | Count | Mean and range as cut (Å) | Relaxed (Å) |
| --- | --- | --- | --- |
| Cr–As | 6 | 2.492 (2.48 to 2.50) | 2.498 (2.48 to 2.51) |
| Cr–Br | 11 | 2.580 (2.53 to 2.64) | 2.578 (2.48 to 2.74) |
| Li–Br | 12 | 2.562 (2.44 to 2.69) | 2.514 (2.43 to 2.66) |

### What the slabs give

| Face | DFT (J/m²) | PET-OMat (J/m²) | Ratio | 2γ in DFT (meV/Å²) |
| --- | --- | --- | --- | --- |
| (001) | 0.270 | 0.223 | 1.21 | 33.7 |
| (011) | 0.280 | 0.295 | 0.95 | 35.0 |
| (010) | 0.283 | 0.272 | 1.04 | 35.4 |

The errors of (011) in J/m² are 0.000 for further relaxation, 0.006 for the thickness and 0.000 for the mesh, which combine as √(0.000² + 0.006² + 0.000²) = 0.006. The mesh's was found on (001), and is taken for every face. The error bars cover further relaxation, the thickness and the mesh. They don't cover any difference between the slab's and the crystal's filling of the orbitals or the functional's own error.

The least work that parts the crystal along (001) is that of making two faces, 2γ = 0.539 J/m². A real crack takes more.

### Result

Of the 3 faces calculated in r²SCAN+rVV10+U, the lowest is (001) at roughly 0.27 J/m², with Li outermost on top and Br below. Its cut breaks 5 Li–Br bonds in each surface cell. Making two such faces takes 2γ = 0.54 J/m², or 34 meV/Å². Next come (011) at 0.28 ± 0.01 and (010) at roughly 0.28 J/m². PET-OMat gives 0.22, 0.29 and 0.27 for these. The error bars cover further relaxation, the thickness and the mesh. They don't cover any difference between the slab's and the crystal's filling of the orbitals or the functional's own error. In PET-OMat the 14 faces run from 0.22 to 0.56 J/m².

By PET-OMat's energies the equilibrium crystal has the most area on (001) (37% of its area), (010) (21%) and (011) (14%), with a mean of 0.31 J/m².

### Limits

The faces are clean, in vacuum and at 0 K, and have the crystal's own composition. A rearrangement that one shake missed, a reconstruction in a larger cell, another termination or adsorbed molecules could lower them. The two sides of (001) differ, so its energy is their mean. The two sides of (011) differ, so its energy is their mean. The two sides of (010) differ, so its energy is their mean. In PET-OMat an atom moves over 2 Å on (110), (101) and (205), which may be a reaction. DFT didn't check that, and the ranking depends on it. The (001) slab is polar and has lost the crystal's gap, so its γ may change with the thickness, and a real face would probably reconstruct or take up ions. The (010) slab is polar and has lost the crystal's gap, so its γ may change with the thickness, and a real face would probably reconstruct or take up ions.

## Band edges against the vacuum of Li₂Cr₂AsBr₅, polymorph S634

### Set-up

The slabs are cut from polymorph S634, as DFT relaxed it. All the spins start parallel, as in the lowest order that fits the crystal's cell. No other order or filling of the orbitals was tried in the slabs. U is 2.1 eV on Cr, as calculated for this crystal. The crystal's cell and atoms were relaxed without U, and are kept. The slabs are those of the surface energies, with the same indices.

A crystal's levels have no zero of their own, so a slab ties them to the vacuum. A thin slab's own levels are moved by its faces and by confinement, so the crystal's edges are carried into it instead, by the potential at the cores of the atoms in its middle. The ionisation energy runs from the valence top to the vacuum, and the electron affinity from the conduction bottom. Both depend on the face, through its dipole.

### The crystal

In r²SCAN+rVV10+U on a 4×3×3 mesh, VASP printed the potential at each atom's core, and the levels at the k-points of the two edges:

```
 average (electrostatic) potential at core
       1 -43.5705       2 -44.0226       3 -43.9168       4 -43.5034       5-101.1614
       6-101.2873       7-101.1337       8-101.1334       9 -38.1336      10 -38.1451
      11 -68.5062      12 -68.3313      13 -67.6414      14 -67.6699      15 -68.1259
      16 -68.0988      17 -68.6485      18 -68.1884      19 -68.5254      20 -68.6805

 spin component 2
 k-point     1 :       0.0000    0.0000    0.0000
  band No.  band energies     occupation 
     76       1.3211      1.00000
     77       1.4842      1.00000
     78       1.9456      1.00000
     79       4.9379      0.00000
     80       4.9583      0.00000
     81       5.1205      0.00000

 spin component 1
 k-point     1 :       0.0000    0.0000    0.0000
  band No.  band energies     occupation 
     88       1.1781      1.00000
     89       1.5983      1.00000
     90       1.6989      1.00000
     91       3.0728      0.00000
     92       3.2429      0.00000
     93       3.5973      0.00000
```

The highest filled level is 1.946 eV and the lowest empty one 3.073, on the crystal's own zero. The gap on this mesh is 1.127 eV.

### The (001) face

The slab has 40 atoms in 2 repeats of the crystal, and as cut is 17.5 Å thick. No thicker one was run in DFT.

This is VASP's electrostatic energy of an electron, averaged over planes, on the slab's own zero. Each pair is a height above the slab's middle in Å and the energy in eV.

```
−15.39 5.465; −14.89 5.465; −14.39 5.465; −13.89 5.465; −13.39 5.465; −12.89 5.465; −12.39 5.465; −11.89 5.465; −11.39 5.464; −10.89 5.461; −10.39 5.446; −9.89 5.370; −9.39 4.974; −8.89 3.052; −8.39 −4.539; −7.89 −7.407; −7.39 −4.892; −6.89 −3.330; −6.39 −3.438; −5.89 −1.674; −5.39 −4.743; −4.89 −4.842; −4.39 −2.667; −3.89 −1.480; −3.39 −1.846; −2.89 −0.766; −2.39 −6.274; −1.89 −7.422; −1.39 −2.385; −0.89 1.736; −0.39 2.069; 0.11 1.393; 0.61 −3.059; 1.11 −8.178; 1.61 −7.301; 2.11 −2.214; 2.61 −3.788; 3.11 −3.435; 3.61 −3.967; 4.11 −5.904; 4.61 −5.601; 5.11 −2.645; 5.61 −3.745; 6.11 −2.912; 6.61 −4.056; 7.11 −8.037; 7.61 −6.603; 8.11 0.232; 8.61 2.454; 9.11 3.050; 9.61 3.184; 10.11 3.213; 10.61 3.220; 11.11 3.222; 11.61 3.222; 12.11 3.223; 12.61 3.223; 13.11 3.223; 13.61 3.223; 14.11 3.224; 14.61 3.224; 15.11 3.224; 15.61 3.224
```

The vacuum level, read 1.5 Å from the cell's edge, is 5.465 eV below the slab and 3.224 above it. It changes by 0.001 eV over the next 0.7 Å inward.

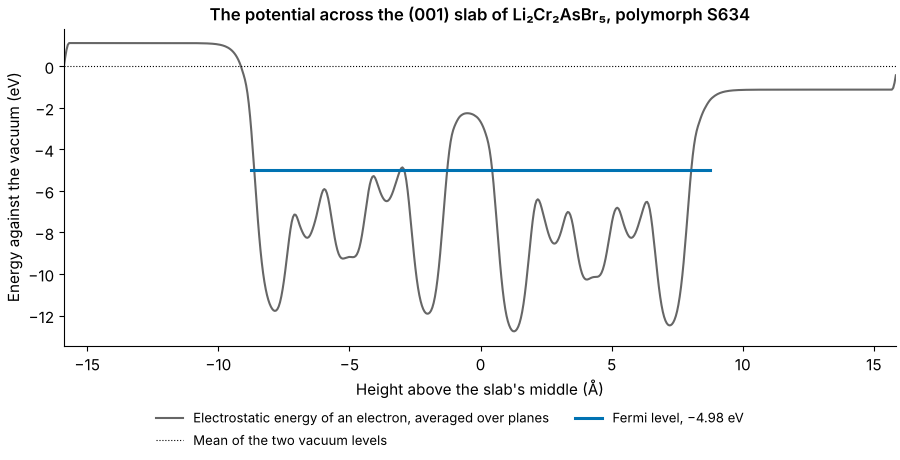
The potential across the (001) slab in r²SCAN+rVV10+U, with its Fermi level. The step at the cell's edge is the dipole correction.

At each point of the relaxation the driver returned the mean vacuum level and the held cores' mean potential, in eV.

| Point | Vacuum | Cores | Difference |
| --- | --- | --- | --- |
| 1 | 4.365 | −69.195 | 73.560 |
| 2 | 4.344 | −69.151 | 73.495 |

```
 E-fermi :  -0.6368     XC(G=0):  -5.6484     alpha+bet : -5.3108
```

The slab's Fermi level is −0.637 eV, so its work function is 6.10 and 3.86 eV below and above. The crystal has a gap and this slab has none, so the face's own states hold the Fermi level, and it gives no band edges.

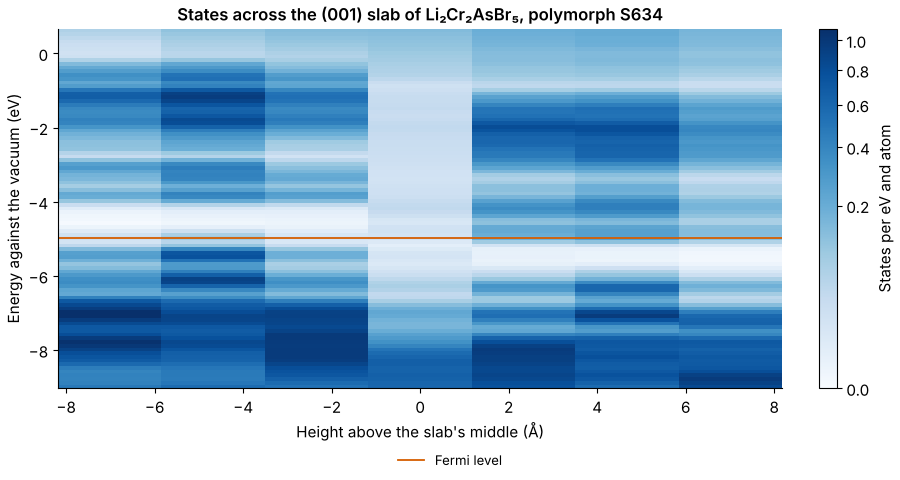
The density of states in slices across the (001) slab in r²SCAN+rVV10+U, counting only what lies within the atoms' spheres, with each atom shared between its two nearest slices. It comes from a 4×3×1 mesh with each level broadened by a Gaussian of 0.1 eV, so edges are blurred and a wide band can show false dips. The colour scale is stretched at its low end, so that faint states show.

### The (011) face

The slab has 40 atoms in 2 repeats of the crystal, and as cut is 13.1 Å thick. No thicker one was run in DFT.

This is VASP's electrostatic energy of an electron, averaged over planes, on the slab's own zero. Each pair is a height above the slab's middle in Å and the energy in eV.

```
−13.19 4.016; −12.69 4.016; −12.19 4.016; −11.69 4.016; −11.19 4.016; −10.69 4.015; −10.19 4.015; −9.69 4.015; −9.19 4.013; −8.69 4.004; −8.19 3.959; −7.69 3.734; −7.19 2.592; −6.69 0.960; −6.19 −0.878; −5.69 −1.292; −5.19 −2.604; −4.69 −2.738; −4.19 −3.159; −3.69 −4.825; −3.19 −5.112; −2.69 −5.533; −2.19 −5.597; −1.69 −4.836; −1.19 −3.869; −0.69 −3.263; −0.19 −3.558; 0.31 −2.416; 0.81 −1.502; 1.31 −2.347; 1.81 −3.565; 2.31 −3.260; 2.81 −3.956; 3.31 −5.071; 3.81 −5.777; 4.31 −5.660; 4.81 −5.482; 5.31 −5.299; 5.81 −3.875; 6.31 −2.409; 6.81 −0.817; 7.31 2.171; 7.81 3.273; 8.31 3.487; 8.81 3.529; 9.31 3.538; 9.81 3.540; 10.31 3.541; 10.81 3.541; 11.31 3.541; 11.81 3.542; 12.31 3.542; 12.81 3.542; 13.31 3.542
```

The vacuum level, read 1.5 Å from the cell's edge, is 4.016 eV below the slab and 3.542 above it. It changes by 0.000 eV over the next 0.7 Å inward.

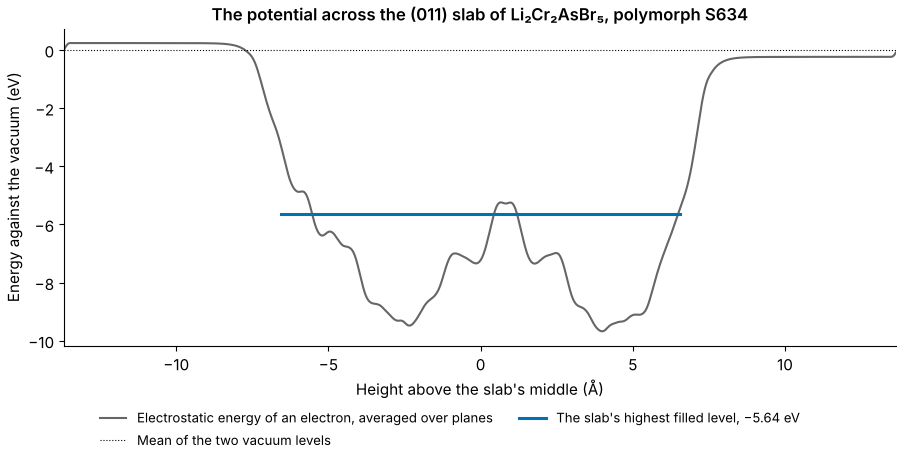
The potential across the (011) slab in r²SCAN+rVV10+U, with the slab's own highest filled level. The step at the cell's edge is the dipole correction.

VASP printed the potential at each atom's core, and the levels at the k-points of the slab's highest filled one and its lowest empty one:

```
 average (electrostatic) potential at core
       1 -47.8235       2 -47.3440       3 -47.1338       4 -47.3180       5 -47.9221
       6 -47.7581       7 -47.3789       8 -48.0890       9-104.9102      10-104.9185
      11-104.9417      12-105.1278      13-105.2178      14-105.0971      15-105.1758
      16-104.9214      17 -41.9260      18 -41.8737      19 -42.3643      20 -42.0817
      21 -71.4326      22 -70.0846      23 -72.2599      24 -72.3344      25 -71.2726
      26 -72.4298      27 -71.8022      28 -72.3084      29 -71.9509      30 -72.1360
      31 -72.0284      32 -71.4682      33 -72.4613      34 -72.5044      35 -71.6145
      36 -72.6687      37 -71.7408      38 -72.3611      39 -71.9755      40 -72.1345

 spin component 2
 k-point     1 :       0.0000    0.0000    0.0000
  band No.  band energies     occupation 
    154      -2.3991      1.00000
    155      -2.1457      1.00000
    156      -1.8568      1.00000
    157       0.9735      0.00000
    158       1.0689      0.00000
    159       1.1204      0.00000

 spin component 1
 k-point     2 :       0.2500    0.0000    0.0000
  band No.  band energies     occupation 
    178      -2.3156      1.00000
    179      -2.1843      1.00000
    180      -2.0875      1.00000
    181      -0.8265      0.00000
    182      -0.7152      0.00000
    183      -0.6174      0.00000
```

The potential at each atom's core, in eV, is compared with that at the same site of the crystal. The atoms marked as inner give the shift between the two zeros, and the others show how far the face's influence reaches.

| Atom | Height (Å) | In the slab | In the crystal | Shift | Inner |
| --- | --- | --- | --- | --- | --- |
| Br 21 | −6.57 | −71.433 | −68.099 | −3.334 |  |
| Li 2 | −5.87 | −47.344 | −43.917 | −3.427 |  |
| Br 22 | −5.80 | −70.085 | −67.641 | −2.443 |  |
| Li 1 | −5.59 | −47.824 | −44.023 | −3.801 |  |
| Br 23 | −4.91 | −72.260 | −68.506 | −3.754 |  |
| Br 24 | −4.82 | −72.334 | −68.525 | −3.809 |  |
| Cr 9 | −4.17 | −104.910 | −101.134 | −3.776 |  |
| Li 3 | −3.60 | −47.134 | −43.503 | −3.630 |  |
| Br 25 | −3.48 | −71.273 | −67.670 | −3.603 |  |
| Br 26 | −3.45 | −72.430 | −68.680 | −3.749 |  |
| As 17 | −3.13 | −41.926 | −38.145 | −3.781 |  |
| Cr 10 | −2.62 | −104.918 | −101.161 | −3.757 |  |
| Cr 11 | −2.50 | −104.942 | −101.133 | −3.808 | yes |
| Li 4 | −1.98 | −47.318 | −43.571 | −3.747 | yes |
| As 18 | −1.98 | −41.874 | −38.134 | −3.740 | yes |
| Br 27 | −1.69 | −71.802 | −68.126 | −3.676 | yes |
| Br 28 | −1.65 | −72.308 | −68.648 | −3.660 | yes |
| Cr 12 | −0.95 | −105.128 | −101.287 | −3.840 | yes |
| Br 29 | −0.33 | −71.951 | −68.188 | −3.763 | yes |
| Br 30 | −0.26 | −72.136 | −68.331 | −3.805 | yes |
| Br 31 | 0.26 | −72.028 | −68.099 | −3.930 | yes |
| Li 5 | 0.81 | −47.922 | −44.023 | −3.900 | yes |
| Li 6 | 0.84 | −47.758 | −43.917 | −3.841 | yes |
| Br 32 | 1.38 | −71.468 | −67.641 | −3.827 | yes |
| Br 33 | 1.92 | −72.461 | −68.506 | −3.955 | yes |
| Br 34 | 1.96 | −72.504 | −68.525 | −3.979 | yes |
| Cr 13 | 2.65 | −105.218 | −101.134 | −4.084 |  |
| Br 36 | 3.31 | −72.669 | −68.680 | −3.988 |  |
| Br 35 | 3.38 | −71.615 | −67.670 | −3.945 |  |
| As 19 | 3.57 | −42.364 | −38.145 | −4.219 |  |
| Li 7 | 3.60 | −47.379 | −43.503 | −3.876 |  |
| Cr 14 | 4.20 | −105.097 | −101.161 | −3.936 |  |
| Cr 15 | 4.31 | −105.176 | −101.133 | −4.042 |  |
| Li 8 | 4.79 | −48.089 | −43.571 | −4.518 |  |
| As 20 | 4.85 | −42.082 | −38.134 | −3.948 |  |
| Br 37 | 5.16 | −71.741 | −68.126 | −3.615 |  |
| Br 38 | 5.26 | −72.361 | −68.648 | −3.713 |  |
| Cr 16 | 5.74 | −104.921 | −101.287 | −3.634 |  |
| Br 39 | 6.49 | −71.975 | −68.188 | −3.787 |  |
| Br 40 | 6.52 | −72.135 | −68.331 | −3.803 |  |

The 14 inner atoms' mean shift is −3.819 eV, with a scatter of 0.058 about a slope that, if it went on, would drop 0.33 eV from the middle to a side.

No band edges are taken from this face, since its two sides differ, and its middle holds a field of about 0.05 V/Å, in a slab 13 Å thick. Its own highest filled level lies 5.87 and 5.40 eV under the vacuum below and above.

### The (010) face

The slab has 40 atoms in 2 repeats of the crystal, and as cut is 14.6 Å thick. No thicker one was run in DFT.

This is VASP's electrostatic energy of an electron, averaged over planes, on the slab's own zero. Each pair is a height above the slab's middle in Å and the energy in eV.

```
−13.94 2.946; −13.44 2.945; −12.94 2.945; −12.44 2.945; −11.94 2.945; −11.44 2.945; −10.94 2.944; −10.44 2.943; −9.94 2.938; −9.44 2.913; −8.94 2.790; −8.44 2.227; −7.94 0.170; −7.44 −2.066; −6.94 −2.872; −6.44 −2.443; −5.94 −2.445; −5.44 −3.563; −4.94 −4.373; −4.44 −5.325; −3.94 −5.592; −3.44 −7.146; −2.94 −7.219; −2.44 −5.399; −1.94 −5.358; −1.44 −3.923; −0.94 −2.265; −0.44 −0.999; 0.06 −1.235; 0.56 −2.244; 1.06 −2.020; 1.56 −1.473; 2.06 −1.752; 2.56 −2.614; 3.06 −4.007; 3.56 −4.377; 4.06 −4.935; 4.56 −5.871; 5.06 −5.479; 5.56 −4.497; 6.06 −3.251; 6.56 −1.644; 7.06 −0.209; 7.56 2.096; 8.06 4.328; 8.56 5.064; 9.06 5.202; 9.56 5.229; 10.06 5.235; 10.56 5.237; 11.06 5.237; 11.56 5.238; 12.06 5.239; 12.56 5.239; 13.06 5.239; 13.56 5.239; 14.06 5.240
```

The vacuum level, read 1.5 Å from the cell's edge, is 2.945 eV below the slab and 5.239 above it. It changes by 0.000 eV over the next 0.7 Å inward.

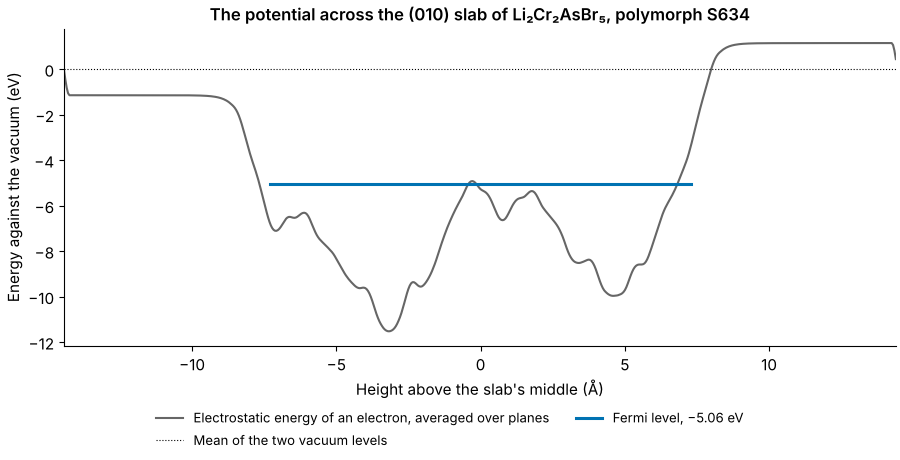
The potential across the (010) slab in r²SCAN+rVV10+U, with its Fermi level. The step at the cell's edge is the dipole correction.

At each point of the relaxation the driver returned the mean vacuum level and the held cores' mean potential, in eV.

| Point | Vacuum | Cores | Difference |
| --- | --- | --- | --- |
| 1 | 4.100 | −68.876 | 72.976 |
| 2 | 4.092 | −68.843 | 72.935 |

```
 E-fermi :  -0.9641     XC(G=0):  -5.3198     alpha+bet : -4.8971
```

The slab's Fermi level is −0.964 eV, so its work function is 3.91 and 6.20 eV below and above. The crystal has a gap and this slab has none, so the face's own states hold the Fermi level, and it gives no band edges.

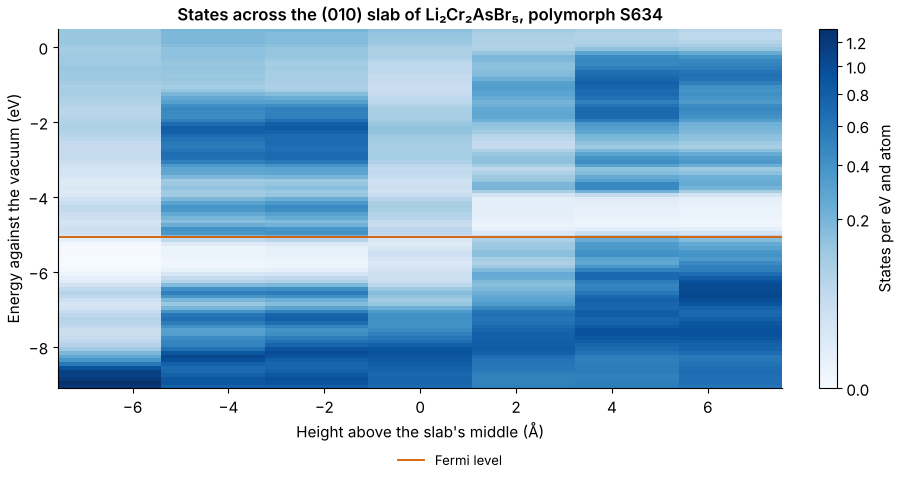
The density of states in slices across the (010) slab in r²SCAN+rVV10+U, counting only what lies within the atoms' spheres, with each atom shared between its two nearest slices. It comes from a 4×3×1 mesh with each level broadened by a Gaussian of 0.1 eV, so edges are blurred and a wide band can show false dips. The colour scale is stretched at its low end, so that faint states show.

### Limits

The faces are clean and in vacuum. Water, adsorbates or another termination add dipoles, which would move these levels. Spin–orbit coupling is left out, and would move an edge that lies on a heavy element. An edge that lies in a shell with a U moves with that U, whose own error isn't in the bar, and multiplets are left out. (001) gives no band edges, since its slab has no gap, so the face's own states set the potential inside it. (011) gives no band edges, since its two sides differ, and its middle holds a field of about 0.05 V/Å, in a slab 13 Å thick. (010) gives no band edges, since its slab has no gap, so the face's own states set the potential inside it.

## Adsorption of small molecules on Li₂Cr₂AsBr₅, polymorph S634

### Set-up

The slabs are cut from polymorph S634, as DFT relaxed it. Its indices are those of the surface energies.

The adsorption energy is E = E_both − E_slab − E_molecule, which is negative where the molecule binds. It bears on how the crystal takes to air, and on its use as a sensor or a catalyst.

The face is (001), on its best cut. It is the upper side of the (001) slab, whose other side differs and isn't searched. It is in a slab of 80 atoms whose surface cell is 12.68 by 7.99 Å at 89.7°, with one molecule in it. The sites are searched in PET-MAD, an open machine-learned potential trained on r²SCAN, with the D3 dispersion correction added. D3 alone treats Cr as Cu. In each try the molecule is turned at random, lowered at a random place until it touches, and relaxed together with 4 of the slab's atoms. Those over 4 Å under the top are held. So are the magnetic atoms and their nearest neighbours, out to 1.15 times each one's shortest distance, where PET-OMat had relaxed them, since PET-MAD has no spin. Any binding to them is therefore unsure, in either direction. Water is also started split, as OH and H. A molecule counts as split if its own bonds have changed. After each try the molecule is taken away and the face relaxed again. If that lies over 0.05 eV under the clean face, the molecule has also set off a change of the face, and E_slab is the changed face's energy. A try doesn't count if it gains over 6 eV, if it only swaps an H with the slab, or if the molecule or a piece of it ends over 4.5 Å from the slab.

### The search

PET-MAD returned −369.5206 eV for the clean slab, and the following for the molecules alone.

| Molecule | Energy (eV) | Bonds (Å) |
| --- | --- | --- |
| H₂O | −15.3019 | O–H 0.96, O–H 0.96 |
| CO₂ | −24.7570 | C–O 1.16, C–O 1.16 |
| CO | −16.0395 | O–C 1.13 |
| NH₃ | −20.7768 | N–H 1.01, N–H 1.01, N–H 1.01 |

#### H₂O

The contacts are the shortest distance from each of the molecule's elements to the slab, and name the molecule's atom first. The height is its mean above the face's outermost atom.

| Started | Ended | Energy (eV) | E_slab (eV) | Adsorption energy (eV) | Its bonds (Å) | Closest contacts (Å) | Height (Å) | Face's largest move (Å) | Counts |
| --- | --- | --- | --- | --- | --- | --- | --- | --- | --- |
| whole | whole | −385.6055 | −369.5206 | −0.783 | O–H 0.96, O–H 0.97 | O–Li 1.92, H–Li 2.35 | 1.06 | 0.61 | yes |
| whole | whole | −385.5274 | −369.5206 | −0.705 | O–H 0.96, O–H 0.96 | O–Li 1.92, H–Li 2.43 | 2.03 | 0.12 | yes |
| whole | whole | −385.5123 | −369.5206 | −0.690 | O–H 0.96, O–H 0.96 | O–Li 1.94, H–Li 2.42 | 1.91 | 0.21 | yes |
| whole | whole | −385.5109 | −369.5206 | −0.688 | O–H 0.96, O–H 0.96 | O–Li 1.91, H–Li 2.40 | 2.10 | 0.15 | yes |
| whole | whole | −385.5101 | −369.5206 | −0.688 | O–H 0.96, O–H 0.96 | O–Li 1.95, H–Li 2.41 | 1.85 | 0.22 | yes |
| whole | whole | −385.5057 | −369.5206 | −0.683 | O–H 0.96, O–H 0.96 | O–Li 1.92, H–Li 2.41 | 2.02 | 0.14 | yes |
| whole | whole | −385.5054 | −369.5206 | −0.683 | O–H 0.96, O–H 0.96 | O–Li 1.93, H–Li 2.45 | 2.04 | 0.20 | yes |
| whole | whole | −385.5009 | −369.5206 | −0.678 | O–H 0.96, O–H 0.96 | O–Li 1.95, H–Li 2.38 | 1.79 | 0.28 | yes |
| split | whole | −385.4734 | −369.5206 | −0.651 | O–H 0.96, O–H 0.97 | O–Li 1.99, H–Li 2.28 | 1.29 | 0.27 | yes, though still falling |
| whole | whole | −385.7667 | −369.8724 | −0.592 | O–H 0.96, O–H 0.96 | O–Li 1.95, H–Li 2.42 | 1.84 | 1.87 | yes |
| whole | whole | −385.7553 | −369.8641 | −0.589 | O–H 0.96, O–H 0.96 | O–Li 1.99, H–Li 2.42 | 1.62 | 1.86 | yes |
| whole | whole | −385.0606 | −369.5206 | −0.238 | O–H 0.96, O–H 0.96 | H–Br 2.57, O–Br 3.52 | 1.39 | 0.11 | yes |
| whole | whole | −385.0595 | −369.5206 | −0.237 | O–H 0.96, O–H 0.96 | H–Br 2.58, O–Br 3.49 | 1.33 | 0.13 | yes |
| whole | whole | −385.0211 | −369.5206 | −0.199 | O–H 0.96, O–H 0.96 | H–Br 2.62, O–Br 3.44 | 1.72 | 0.04 | yes |
| split | whole | −384.9747 | −369.5206 | −0.152 | O–H 0.96, O–H 0.96 | H–Br 3.14, O–Br 3.63 | 1.61 | 0.08 | yes, though still falling |
| split | whole | −385.5269 | −370.0992 | −0.126 | O–H 0.96, O–H 0.96 | H–Br 2.78, O–Br 3.47 | 1.81 | 2.60 | yes |
| whole | whole | −384.9396 | −369.5206 | −0.117 | O–H 0.96, O–H 0.96 | H–Br 2.84, O–Br 3.44 | 1.57 | 0.06 | yes |
| split | split | −382.7051 | −369.5206 | 2.117 | O–H 0.97 | H–Br 1.51, O–Li 1.72 | 0.03 | 1.16 | yes, though still falling |
| split | split | −382.4533 | −369.5206 | 2.369 | O–H 0.95 | H–Br 1.46, O–Li 1.64 | 0.81 | 3.22 | yes |
| split | split | −382.2569 | −369.5206 | 2.566 | O–H 0.97 | H–Br 1.47, O–Li 1.70 | 0.52 | 1.25 | yes, though still falling |
| split | split | −382.1965 | −369.5206 | 2.626 | O–H 0.95 | H–Cr 1.55, O–Li 1.65 | 0.09 | 0.91 | yes |
| split | split | −382.7190 | −370.0987 | 2.682 | O–H 0.98 | H–Br 1.46, O–Li 1.70 | 0.91 | 1.68 | yes, though still falling |
| split | split | −382.3800 | −369.8790 | 2.801 | O–H 0.95 | H–Cr 1.54, O–Li 1.68 | 0.32 | 1.80 | yes |
| split | split | −382.4044 | −369.9102 | 2.808 | O–H 0.96 | H–Br 1.50, O–Li 1.69 | 0.51 | 1.29 | yes, though still falling |
| split | split | −381.9962 | −369.5206 | 2.826 | O–H 0.95 | H–Cr 1.55, O–Li 1.66 | 0.39 | 2.58 | yes |
| split | split | −382.3299 | −369.8689 | 2.841 | O–H 0.95 | H–Br 1.46, O–Li 1.65 | 1.14 | 1.44 | yes, though still falling |
| split | split | −381.7539 | −369.5206 | 3.069 | O–H 0.95 | H–Br 1.54, O–Li 1.66 | −0.20 | 2.59 | yes |
| split | split | −382.2223 | −370.0988 | 3.178 | O–H 0.95 | H–Br 1.50, O–Li 1.65 | 0.95 | 1.90 | yes |

#### CO₂

| Started | Ended | Energy (eV) | E_slab (eV) | Adsorption energy (eV) | Its bonds (Å) | Closest contacts (Å) | Height (Å) | Face's largest move (Å) | Counts |
| --- | --- | --- | --- | --- | --- | --- | --- | --- | --- |
| whole | whole | −394.8211 | −369.5206 | −0.544 | C–O 1.15, C–O 1.17 | O–Li 2.03, C–Li 3.03 | 2.19 | 0.12 | yes |
| whole | whole | −394.8210 | −369.5206 | −0.543 | C–O 1.15, C–O 1.17 | O–Li 2.02, C–Li 3.04 | 2.15 | 0.14 | yes |
| whole | whole | −394.8168 | −369.5206 | −0.539 | C–O 1.15, C–O 1.17 | O–Li 2.01, C–Li 2.92 | 2.51 | 0.07 | yes |
| whole | whole | −394.8131 | −369.5206 | −0.536 | C–O 1.15, C–O 1.17 | O–Li 2.03, C–Li 2.95 | 2.40 | 0.10 | yes |
| whole | whole | −394.8128 | −369.5206 | −0.535 | C–O 1.15, C–O 1.17 | O–Li 2.03, C–Li 2.97 | 2.41 | 0.12 | yes |
| whole | whole | −394.8123 | −369.5206 | −0.535 | C–O 1.15, C–O 1.17 | O–Li 2.03, C–Li 2.95 | 2.49 | 0.10 | yes |
| whole | whole | −394.8114 | −369.5206 | −0.534 | C–O 1.15, C–O 1.17 | O–Li 2.03, C–Li 2.93 | 2.45 | 0.11 | yes |
| whole | whole | −394.8034 | −369.5206 | −0.526 | C–O 1.15, C–O 1.17 | O–Li 2.02, C–Li 2.96 | 2.55 | 0.10 | yes |
| whole | whole | −394.8030 | −369.5206 | −0.525 | C–O 1.15, C–O 1.17 | O–Li 2.00, C–Li 2.99 | 2.52 | 0.08 | yes |
| whole | whole | −394.7667 | −369.5206 | −0.489 | C–O 1.15, C–O 1.16 | O–Li 2.03, C–Li 2.95 | 2.11 | 0.09 | yes |
| whole | whole | −394.7622 | −369.5206 | −0.485 | C–O 1.15, C–O 1.16 | O–Li 2.02, C–Li 2.93 | 2.43 | 0.06 | yes |
| whole | whole | −394.7609 | −369.5206 | −0.483 | C–O 1.15, C–O 1.16 | O–Li 2.04, C–Li 2.91 | 2.20 | 0.07 | yes |
| whole | whole | −394.5110 | −369.5206 | −0.233 | C–O 1.16, C–O 1.16 | C–Br 3.41, O–Br 3.57 | 2.36 | 0.06 | yes |
| whole | whole | −394.4676 | −369.5206 | −0.190 | C–O 1.16, C–O 1.16 | O–Br 3.47, C–Br 3.83 | 2.35 | 0.09 | yes |

#### CO

| Started | Ended | Energy (eV) | E_slab (eV) | Adsorption energy (eV) | Its bonds (Å) | Closest contacts (Å) | Height (Å) | Face's largest move (Å) | Counts |
| --- | --- | --- | --- | --- | --- | --- | --- | --- | --- |
| whole | whole | −385.9428 | −369.5206 | −0.383 | O–C 1.12 | C–Li 2.22, O–Li 3.32 | 2.12 | 0.14 | yes |
| whole | whole | −385.9425 | −369.5206 | −0.382 | O–C 1.12 | C–Li 2.21, O–Li 3.32 | 2.25 | 0.13 | yes |
| whole | whole | −385.9410 | −369.5206 | −0.381 | O–C 1.12 | C–Li 2.21, O–Li 3.31 | 2.28 | 0.13 | yes |
| whole | whole | −385.9368 | −369.5206 | −0.377 | O–C 1.12 | C–Li 2.22, O–Li 3.32 | 2.46 | 0.11 | yes |
| whole | whole | −385.9356 | −369.5206 | −0.376 | O–C 1.12 | C–Li 2.22, O–Li 3.33 | 2.41 | 0.13 | yes |
| whole | whole | −385.9057 | −369.5206 | −0.346 | O–C 1.12 | C–Li 2.20, O–Li 3.31 | 2.62 | 0.08 | yes |
| whole | whole | −385.7206 | −369.5206 | −0.161 | O–C 1.13 | O–Li 2.14, C–Li 3.15 | 2.27 | 0.08 | yes |
| whole | whole | −385.6978 | −369.5206 | −0.138 | O–C 1.13 | O–Li 2.16, C–Li 3.00 | 2.24 | 0.06 | yes |
| whole | whole | −385.6308 | −369.5206 | −0.071 | O–C 1.13 | O–Br 3.68, C–Br 3.72 | 2.30 | 0.06 | yes |
| whole | whole | −385.6295 | −369.5206 | −0.070 | O–C 1.13 | C–Br 3.40, O–Br 3.81 | 2.20 | 0.04 | yes |
| whole | whole | −385.6163 | −369.5206 | −0.056 | O–C 1.13 | O–Br 3.46, C–Br 3.85 | 2.39 | 0.06 | yes |
| whole | whole | −385.6085 | −369.5206 | −0.048 | O–C 1.13 | C–Br 3.47, O–Li 3.48 | 2.36 | 0.05 | yes |
| whole | whole | −385.5983 | −369.5206 | −0.038 | O–C 1.13 | C–Br 3.50, O–Br 3.68 | 2.27 | 0.11 | yes |
| whole | whole | −385.5818 | −369.5206 | −0.022 | O–C 1.13 | C–Br 3.49, O–Br 3.80 | 2.69 | 0.06 | yes |

#### NH₃

| Started | Ended | Energy (eV) | E_slab (eV) | Adsorption energy (eV) | Its bonds (Å) | Closest contacts (Å) | Height (Å) | Face's largest move (Å) | Counts |
| --- | --- | --- | --- | --- | --- | --- | --- | --- | --- |
| whole | whole | −391.1724 | −369.5206 | −0.875 | N–H 1.01, N–H 1.01, N–H 1.01 | N–Li 2.06, H–Li 2.49 | 1.56 | 0.38 | yes |
| whole | whole | −391.1709 | −369.5206 | −0.874 | N–H 1.01, N–H 1.01, N–H 1.01 | N–Li 2.02, H–Li 2.56 | 2.29 | 0.13 | yes |
| whole | whole | −391.1709 | −369.5206 | −0.874 | N–H 1.01, N–H 1.01, N–H 1.01 | N–Li 2.03, H–Li 2.55 | 2.28 | 0.13 | yes |
| whole | whole | −391.1688 | −369.5206 | −0.871 | N–H 1.01, N–H 1.01, N–H 1.01 | N–Li 2.02, H–Li 2.50 | 2.26 | 0.10 | yes |
| whole | whole | −391.1637 | −369.5206 | −0.866 | N–H 1.01, N–H 1.01, N–H 1.01 | N–Li 2.04, H–Li 2.51 | 2.17 | 0.18 | yes |
| whole | whole | −391.1538 | −369.5206 | −0.856 | N–H 1.01, N–H 1.01, N–H 1.01 | N–Li 2.03, H–Li 2.51 | 2.24 | 0.17 | yes |
| whole | whole | −391.4440 | −369.8760 | −0.791 | N–H 1.01, N–H 1.01, N–H 1.01 | N–Li 2.04, H–Li 2.52 | 2.08 | 1.90 | yes |
| whole | whole | −390.5265 | −369.5206 | −0.229 | N–H 1.01, N–H 1.01, N–H 1.01 | H–Br 2.80, N–Br 3.10 | 2.00 | 0.22 | yes, though still falling |
| whole | whole | −390.4525 | −369.5206 | −0.155 | N–H 1.01, N–H 1.01, N–H 1.01 | H–Br 3.02, N–Br 3.51 | 2.01 | 0.06 | yes |
| whole | whole | −390.4377 | −369.5206 | −0.140 | N–H 1.01, N–H 1.01, N–H 1.01 | H–Br 2.86, N–Br 3.65 | 1.94 | 0.04 | yes |
| whole | whole | −390.4373 | −369.5206 | −0.140 | N–H 1.01, N–H 1.01, N–H 1.01 | H–Br 2.89, N–Br 3.66 | 1.91 | 0.06 | yes |
| whole | whole | −390.4161 | −369.5206 | −0.119 | N–H 1.01, N–H 1.01, N–H 1.01 | H–Br 3.04, N–Br 3.57 | 2.25 | 0.06 | yes |
| whole | whole | −390.3802 | −369.5206 | −0.083 | N–H 1.01, N–H 1.01, N–H 1.01 | H–Br 2.74, N–Br 3.64 | 2.19 | 0.07 | yes |
| whole | whole | −390.3201 | −369.5206 | −0.023 | N–H 1.01, N–H 1.01, N–H 1.01 | H–Li 2.56, N–Li 3.01 | 2.51 | 0.09 | yes |

For the most strongly bound try, NH₃, E = −391.1724 − (−369.5206) − (−20.7768) = −0.875 eV. The whole search took 8 minutes on a machine with 60 CPU cores.

### Result

| Molecule | PET-MAD (eV) | Closest contacts (Å) |
| --- | --- | --- |
| NH₃ | −0.88 | N–Li 2.06, H–Li 2.49 |
| H₂O | −0.78 | O–Li 1.92, H–Li 2.35 |
| CO₂ | −0.54 | O–Li 2.03, C–Li 3.03 |
| CO | −0.38 | C–Li 2.22, O–Li 3.32 |
| H₂O, split | 2.12 or lower | H–Br 1.51, O–Li 1.72 |

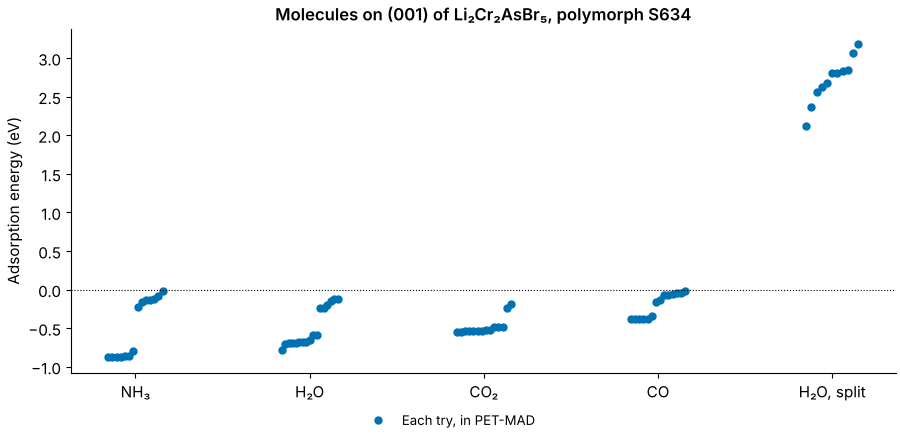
The adsorption energy at the end of each try that counts. Below zero the molecule is bound.

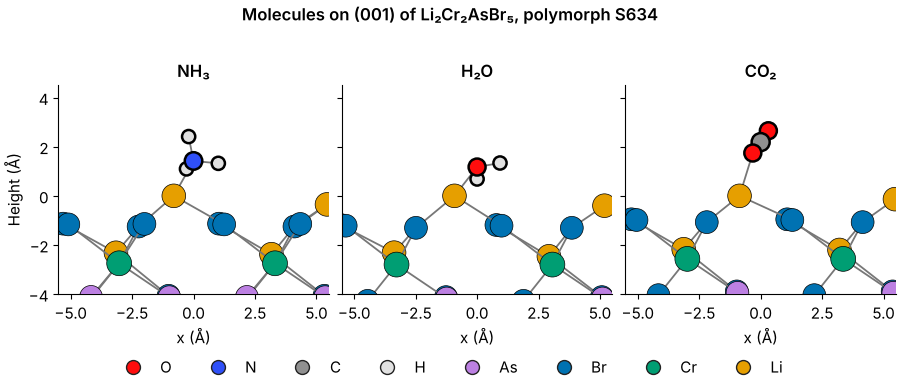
The geometries of the most strongly bound molecules in PET-MAD, seen along y, with a slice of the slab 7.2 Å deep. The molecule's atoms have heavy outlines and are drawn in front, and heights are from the face's outermost atom, which can lie outside the slice.

### Limits

These are static energies at 0 K for one molecule in each cell, with no zero-point energy or entropy. No barrier to splitting was calculated, and a search from random starts can miss the lowest site. Molecules with a spin, such as O₂, were left out, as PET-MAD has none. CO₂ was only started straight, and its lowest try stayed nearly so. Bent and bonded to the face, it might bind far more strongly. The lowest try of H₂O, split hadn't finished relaxing, so its energy is an upper bound in PET-MAD. Under H₂O, split, an atom of the face moves 1.2 Å. No try has a value in DFT, so these have no error bar.

## Native point defects in polymorph S634 of Li₂Cr₂AsBr₅

### The set-up

The host is state S634. Its space group is P1, with 40 atoms in the smallest cell that holds its spin order.

Each defect is put in a supercell of 80 atoms, whose edges are 11.27, 12.68 and 14.21 Å and whose angles are 102.9°, 76.8° and 105.9°. A defect lies 11.27 Å from its nearest image. The supercell's vectors are the rows (1, −1, 0), (0, 1, −1) and (1, 0, 1) in the small cell's. The cell is held at the perfect crystal's size and shape, as suits a dilute defect, and all the atoms move, with no symmetry imposed.

The energies are from VASP in r²SCAN+rVV10, with plane waves to 330 eV and lighter PAW datasets than the crystal's own relaxation had, as is usual for supercells. The supercell has one k-point, (0.230, −0.230, −0.292), chosen so that the waves of the shortest lattice vectors are small there, which is meant to average a defect level's dispersion. A second point, (0.188, −0.397, 0.250), is used to measure the error of that choice. VASP's output for the small cell, with these settings, ended as follows.

```
       N       E                     dE             d eps       ncg     rms          rms(c)
...
DAV:  11    -0.490612933974E+03   -0.25722E+00   -0.25241E-01 15135   0.222E+00    0.154E+00
DAV:  12    -0.490651126683E+03   -0.38193E-01   -0.43251E-02 16557   0.711E-01    0.920E-01
DAV:  13    -0.490660710304E+03   -0.95836E-02   -0.15337E-02 15882   0.450E-01    0.372E-01
DAV:  14    -0.490662670530E+03   -0.19602E-02   -0.48423E-03 15711   0.193E-01    0.163E-01
DAV:  15    -0.490663134125E+03   -0.46360E-03   -0.88449E-04 14829   0.892E-02    0.924E-02
DAV:  16    -0.490663305394E+03   -0.17127E-03   -0.24278E-04 13038   0.481E-02    0.577E-02
DAV:  17    -0.490663374767E+03   -0.69373E-04   -0.85424E-05 10140   0.353E-02    0.237E-02
DAV:  18    -0.490663380963E+03   -0.61959E-05   -0.20543E-05  6729   0.236E-02
   1 F= -.49066338E+03 E0= -.49066338E+03  d E =-.123091E-49  mag=    -0.0001

  free  energy   TOTEN  =      -490.66338096 eV
  energy  without entropy=     -490.66338096  energy(sigma->0) =     -490.66338096
```

The perfect supercell's runs took 6 min of wall time on 16 CPU cores. VASP's last iterations for it, and its energy in eV, were these.

```
       N       E                     dE             d eps       ncg     rms          rms(c)
...
DAV:  14    -0.981391462676E+03   -0.16990E-01   -0.29482E-02  1864   0.503E-01    0.334E-01
DAV:  15    -0.981393846882E+03   -0.23842E-02   -0.83472E-03  1896   0.253E-01    0.227E-01
DAV:  16    -0.981396265575E+03   -0.24187E-02   -0.20764E-03  1120   0.155E-01    0.132E-01
DAV:  17    -0.981397185769E+03   -0.92019E-03   -0.15190E-03  1200   0.105E-01    0.786E-02
DAV:  18    -0.981397526830E+03   -0.34106E-03   -0.39315E-04   704   0.828E-02    0.430E-02
DAV:  19    -0.981397685261E+03   -0.15843E-03   -0.23221E-04   680   0.730E-02
   1 F= -.98139769E+03 E0= -.98139769E+03  d E =-.707074E-48  mag=     0.0000

  free  energy   TOTEN  =      -981.39768526 eV
  energy  without entropy=     -981.39768526  energy(sigma->0) =     -981.39768526
```

With the second sampling of k, which measures the error of the first, it gave this.

```
   1 F= -.98135767E+03 E0= -.98135767E+03  d E =-.490105E-58  mag=    -0.0000
```

Its levels round the gap, in eV, were these.

```
 spin component 1
 k-point     1 :       0.2300   -0.2300   -0.2920
  band No.  band energies     occupation
    275       1.9977      1.00000
    276       1.9992      1.00000
    277       2.0695      1.00000
    278       2.0848      1.00000
    279       2.1384      1.00000
    280       2.1653      1.00000
    281       3.7807      0.00000
    282       3.7839      0.00000
    283       3.9158      0.00000
    284       3.9381      0.00000
    285       3.9825      0.00000
    286       4.0295      0.00000
 spin component 2
 k-point     1 :       0.2300   -0.2300   -0.2920
  band No.  band energies     occupation
    275       1.9976      1.00000
    276       1.9989      1.00000
    277       2.0697      1.00000
    278       2.0848      1.00000
    279       2.1385      1.00000
    280       2.1653      1.00000
    281       3.7798      0.00000
    282       3.7830      0.00000
    283       3.9190      0.00000
    284       3.9398      0.00000
    285       3.9849      0.00000
    286       4.0243      0.00000
```

It printed this electrostatic potential at each atom, as an electron's energy in eV. Its atoms are Li 1 to 16, Cr 17 to 32, As 33 to 40 and Br 41 to 80.

```
       1 -28.8995       2 -29.3783       3 -29.2363       4 -28.8461       5 -28.8998
       6 -29.3783       7 -29.2362       8 -28.8462       9 -28.8997      10 -29.3788
      11 -29.2362      12 -28.8463      13 -28.8998      14 -29.3786      15 -29.2362
      16 -28.8463      17-158.4816      18-158.7477      19-158.5344      20-158.4861
      21-158.4815      22-158.7482      23-158.5343      24-158.4870      25-158.4817
      26-158.7482      27-158.5348      28-158.4864      29-158.4817      30-158.7483
      31-158.5341      32-158.4868      33 -55.1510      34 -55.1527      35 -55.1510
      36 -55.1531      37 -55.1512      38 -55.1531      39 -55.1513      40 -55.1530
      41 -68.0082      42 -67.8531      43 -67.1493      44 -67.1744      45 -67.6371
      46 -67.5888      47 -68.1537      48 -67.7281      49 -68.0753      50 -68.1879
      51 -68.0085      52 -67.8533      53 -67.1491      54 -67.1745      55 -67.6370
      56 -67.5888      57 -68.1536      58 -67.7276      59 -68.0752      60 -68.1881
      61 -68.0082      62 -67.8529      63 -67.1495      64 -67.1748      65 -67.6367
      66 -67.5889      67 -68.1536      68 -67.7277      69 -68.0754      70 -68.1882
      71 -68.0082      72 -67.8527      73 -67.1492      74 -67.1746      75 -67.6372
      76 -67.5889      77 -68.1536      78 -67.7279      79 -68.0754      80 -68.1882
```

With these settings the largest force in the small cell was 0.586 eV/Å, so its atoms were relaxed again, which left 0.012 eV/Å on a 3×3×3 mesh. All the work on the small cell took 17 min of wall time on 60 CPU cores. The perfect supercell's energy is −981.3977 eV, or −12.2675 eV per atom, against −490.6634/40 = −12.2666 from the small cell on that mesh. Defects are compared with the perfect supercell, and the second sampling shows how much of that difference cancels. The ions' moments start with 4 Cr up and 4 Cr down in the cell of 40 atoms, an order taken from the study of its magnetism. A Hubbard term is added, with U − J = 2.1 eV on the d shell of Cr (fitted so that the shell has HSE06's moment), in the crystal and in every phase that holds that element.

A defect's formation energy is

E_f = E_defect − E_perfect + E_corr − Σ n_i μ_i + q (E_v + E_F),

where n_i atoms of element i are added from a reservoir at the chemical potential μ_i, q is the defect's charge, E_v is the top of the valence band, E_F is the Fermi level above it, and E_corr removes what the charge owes to the cell's finite size. The sections that follow find each term.

### The band edges and the screening

These are the small cell's levels, in eV, at the k-points that hold the valence band's top and the conduction band's bottom.

```
 spin component 1
 k-point     2 :       0.3333    0.0000    0.0000
  band No.  band energies     occupation
    137       1.9132      1.00000
    138       2.0563      1.00000
    139       2.0898      1.00000
    140       2.1914      1.00000
    141       3.7731      0.00000
    142       3.9390      0.00000
    143       3.9794      0.00000

 spin component 1
 k-point     6 :       0.0000    0.0000    0.3333
  band No.  band energies     occupation
    138       2.0058      1.00000
    139       2.1094      1.00000
    140       2.1708      1.00000
    141       3.7479      0.00000
    142       3.9016      0.00000
    143       4.0225      0.00000
    144       4.0991      0.00000
```

In the small cell the valence band's top is at 2.191 eV and the conduction band's bottom at 3.748 eV, from the cell's mean electrostatic potential. That is a gap of 1.56 eV with the Hubbard term, against 1.12 eV with the fuller PAW datasets and cutoff of the crystal's own relaxation and no such term.

The edges aren't shifted to a hybrid functional's here, so E_v = 2.191 eV and the gap of 1.56 eV are those of r²SCAN+rVV10+U. The calculation of the optical properties, which has its error bar, gave this polymorph an HSE06 gap of 1.70 eV, 0.14 eV wider than the one used here. So a level's distance from an edge may be off by about that much, and the free carriers are probably overcounted.

A charged defect is screened by both the electrons and the relaxed ions, so its correction needs the static permittivity.

The tensor is the one that DFT gave for this polymorph's dielectric response, and its principal values are 7.1, 8.3 and 10.9.

| Static permittivity | x | y | z |
|---|---|---|---|
| x | 10.85 | −0.15 | −0.13 |
| y | −0.15 | 7.18 | −0.19 |
| z | −0.13 | −0.19 | 8.23 |

### The chemical potentials

The potentials must add up to the crystal's energy, and mustn't be so high that another phase would grow instead. From the competing phases that the structure search had relaxed in its learned potential, those that bound this region were picked, with the pure elements, and calculated with the supercells' settings. Each takes the form that that potential puts lowest at 0 K, or a nearly equal one, so molecular elements are solids or lone molecules with no thermal energy. A U suits ions and not metals, so the pure metals that have one, and their alloys, may be far too high, the more so if they ran without moments. That shifts their Δμ and every value against the pure elements, but cancels under any condition that those phases don't bound. A phase whose cell had already been relaxed in DFT, for the crystal's stability, keeps that cell, and only its atoms move.

VASP's last line for each phase is this, with the cell that it's for.

```
Cr4As4          1 F= -.11452640E+03 E0= -.11451883E+03  d E =-.151295E-01  mag=    12.2803
Cr2Br6          1 F= -.11397056E+03 E0= -.11397056E+03  d E =-.343705E-62  mag=     6.0000
Cr2Br4          1 F= -.85788869E+02 E0= -.85788869E+02  d E =-.298923E-92  mag=     7.9999
Li1Br1          1 F= -.18864124E+02 E0= -.18864124E+02  d E =-.187269E-21
Cr1             1 F= -.12067995E+02 E0= -.12067347E+02  d E =-.129658E-02
Li4             1 F= -.92857318E+01 E0= -.92817744E+01  d E =-.791478E-02
As2             1 F= -.29188818E+02 E0= -.29188474E+02  d E =-.689391E-03
Br4             1 F= -.52246917E+02 E0= -.52246917E+02  d E =-.217037E-35
Cr2As4          1 F= -.86004484E+02 E0= -.86001689E+02  d E =-.558919E-02  mag=     6.1318
```

A phase's energy is its E0 over its atoms, and its formation energy is that less the pure elements' in the same proportions. For the crystal that is −12.2666 − (0.2000 × (−2.3204) + 0.2000 × (−12.0673) + 0.1000 × (−14.5942) + 0.5000 × (−13.0617)) = −1.399 eV per atom.

| Phase | Space group | Energy (eV/atom) | Formation energy (eV/atom) | In the learned potential | Source |
|---|---|---|---|---|---|
| CrAs | Pnma | −14.3149 | −0.984 | −0.261 | DFT |
| CrBr₃ | R-3 | −14.2463 | −1.433 | −0.991 | DFT |
| CrBr₂ | C2/m | −14.2981 | −1.568 | −0.980 | DFT |
| LiBr | Fm-3m | −9.4321 | −1.741 | −1.793 | DFT |
| Cr | Im-3m | −12.0673 | 0.000 | 0.000 | DFT |
| Li | P6_3/mmc | −2.3204 | 0.000 | 0.000 | DFT |
| As | R-3m | −14.5942 | 0.000 | 0.000 | DFT |
| Br | Cmce | −13.0617 | 0.000 | 0.000 | DFT |
| CrAs₂ | Pnnm | −14.3336 | −0.582 | −0.185 | DFT |
| Li₂Cr₂AsBr₅ | P1 | −12.2666 | −1.399 |  | DFT |

With these settings the crystal lies 102 meV per atom above a mixture of CrAs, CrBr₂, LiBr and As, so no chemical potentials make it stable. A choice has to be made, and the one made here is to raise every other phase by those 102 meV per atom. The crystal then just touches that mixture, and the potentials can move only as far as the mixture's own can. This describes a metastable crystal that is kept from splitting, and a potential can exceed its pure element's by that much.

Writing Δμ for a potential less the pure element's, the crystal requires 0.2000 Δμ(Li) + 0.2000 Δμ(Cr) + 0.1000 Δμ(As) + 0.5000 Δμ(Br) = −1.399 eV. The region's corners are these, in eV.

| Δμ(Li) | Δμ(Cr) | Δμ(As) | Δμ(Br) | Phases that it touches |
|---|---|---|---|---|
| −2.01 | −1.87 | 0.10 | −1.27 | CrAs, CrBr₂, LiBr, As |

So the neighbouring phases leave the potentials no room, and there is only one condition, fixed by those rival phases.

### Choosing each defect's site

The small cell has 20 distinct sites, and the widest corners of the atoms' Voronoi cells give 8 distinct voids. Its vectors are (3.232, −2.358, −9.226), (6.290, −8.001, 0.036) and (−6.392, −7.983, 0.006) Å.

| Site | Fractional coordinates | In the small cell | Nearest atom (Å) |
|---|---|---|---|
| Li1 | 0.445 0.655 0.857 | 2 |  |
| Li2 | 0.217 0.878 0.454 | 2 |  |
| Li3 | 0.552 0.728 0.263 | 2 |  |
| Li4 | 0.651 0.792 0.703 | 2 |  |
| Cr1 | 0.879 0.320 0.852 | 2 |  |
| Cr2 | 0.887 0.938 0.980 | 2 |  |
| Cr3 | 0.189 0.517 0.569 | 2 |  |
| Cr4 | 0.195 0.138 0.700 | 2 |  |
| As1 | 0.038 0.061 0.857 | 2 |  |
| As2 | 0.037 0.898 0.194 | 2 |  |
| Br1 | 0.033 0.777 0.574 | 2 |  |
| Br2 | 0.046 0.176 0.483 | 2 |  |
| Br3 | 0.726 0.972 0.767 | 2 |  |
| Br4 | 0.712 0.575 0.892 | 2 |  |
| Br5 | 0.371 0.878 0.665 | 2 |  |
| Br6 | 0.360 0.481 0.787 | 2 |  |
| Br7 | 0.718 0.702 0.489 | 2 |  |
| Br8 | 0.723 0.851 0.141 | 2 |  |
| Br9 | 0.356 0.609 0.414 | 2 |  |
| Br10 | 0.362 0.754 0.062 | 2 |  |
| void 1 | 0.558 0.839 0.939 | 2 | 2.68 |
| void 2 | 0.162 0.307 0.289 | 2 | 2.66 |
| void 3 | 0.521 0.120 0.114 | 2 | 2.66 |
| void 4 | 0.929 0.143 0.269 | 2 | 2.61 |
| void 5 | 0.930 0.024 0.643 | 2 | 2.59 |
| void 6 | 0.106 0.449 0.165 | 2 | 2.47 |
| void 7 | 0.990 0.373 0.275 | 2 | 2.45 |
| void 8 | 0.965 0.031 0.368 | 2 | 2.43 |

Every vacancy, interstitial and antisite was first relaxed, shaken and neutral, in the potential PET-MAD, with the far atoms held, and the lowest site of each kind went on to DFT. Cations and anions were put on one another's sites only where their electronegativities are close. Such a potential knows no charge states, so a charged defect may prefer another site. The table gives the energy that it returned for each, in eV, with a star where the relaxation hadn't ended. The perfect supercell's was −372.236.

| Defect | Sites | Chosen |
|---|---|---|
| Li vacancy | Li1 −367.832; Li2 −367.929; Li3 −367.754; Li4 −367.708 | Li2 |
| Li interstitial | void 1 −376.125; void 2 −375.749; void 3 −376.039; void 4 −375.787; void 5 −376.428; void 6 −375.476; void 7 −375.714; void 8 −376.095* | void 5 |
| Li-on-Cr antisite | Cr1 −366.407; Cr2 −366.377; Cr3 −366.473; Cr4 −366.476 | Cr4 |
| Cr vacancy | Cr1 −361.641; Cr2 −361.667; Cr3 −361.798*; Cr4 −361.920 | Cr4 |
| Cr interstitial | void 1 −379.094; void 2 −380.404*; void 3 −379.036; void 4 −379.973*; void 5 −380.386; void 6 −380.745; void 7 −380.959; void 8 −380.958 | void 7 |
| Cr-on-Li antisite | Li1 −375.329; Li2 −376.340*; Li3 −375.476; Li4 −375.450 | Li2 |
| Cr-on-As antisite | As1 −374.921; As2 −375.159* | As2 |
| As vacancy | As1 −365.789; As2 −365.995* | As2 |
| As interstitial | void 1 −374.165; void 2 −375.256*; void 3 −373.885; void 4 −375.359*; void 5 −374.846; void 6 −375.270; void 7 −375.331*; void 8 −375.359* | void 8 |
| As-on-Cr antisite | Cr1 −366.394; Cr2 −366.207; Cr3 −366.340; Cr4 −366.478 | Cr4 |
| As-on-Br antisite | Br1 −373.885; Br2 −374.074; Br3 −372.651; Br4 −372.787; Br5 −372.518; Br6 −372.377; Br7 −373.637; Br8 −373.740; Br9 −373.457; Br10 −373.543 | Br2 |
| Br vacancy | Br1 −368.014; Br2 −368.089; Br3 −368.570; Br4 −369.200; Br5 −368.441; Br6 −368.242; Br7 −368.251; Br8 −368.566; Br9 −368.132; Br10 −368.052 | Br4 |
| Br interstitial | void 1 −373.118; void 2 −373.292; void 3 −373.252; void 4 −373.038*; void 5 −372.283; void 6 −373.144; void 7 −372.705; void 8 −373.082 | void 2 |
| Br-on-As antisite | As1 −368.837; As2 −368.795 | As1 |

Together these 78 relaxations took 2 min of wall time on 60 CPU cores.

As a check on that choice, the same relaxations were made in PET-OMat. The two potentials move the perfect crystal's atoms from DFT's places by 0.28 and 0.01 Å (root mean square). Where the second prefers another site, that one went to DFT too, and the lower energy counts.

| Defect | Sites |
|---|---|
| Li vacancy | Li1 −354.001; Li2 −354.023; Li3 −353.939; Li4 −353.894 |
| Li interstitial | void 1 −361.147; void 2 −361.137; void 3 −361.077; void 4 −361.154; void 5 −361.616; void 6 −361.613; void 7 −361.149; void 8 −361.147 |
| Li-on-Cr antisite | Cr1 −351.082; Cr2 −351.103; Cr3 −351.263; Cr4 −351.165 |
| Cr vacancy | Cr1 −346.402; Cr2 −346.543; Cr3 −346.907; Cr4 −346.723 |
| Cr interstitial | void 1 −365.617; void 2 −365.915; void 3 −365.491; void 4 −365.939; void 5 −366.508; void 6 −366.498; void 7 −366.488; void 8 −365.923 |
| Cr-on-Li antisite | Li1 −362.363; Li2 −363.006; Li3 −362.697; Li4 −362.441 |
| Cr-on-As antisite | As1 −359.308; As2 −358.632 |
| As vacancy | As1 −351.664; As2 −351.590 |
| As interstitial | void 1 −358.961; void 2 −360.496*; void 3 −358.687; void 4 −360.556; void 5 −360.200; void 6 −360.391; void 7 −360.455; void 8 −360.497 |
| As-on-Cr antisite | Cr1 −351.947; Cr2 −351.812; Cr3 −351.998; Cr4 −352.118 |
| As-on-Br antisite | Br1 −358.473*; Br2 −358.728; Br3 −357.740; Br4 −357.635; Br5 −357.552; Br6 −357.620; Br7 −358.374; Br8 −358.535; Br9 −358.411; Br10 −358.329 |
| Br vacancy | Br1 −354.087; Br2 −354.213; Br3 −354.397; Br4 −354.596; Br5 −354.324; Br6 −354.149; Br7 −354.223; Br8 −354.449; Br9 −354.243; Br10 −354.135 |
| Br interstitial | void 1 −357.945*; void 2 −358.646*; void 3 −357.892; void 4 −358.748; void 5 −358.376; void 6 −358.572; void 7 −358.593; void 8 −358.651 |
| Br-on-As antisite | As1 −355.293; As2 −355.223 |

Together these 78 relaxations took 1 min of wall time on 60 CPU cores.

### How a charged supercell is read

A charged supercell has a neutralising background, and its charge meets its own images. The correction is that of Kumagai and Oba: the energy of a point charge's lattice in the permittivity above is taken away, and so is q times the constant by which the potential at the far atoms differs from that point charge's. The scatter about that constant, to which strain, shifted layers and any carrier held far from the defect also add, goes into the error bar. One thing is added to their method. A host atom whose potential misses the far atoms' median by over 1.5 V, and five times their median miss, has usually changed its charge or its bonds. So it and its nearest neighbours aren't counted among the far atoms.

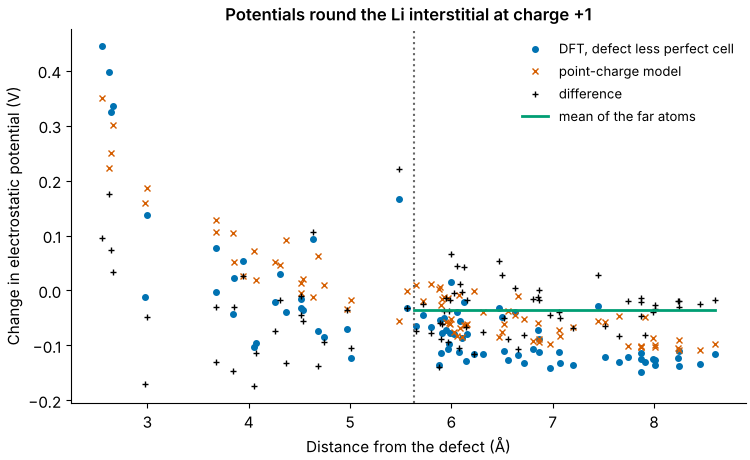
The change in potential at each atom round the Li interstitial at charge +1, against that of a screened point charge. Beyond the dotted line, at 5.63 Å, the difference averages −0.036 V and scatters by 0.044 V.

Each defect's orbitals are measured from the perfect supercell's highest filled level, 2.165 eV, after aligning the two cells' mean potentials. Those well inside its gap, which ends at 1.61 eV on this scale, are listed, with the last filled and first empty ones. That highest level isn't E_v, since the supercell's one k-point misses the true band edges. In the same functional those lie at 0.03 and 1.58 eV on this scale. Atoms are numbered as in each supercell.

An orbital spans 1/Σw² atoms, where w are its shares in the atoms' spheres. The perfect supercell's highest filled and lowest empty orbitals span 23.7 and 3.7. A carrier counts as gone to a band if its orbital spans over 40% as many atoms as that band's, and lies no more than 0.35 eV into the gap from it. If the orbital closely resembles the band's own, twice that depth is allowed. An orbital that spans at most 12 atoms, and is centred within 3.2 Å of the defect, always counts as the defect's own. So does one that is mostly on a single ion, or whose band's edge is itself a level of single ions.

### The defects, one by one

Each energy's error bar adds these in quadrature, in this order: its change with the second sampling of k, the charge times the scatter of the far atoms' potentials, and the energy that the optimiser still expected to gain, or that of the last three steps where a large force was left. The sum goes up to the next 0.01 eV, unless it's within 0.003 eV of the one below, and is never under 0.01 eV. In VASP's lines F is the free energy and E0 the energy without smearing, which is the one used, and the count of steps starts again whenever the program did. Each defect's first charges were guessed from its ions' nominal charges or valence electrons, and go up to three steps towards neutral or just past it. The cheaper defects at least got a further charge where the last was stable and wouldn't repel another carrier, or lost a carrier to a band, and some a second start where two charges had relaxed to different structures. A transition level's error bar is found in the same way, from the difference of its two states' changes with k and from their other parts, over the change of charge.

The nominal charges, +1 for Li, +3 for Cr, −3 for As and −1 for Br, balance the formula and choose the charges and dopants that are tried. They needn't be the ions' real ones.

#### The Li vacancy, on site Li2

##### Charge +1

VASP printed this energy after each step of the relaxation, in eV, and then these last iterations.

```
   1 F= -.97751955E+03 E0= -.97751806E+03  d E =-.297270E-02  mag=     2.0006
   1 F= -.97806962E+03 E0= -.97806809E+03  d E =-.978070E+03  mag=     1.9972
   2 F= -.97813458E+03 E0= -.97813425E+03  d E =-.978135E+03  mag=     2.0004
   3 F= -.97815926E+03 E0= -.97815926E+03  d E =-.978159E+03  mag=     1.9986
   4 F= -.97817601E+03 E0= -.97817601E+03  d E =-.978176E+03  mag=     1.9993
   5 F= -.97818808E+03 E0= -.97818808E+03  d E =-.978188E+03  mag=     2.0003
   6 F= -.97820429E+03 E0= -.97820429E+03  d E =-.978204E+03  mag=     2.0005
   7 F= -.97821695E+03 E0= -.97821695E+03  d E =-.978217E+03  mag=     1.9997
   8 F= -.97822873E+03 E0= -.97822873E+03  d E =-.978229E+03  mag=     1.9999
   9 F= -.97823276E+03 E0= -.97823276E+03  d E =-.978233E+03  mag=     2.0002
  10 F= -.97823472E+03 E0= -.97823472E+03  d E =-.978235E+03  mag=     1.9997
   1 F= -.97823519E+03 E0= -.97823519E+03  d E =-.709974E-12  mag=     2.0000
   1 F= -.97823575E+03 E0= -.97823575E+03  d E =-.337161E-13  mag=     2.0000

       N       E                     dE             d eps       ncg     rms          rms(c)
...
DAV:   3    -0.978256147105E+03    0.20497E+00   -0.26224E-01  1800   0.383E+00    0.129E+00
DAV:   4    -0.978228947574E+03    0.27200E-01   -0.17869E-01  1636   0.208E+00    0.519E-01
DAV:   5    -0.978235429415E+03   -0.64818E-02   -0.62702E-02  2040   0.656E-01    0.379E-01
DAV:   6    -0.978235893895E+03   -0.46448E-03   -0.48793E-03  1880   0.258E-01    0.259E-01
DAV:   7    -0.978235776678E+03    0.11722E-03   -0.23450E-03  1320   0.186E-01    0.138E-01
DAV:   8    -0.978235750996E+03    0.25683E-04   -0.90253E-04  1048   0.935E-02
   1 F= -.97823575E+03 E0= -.97823575E+03  d E =-.337161E-13  mag=     2.0000

  free  energy   TOTEN  =      -978.23575100 eV
  energy  without entropy=     -978.23575100  energy(sigma->0) =     -978.23575100
```

It started from the perfect crystal's positions, with the bonds round one or two ions bent to hold the extra charge, slightly shaken. In 13 steps F fell by 0.72 eV, E0 ended at −978.2358 eV, and the largest force ended at 0.027 eV/Å. The cell's moment is 2.00 μB, against 0.00 without the defect. The relaxation and the second sampling of k took 23 min of wall time on 16 CPU cores.

Its atoms are Li 1 to 15, Cr 16 to 31, As 32 to 39 and Br 40 to 79. These are the relaxed atoms nearest to the defect, and any others that moved far, with the moments that VASP found in their spheres.

| Atom | From the defect (Å) | Offset x, y, z (Å) | Moved (Å) | Moment (μB) |
|---|---|---|---|---|
| Br55 | 2.43 | 2.05 0.22 −1.29 | 0.15 | 0.02 |
| Br40 | 2.60 | −2.00 0.29 1.62 | 0.07 | 0.08 |
| Br44 | 2.70 | −0.84 −2.07 −1.52 | 0.06 | 0.00 |
| Br48 | 2.84 | −1.03 2.23 −1.43 | 0.14 | 0.05 |
| Br61 | 2.94 | 1.15 −2.26 1.48 | 0.07 | −0.07 |
| As33 | 2.94 | 1.08 2.26 1.53 | 0.09 | 0.33 |
| Cr18 | 3.66 | −3.04 2.03 0.15 | 0.04 | −3.16 |
| Cr30 | 3.77 | 3.19 2.00 0.10 | 0.10 | 3.15 |
| Li2 | 3.77 | 1.16 1.88 −3.06 | 0.14 | 0.00 |
| Cr28 | 3.81 | −0.88 2.04 3.10 | 0.02 | −3.15 |
| Cr27 | 3.95 | 0.02 −3.95 −0.02 | 0.15 | 3.17 |
| Cr23 | 4.00 | 0.03 4.00 0.05 | 0.05 | −3.15 |
| Li12 | 4.13 | 3.07 −1.84 −2.06 | 0.14 | 0.00 |
| Li1 | 4.32 | −3.22 −1.96 −2.11 | 0.04 | 0.00 |

VASP's levels round the last filled one were these, in eV.

```
 spin component 1
 k-point     1 :       0.2300   -0.2300   -0.2920
  band No.  band energies     occupation
    275       1.8204      1.00000
    276       1.8724      1.00000
    277       1.9386      1.00000
    278       2.0256      1.00000
    279       2.1129      1.00000
    280       2.1252      1.00000
    281       3.5658      0.00000
    282       3.6192      0.00000
    283       3.7153      0.00000
    284       3.7492      0.00000
    285       3.7703      0.00000
    286       3.8538      0.00000
 spin component 2
 k-point     1 :       0.2300   -0.2300   -0.2920
  band No.  band energies     occupation
    273       1.7836      1.00000
    274       1.8515      1.00000
    275       1.9300      1.00000
    276       1.9699      1.00000
    277       2.0178      1.00000
    278       2.0635      1.00000
    279       2.3855      0.00000
    280       2.4342      0.00000
    281       3.6214      0.00000
    282       3.6558      0.00000
    283       3.7775      0.00000
    284       3.9009      0.00000
```

The mean potential at the atoms differs from the perfect cell's so that +0.109 eV is added to each, and the perfect cell's highest filled level, 2.165 eV, is taken away. The shares are from VASP's projections on the atoms.

| Spin | Band | Level (eV) | Filling | Atoms spanned | Largest shares |
|---|---|---|---|---|---|
| up | 280 | 0.07 | 1.00 | 7.3 | As34 34%, Cr29 7%, As33 7% |
| up | 281 | 1.51 | 0.00 | 3 | Cr30 55%, Cr29 12%, As33 5% |
| down | 278 | 0.01 | 1.00 | 19 | Cr28 14%, Cr23 9%, As34 8% |
| down | 279 | 0.33 | 0.00 | 13.5 | As39 14%, As36 14%, As32 11% |
| down | 280 | 0.38 | 0.00 | 12.1 | As32 18%, Cr17 17%, As36 7% |

The orbital that holds the hole, or part of it, spans 13.5 atoms and lies near the valence band's edge, so the hole has gone to the band. From this start the defect doesn't localise that carrier, so this isn't counted as a charge state of its own. The carrier is taken as free, which leaves out any weaker binding.

##### Charge 0

VASP printed this energy after each step of the relaxation, in eV, and then these last iterations.

```
   1 F= -.97553041E+03 E0= -.97553008E+03  d E =-.673492E-03  mag=     0.9967
   1 F= -.97593062E+03 E0= -.97592547E+03  d E =-.975931E+03  mag=    -0.3423
   2 F= -.97598087E+03 E0= -.97597661E+03  d E =-.975981E+03  mag=    -0.5446
   3 F= -.97599579E+03 E0= -.97599279E+03  d E =-.975996E+03  mag=    -0.7577
   4 F= -.97600989E+03 E0= -.97600985E+03  d E =-.976010E+03  mag=    -0.9992
   5 F= -.97601372E+03 E0= -.97601372E+03  d E =-.976014E+03  mag=    -1.0041
   6 F= -.97601903E+03 E0= -.97601903E+03  d E =-.976019E+03  mag=    -0.9953
   7 F= -.97602034E+03 E0= -.97602034E+03  d E =-.976020E+03  mag=    -1.0060
   8 F= -.97601932E+03 E0= -.97601932E+03  d E =-.976019E+03  mag=    -0.9991
   9 F= -.97602186E+03 E0= -.97602186E+03  d E =-.976022E+03  mag=    -0.9997
   1 F= -.97602186E+03 E0= -.97602186E+03  d E =-.525178E-10  mag=    -1.0000

       N       E                     dE             d eps       ncg     rms          rms(c)
...
DAV:   4    -0.976019335147E+03    0.21256E-01   -0.16218E-01  1680   0.176E+00    0.511E-01
DAV:   5    -0.976022968951E+03   -0.36338E-02   -0.52298E-02  1912   0.575E-01    0.344E-01
DAV:   6    -0.976022476797E+03    0.49215E-03   -0.65735E-03  1904   0.321E-01    0.218E-01
DAV:   7    -0.976022176026E+03    0.30077E-03   -0.40087E-03  1888   0.180E-01    0.135E-01
DAV:   8    -0.976021952960E+03    0.22307E-03   -0.78246E-04   872   0.110E-01    0.779E-02
DAV:   9    -0.976021857414E+03    0.95546E-04   -0.38507E-04   688   0.100E-01
   1 F= -.97602186E+03 E0= -.97602186E+03  d E =-.525178E-10  mag=    -1.0000

  free  energy   TOTEN  =      -976.02185741 eV
  energy  without entropy=     -976.02185741  energy(sigma->0) =     -976.02185741
```

It has 1 hole more than the nominal charges would give. It started from PET-MAD's structure, with the bonds round one or two ions bent to hold the extra charge, slightly shaken. In 11 steps F fell by 0.49 eV, E0 ended at −976.0219 eV, and the largest force ended at 0.035 eV/Å. The cell's moment is −1.00 μB, against 0.00 without the defect. The relaxation and the second sampling of k took 39 min of wall time on 16 CPU cores.

Its atoms are Li 1 to 15, Cr 16 to 31, As 32 to 39 and Br 40 to 79. These are the relaxed atoms nearest to the defect, and any others that moved far, with the moments that VASP found in their spheres.

| Atom | From the defect (Å) | Offset x, y, z (Å) | Moved (Å) | Moment (μB) |
|---|---|---|---|---|
| Br55 | 2.47 | 2.11 0.23 −1.26 | 0.14 | −0.04 |
| Br40 | 2.58 | −1.99 0.28 1.62 | 0.06 | 0.05 |
| Br44 | 2.69 | −0.79 −2.08 −1.51 | 0.08 | −0.01 |
| Br48 | 2.79 | −1.00 2.19 −1.41 | 0.09 | 0.04 |
| Br61 | 2.95 | 1.13 −2.24 1.55 | 0.02 | −0.08 |
| As33 | 2.96 | 1.08 2.28 1.54 | 0.09 | −0.01 |
| Cr18 | 3.65 | −3.04 2.01 0.14 | 0.04 | −3.16 |
| Cr30 | 3.77 | 3.17 2.03 0.17 | 0.10 | 3.04 |
| Li2 | 3.80 | 1.20 1.85 −3.09 | 0.11 | 0.00 |
| Cr28 | 3.82 | −0.93 2.02 3.11 | 0.05 | −3.15 |
| Cr27 | 3.98 | −0.01 −3.97 0.11 | 0.03 | 3.17 |
| Cr23 | 4.02 | 0.01 4.02 0.03 | 0.09 | −3.13 |
| Li12 | 4.13 | 3.04 −1.91 −2.04 | 0.11 | 0.00 |
| Li1 | 4.28 | −3.16 −1.96 −2.11 | 0.09 | 0.00 |

VASP's levels round the last filled one were these, in eV.

```
 spin component 1
 k-point     1 :       0.2300   -0.2300   -0.2920
  band No.  band energies     occupation
    274       1.8765      1.00000
    275       1.9658      1.00000
    276       1.9862      1.00000
    277       2.0351      1.00000
    278       2.0843      1.00000
    279       2.1324      1.00000
    280       2.3413      0.00000
    281       3.5306      0.00000
    282       3.7467      0.00000
    283       3.7922      0.00000
    284       3.8566      0.00000
    285       3.9065      0.00000
 spin component 2
 k-point     1 :       0.2300   -0.2300   -0.2920
  band No.  band energies     occupation
    275       1.8764      1.00000
    276       1.9183      1.00000
    277       1.9420      1.00000
    278       1.9901      1.00000
    279       2.0887      1.00000
    280       2.1660      1.00000
    281       3.5074      0.00000
    282       3.7369      0.00000
    283       3.7593      0.00000
    284       3.8619      0.00000
    285       3.9042      0.00000
    286       3.9311      0.00000
```

The mean potential at the atoms differs from the perfect cell's so that +0.080 eV is added to each, and the perfect cell's highest filled level, 2.165 eV, is taken away. The shares are from VASP's projections on the atoms.

| Spin | Band | Level (eV) | Filling | Atoms spanned | Largest shares |
|---|---|---|---|---|---|
| up | 279 | 0.05 | 1.00 | 15.8 | As38 15%, As37 10%, Cr16 10% |
| up | 280 | 0.26 | 0.00 | 6.6 | As33 29%, Cr30 22%, As32 9% |
| up | 281 | 1.45 | 0.00 | 3.6 | Cr30 48%, Cr29 20%, As33 5% |
| down | 280 | 0.08 | 1.00 | 9.2 | As39 22%, As36 20%, Cr25 6% |
| down | 281 | 1.42 | 0.00 | 2.2 | Cr17 66%, Br71 6%, Br76 6% |

E_defect − E_perfect = −976.0219 − (−981.3977) = 5.376 eV.

With the second sampling of k the same atoms gave this.

```
   1 F= -.97598403E+03 E0= -.97598403E+03  d E =-.650265E-09  mag=    -1.0000
```

There the difference is −975.9840 − (−981.3577) = 5.374 eV. The error bar is √(0.002² + 0.001²), which is rounded to 0.01 eV.

Against the pure elements, with E_F = 0, E_f = 5.376 + (−2.320) = 3.06 ± 0.01 eV. It becomes 3.06 + (−2.01) = 1.04 eV when fixed by the rival phases.

##### Charge −1

VASP printed this energy after each step of the relaxation, in eV, and then these last iterations.

```
   1 F= -.97371422E+03 E0= -.97371422E+03  d E =-.724871E-30  mag=     0.0000
   1 F= -.97378879E+03 E0= -.97378879E+03  d E =-.973789E+03  mag=     0.0000
   2 F= -.97380165E+03 E0= -.97380165E+03  d E =-.973802E+03  mag=     0.0000
   3 F= -.97380707E+03 E0= -.97380707E+03  d E =-.973807E+03  mag=     0.0000
   4 F= -.97380980E+03 E0= -.97380980E+03  d E =-.973810E+03  mag=     0.0000
   5 F= -.97381078E+03 E0= -.97381078E+03  d E =-.973811E+03  mag=     0.0000
   1 F= -.97381071E+03 E0= -.97381071E+03  d E =-.109383E-15  mag=    -0.0000

       N       E                     dE             d eps       ncg     rms          rms(c)
...
DAV:   5    -0.973816509732E+03   -0.10302E-01   -0.19731E-01  1960   0.120E+00    0.665E-01
DAV:   6    -0.973815517228E+03    0.99250E-03   -0.22897E-02  2112   0.520E-01    0.456E-01
DAV:   7    -0.973813003218E+03    0.25140E-02   -0.11632E-02  2024   0.327E-01    0.281E-01
DAV:   8    -0.973810984303E+03    0.20189E-02   -0.67259E-03  1736   0.229E-01    0.133E-01
DAV:   9    -0.973810773294E+03    0.21101E-03   -0.36127E-03  1616   0.143E-01    0.116E-01
DAV:  10    -0.973810706368E+03    0.66926E-04   -0.37984E-04   760   0.747E-02
   1 F= -.97381071E+03 E0= -.97381071E+03  d E =-.109383E-15  mag=    -0.0000

  free  energy   TOTEN  =      -973.81070637 eV
  energy  without entropy=     -973.81070637  energy(sigma->0) =     -973.81070637
```

At this charge every ion could keep its nominal one. It started from the perfect crystal's positions, slightly shaken. In 7 steps F fell by 0.10 eV, E0 ended at −973.8107 eV, and the largest force ended at 0.050 eV/Å. The cell's moment is 0.00 μB, against 0.00 without the defect. The relaxation and the second sampling of k took 24 min of wall time on 16 CPU cores.

Its atoms are Li 1 to 15, Cr 16 to 31, As 32 to 39 and Br 40 to 79. These are the relaxed atoms nearest to the defect, and any others that moved far, with the moments that VASP found in their spheres.

| Atom | From the defect (Å) | Offset x, y, z (Å) | Moved (Å) | Moment (μB) |
|---|---|---|---|---|
| Br55 | 2.50 | 2.11 0.18 −1.33 | 0.07 | 0.01 |
| Br40 | 2.61 | −2.02 0.28 1.63 | 0.03 | 0.07 |
| Br44 | 2.69 | −0.84 −2.08 −1.49 | 0.05 | −0.01 |
| Br48 | 2.79 | −1.01 2.20 −1.40 | 0.08 | 0.05 |
| Br61 | 2.94 | 1.13 −2.24 1.53 | 0.02 | −0.07 |
| As33 | 3.01 | 1.11 2.30 1.59 | 0.03 | 0.30 |
| Cr18 | 3.65 | −3.04 2.02 0.15 | 0.04 | −3.17 |
| Li2 | 3.75 | 1.19 1.83 −3.04 | 0.15 | 0.00 |
| Cr28 | 3.80 | −0.88 2.03 3.09 | 0.02 | −3.17 |
| Cr30 | 3.81 | 3.24 2.01 0.15 | 0.04 | 3.16 |
| Cr27 | 3.99 | −0.01 −3.98 0.10 | 0.02 | 3.16 |
| Cr23 | 4.01 | 0.03 4.01 0.07 | 0.03 | −3.19 |
| Li12 | 4.15 | 3.04 −1.90 −2.09 | 0.09 | 0.00 |
| Li1 | 4.30 | −3.19 −1.97 −2.10 | 0.08 | 0.00 |

VASP's levels round the last filled one were these, in eV.

```
 spin component 1
 k-point     1 :       0.2300   -0.2300   -0.2920
  band No.  band energies     occupation
    275       1.9449      1.00000
    276       1.9824      1.00000
    277       2.0056      1.00000
    278       2.0756      1.00000
    279       2.1359      1.00000
    280       2.1706      1.00000
    281       3.7071      0.00000
    282       3.7141      0.00000
    283       3.8537      0.00000
    284       3.8894      0.00000
    285       3.9171      0.00000
    286       3.9602      0.00000
 spin component 2
 k-point     1 :       0.2300   -0.2300   -0.2920
  band No.  band energies     occupation
    275       1.9128      1.00000
    276       1.9743      1.00000
    277       2.0121      1.00000
    278       2.0471      1.00000
    279       2.1001      1.00000
    280       2.1447      1.00000
    281       3.6564      0.00000
    282       3.8068      0.00000
    283       3.8279      0.00000
    284       3.8692      0.00000
    285       3.9481      0.00000
    286       4.0169      0.00000
```

The mean potential at the atoms differs from the perfect cell's so that +0.050 eV is added to each, and the perfect cell's highest filled level, 2.165 eV, is taken away. The shares are from VASP's projections on the atoms.

| Spin | Band | Level (eV) | Filling | Atoms spanned | Largest shares |
|---|---|---|---|---|---|
| up | 280 | 0.06 | 1.00 | 9.9 | As33 23%, Cr30 17%, Br55 6% |
| up | 281 | 1.59 | 0.00 | 3.3 | Cr29 52%, Cr30 15%, Br66 4% |
| down | 280 | 0.03 | 1.00 | 12.8 | As32 18%, Cr17 16%, As33 7% |
| down | 281 | 1.54 | 0.00 | 3.3 | Cr25 50%, Cr26 22%, Br56 4% |

VASP's potentials at the atoms were these, in eV.

```
       1 -28.8957       2 -29.1890       3 -28.7602       4 -29.0217       5 -29.4877
       6 -29.3591       7 -28.9738       8 -29.0324       9 -29.5615      10 -29.3853
      11 -29.0059      12 -28.9313      13 -29.4968      14 -29.3512      15 -28.9937
      16-158.5670      17-158.5755      18-158.5002      19-158.5063      20-158.5895
      21-158.7698      22-158.6393      23-158.4196      24-158.5171      25-158.8728
      26-158.6338      27-158.5652      28-158.4296      29-158.7920      30-158.5785
      31-158.6174      32 -55.1356      33 -55.1413      34 -55.1577      35 -55.2140
      36 -55.2696      37 -55.2837      38 -55.2739      39 -55.2047      40 -67.6179
      41 -67.9769      42 -67.1691      43 -67.2571      44 -67.2633      45 -67.6520
      46 -68.1813      47 -67.8011      48 -67.7504      49 -68.2100      50 -68.1416
      51 -67.9960      52 -67.2105      53 -67.2647      54 -67.7066      55 -67.1582
      56 -68.2872      57 -67.8306      58 -68.1368      59 -68.2272      60 -68.1385
      61 -67.6839      62 -67.2889      63 -67.3068      64 -67.7597      65 -67.7190
      66 -68.2282      67 -67.7739      68 -68.2135      69 -68.3145      70 -68.0763
      71 -67.8949      72 -67.2911      73 -67.2944      74 -67.7606      75 -67.7305
      76 -68.2141      77 -67.8222      78 -68.1438      79 -68.2551
```

The point-charge model gives +0.188 eV for the images. Beyond 5.63 Å the 54 far atoms' potentials differ from the model's by +0.041 V, with a scatter of 0.050 V. So E_corr = 0.188 − (−1)(0.041) = +0.229 eV.

E_defect − E_perfect = −973.8107 − (−981.3977) = 7.587 eV.

With the second sampling of k the same atoms gave this.

```
   1 F= -.97377151E+03 E0= -.97377151E+03  d E =-.614017E-32  mag=     0.0000
```

There the difference is −973.7715 − (−981.3577) = 7.586 eV. The error bar is √(0.001² + 0.050² + 0.001²), which is rounded to 0.05 eV.

Against the pure elements, with E_F = 0, E_f = 7.587 + (0.229) + (−2.320) + (−1)(2.191) = 3.30 ± 0.05 eV. It becomes 3.30 + (−2.01) = 1.29 eV when fixed by the rival phases.

##### Its transition levels

Its lowest states cross where E_F = (3.30 − (3.06))/1 = 0.25 eV, from 0 to −1.

#### The Li interstitial, from void 5

##### Charge +1

VASP printed this energy after each step of the relaxation, in eV, and then these last iterations.

```
   1 F= -.98876881E+03 E0= -.98876881E+03  d E =-.134758E-43  mag=     0.0000
   1 F= -.98891037E+03 E0= -.98891037E+03  d E =-.988910E+03  mag=     0.0000
   2 F= -.98895061E+03 E0= -.98895061E+03  d E =-.988951E+03  mag=    -0.0000
   3 F= -.98896808E+03 E0= -.98896808E+03  d E =-.988968E+03  mag=    -0.0000
   4 F= -.98898316E+03 E0= -.98898316E+03  d E =-.988983E+03  mag=    -0.0000
   5 F= -.98898669E+03 E0= -.98898669E+03  d E =-.988987E+03  mag=    -0.0000
   6 F= -.98898902E+03 E0= -.98898902E+03  d E =-.988989E+03  mag=    -0.0000
   7 F= -.98898989E+03 E0= -.98898989E+03  d E =-.988990E+03  mag=    -0.0000
   8 F= -.98898957E+03 E0= -.98898957E+03  d E =-.988990E+03  mag=    -0.0000
   9 F= -.98899040E+03 E0= -.98899040E+03  d E =-.988990E+03  mag=    -0.0000
  10 F= -.98898950E+03 E0= -.98898950E+03  d E =-.988990E+03  mag=    -0.0000
  11 F= -.98899035E+03 E0= -.98899035E+03  d E =-.988990E+03  mag=    -0.0000
   1 F= -.98899066E+03 E0= -.98899066E+03  d E =-.141615E-15  mag=    -0.0000

       N       E                     dE             d eps       ncg     rms          rms(c)
DAV:   1    -0.989059371991E+03   -0.98906E+03   -0.25067E+00  1336   0.670E+00    0.207E+00
DAV:   2    -0.989046746834E+03    0.12625E-01   -0.30158E-01  1520   0.261E+00    0.145E+00
DAV:   3    -0.988997645429E+03    0.49101E-01   -0.60514E-02  1824   0.172E+00    0.646E-01
DAV:   4    -0.988988778965E+03    0.88665E-02   -0.51885E-02  1536   0.108E+00    0.240E-01
DAV:   5    -0.988990592647E+03   -0.18137E-02   -0.18368E-02  1928   0.366E-01    0.202E-01
DAV:   6    -0.988990660047E+03   -0.67400E-04   -0.11181E-03  1048   0.138E-01
   1 F= -.98899066E+03 E0= -.98899066E+03  d E =-.141615E-15  mag=    -0.0000

  free  energy   TOTEN  =      -988.99066005 eV
  energy  without entropy=     -988.99066005  energy(sigma->0) =     -988.99066005
```

At this charge every ion could keep its nominal one. It started from PET-MAD's structure, slightly shaken. In 13 steps F fell by 0.22 eV, E0 ended at −988.9907 eV, and the largest force ended at 0.047 eV/Å. The cell's moment is 0.00 μB, against 0.00 without the defect. The relaxation and the second sampling of k took 47 min of wall time on 16 CPU cores.

Its atoms are Li 1 to 17, Cr 18 to 33, As 34 to 41 and Br 42 to 81. These are the relaxed atoms nearest to the defect, and any others that moved far, with the moments that VASP found in their spheres.

| Atom | From the defect (Å) | Offset x, y, z (Å) | Moved (Å) | Moment (μB) |
|---|---|---|---|---|
| Li17 (the defect's) | 0.00 | 0.00 0.00 0.00 |  | 0.00 |
| Br64 | 2.55 | −2.21 −0.09 1.27 | 0.06 | 0.00 |
| Br55 | 2.62 | 0.85 2.06 1.38 | 0.05 | 0.00 |
| Br59 | 2.64 | 0.99 −2.06 1.33 | 0.05 | −0.05 |
| Br63 | 2.66 | 2.02 −0.19 −1.72 | 0.03 | −0.06 |
| As38 | 2.97 | −1.12 −2.20 −1.65 | 0.02 | −0.26 |
| Br42 | 3.00 | −1.13 2.24 −1.64 | 0.03 | 0.06 |
| Li7 | 3.68 | −1.23 −1.81 2.95 | 0.18 | 0.00 |
| Cr23 | 3.68 | 3.10 −1.97 −0.21 | 0.04 | 3.13 |
| Cr27 | 3.84 | −3.30 −1.96 −0.24 | 0.03 | −3.14 |
| Cr29 | 3.85 | 0.88 −2.01 −3.17 | 0.01 | 3.19 |
| Cr18 | 3.94 | −0.05 −3.94 −0.14 | 0.01 | 3.16 |
| Li2 | 4.05 | 0.88 2.08 −3.37 | 0.13 | 0.00 |
| Cr30 | 4.08 | 0.01 4.07 −0.17 | 0.03 | −3.19 |

VASP's levels round the last filled one were these, in eV.

```
 spin component 1
 k-point     1 :       0.2300   -0.2300   -0.2920
  band No.  band energies     occupation
    275       2.0335      1.00000
    276       2.0849      1.00000
    277       2.1275      1.00000
    278       2.1536      1.00000
    279       2.1962      1.00000
    280       2.2312      1.00000
    281       3.7136      0.00000
    282       3.8797      0.00000
    283       3.8922      0.00000
    284       3.9376      0.00000
    285       3.9949      0.00000
    286       4.0592      0.00000
 spin component 2
 k-point     1 :       0.2300   -0.2300   -0.2920
  band No.  band energies     occupation
    275       1.9958      1.00000
    276       2.0549      1.00000
    277       2.0891      1.00000
    278       2.1289      1.00000
    279       2.2128      1.00000
    280       2.2515      1.00000
    281       3.8254      0.00000
    282       3.8311      0.00000
    283       3.9637      0.00000
    284       3.9718      0.00000
    285       4.0386      0.00000
    286       4.0678      0.00000
```

The mean potential at the atoms differs from the perfect cell's so that −0.049 eV is added to each, and the perfect cell's highest filled level, 2.165 eV, is taken away. The shares are from VASP's projections on the atoms.

| Spin | Band | Level (eV) | Filling | Atoms spanned | Largest shares |
|---|---|---|---|---|---|
| up | 280 | 0.02 | 1.00 | 22.7 | As36 9%, Cr26 9%, As40 7% |
| up | 281 | 1.50 | 0.00 | 3.3 | Cr23 50%, Cr24 20%, Br48 4% |
| down | 280 | 0.04 | 1.00 | 10.2 | As34 23%, As37 17%, Cr19 7% |
| down | 281 | 1.61 | 0.00 | 5.7 | Cr20 33%, Cr27 22%, Cr19 11% |

VASP's potentials at the atoms were these, in eV.

```
       1 -28.7852       2 -29.2755       3 -29.1208       4 -28.7345       5 -28.9935
       6 -29.2614       7 -29.3130       8 -28.8753       9 -28.7642      10 -29.2586
      11 -29.0944      12 -28.8245      13 -28.7672      14 -29.2671      15 -29.0871
      16 -28.7137      17 -29.3127      18-158.5354      19-158.6412      20-158.5023
      21-158.3755      22-158.4529      23-158.7461      24-158.7000      25-158.4152
      26-158.3601      27-158.7055      28-158.4873      29-158.5092      30-158.3861
      31-158.6599      32-158.4075      33-158.4471      34 -55.0264      35 -55.0300
      36 -55.1304      37 -55.0378      38 -55.1397      39 -55.1688      40 -55.1020
      41 -55.1369      42 -68.1458      43 -67.7292      44 -67.0157      45 -67.1183
      46 -67.5527      47 -67.5219      48 -68.1090      49 -67.6746      50 -68.0108
      51 -68.0580      52 -67.9696      53 -67.7794      54 -67.1107      55 -67.5726
      56 -67.5658      57 -67.4818      58 -68.1219      59 -68.0516      60 -67.9986
      61 -68.1524      62 -67.8942      63 -68.1878      64 -67.5950      65 -67.0623
      66 -67.5400      67 -67.4625      68 -68.0837      69 -67.6407      70 -67.9605
      71 -68.1089      72 -67.8721      73 -67.7296      74 -67.0120      75 -67.0638
      76 -67.5079      77 -67.5562      78 -68.0247      79 -67.5915      80 -67.9954
      81 -68.1104
```

The point-charge model gives +0.188 eV for the images. Beyond 5.63 Å the 54 far atoms' potentials differ from the model's by −0.036 V, with a scatter of 0.044 V. So E_corr = 0.188 − (+1)(−0.036) = +0.224 eV.

E_defect − E_perfect = −988.9907 − (−981.3977) = −7.593 eV.

With the second sampling of k the same atoms gave this.

```
   1 F= -.98895227E+03 E0= -.98895227E+03  d E =-.604852E-47  mag=     0.0000
```

There the difference is −988.9523 − (−981.3577) = −7.595 eV. The error bar is √(0.002² + 0.044² + 0.001²), which is rounded to 0.05 eV.

Against the pure elements, with E_F = 0, E_f = −7.593 + (0.224) − (−2.320) + (+1)(2.191) = −2.86 ± 0.05 eV. It becomes −2.86 − (−2.01) = −0.84 eV when fixed by the rival phases.

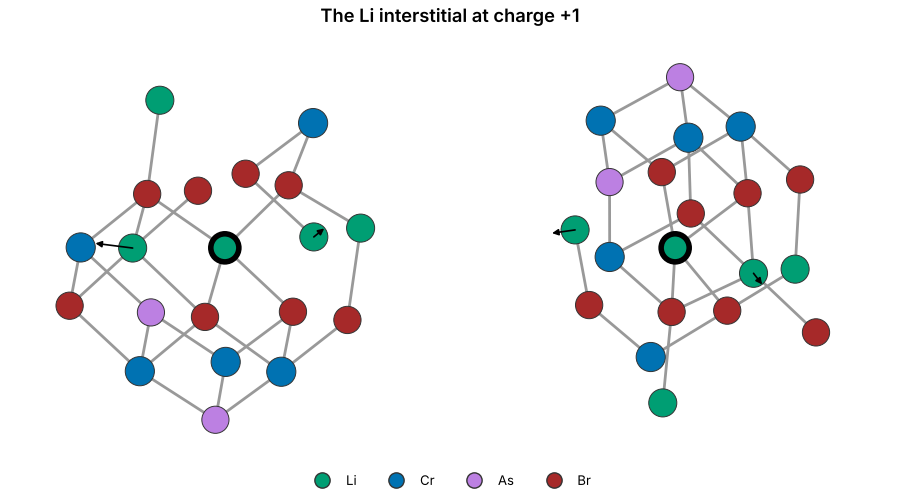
The relaxed atoms within 4.6 Å of the Li interstitial at charge +1, in two views. The defect's own atom has a thick black ring. An arrow starts at an atom's new place and shows the move that brought it there, 6 times enlarged, where that is over 0.1 Å.

##### Charge 0

VASP printed this energy after each step of the relaxation, in eV, and then these last iterations.

```
   1 F= -.98512069E+03 E0= -.98511565E+03  d E =-.100772E-01  mag=     0.4081
   1 F= -.98537907E+03 E0= -.98537772E+03  d E =-.985379E+03  mag=     0.9132
   2 F= -.98550607E+03 E0= -.98550607E+03  d E =-.985506E+03  mag=     1.0065
   3 F= -.98556598E+03 E0= -.98556598E+03  d E =-.985566E+03  mag=     1.0041
   4 F= -.98560385E+03 E0= -.98560385E+03  d E =-.985604E+03  mag=     0.9991
   5 F= -.98561542E+03 E0= -.98561542E+03  d E =-.985615E+03  mag=     1.0048
   6 F= -.98562138E+03 E0= -.98562138E+03  d E =-.985621E+03  mag=     1.0007
   7 F= -.98562389E+03 E0= -.98562389E+03  d E =-.985624E+03  mag=     1.0005
   1 F= -.98562460E+03 E0= -.98562460E+03  d E =-.478919E-44  mag=     1.0000
   1 F= -.98561411E+03 E0= -.98561411E+03  d E =-.642446E-50  mag=     1.0000
   1 F= -.98562459E+03 E0= -.98562459E+03  d E =-.584813E-47  mag=     1.0000

       N       E                     dE             d eps       ncg     rms          rms(c)
...
DAV:   8    -0.985629417186E+03    0.39759E-01   -0.68916E-02  1528   0.832E-01    0.552E-01
DAV:   9    -0.985624074948E+03    0.53422E-02   -0.59304E-02  1760   0.502E-01    0.441E-01
DAV:  10    -0.985625007689E+03   -0.93274E-03   -0.14271E-02  1608   0.286E-01    0.318E-01
DAV:  11    -0.985624110926E+03    0.89676E-03   -0.53652E-03  1672   0.223E-01    0.233E-01
DAV:  12    -0.985624446216E+03   -0.33529E-03   -0.40486E-03  1744   0.168E-01    0.129E-01
DAV:  13    -0.985624588308E+03   -0.14209E-03   -0.68679E-04   936   0.849E-02
   1 F= -.98562459E+03 E0= -.98562459E+03  d E =-.584813E-47  mag=     1.0000

  free  energy   TOTEN  =      -985.62458831 eV
  energy  without entropy=     -985.62458831  energy(sigma->0) =     -985.62458831
```

It has 1 electron more than the nominal charges would give. It started from PET-MAD's structure, with the bonds round one or two ions bent to hold the extra charge, slightly shaken. In 11 steps F fell by 0.50 eV, E0 ended at −985.6246 eV, and the largest force ended at 0.024 eV/Å. The cell's moment is 1.00 μB, against 0.00 without the defect. The relaxation and the second sampling of k took 46 min of wall time on 16 CPU cores.

Its atoms are Li 1 to 17, Cr 18 to 33, As 34 to 41 and Br 42 to 81. These are the relaxed atoms nearest to the defect, and any others that moved far, with the moments that VASP found in their spheres.

| Atom | From the defect (Å) | Offset x, y, z (Å) | Moved (Å) | Moment (μB) |
|---|---|---|---|---|
| Li17 (the defect's) | 0.00 | 0.00 0.00 0.00 |  | 0.00 |
| Br64 | 2.56 | −2.24 −0.03 1.24 | 0.06 | 0.00 |
| Br63 | 2.56 | 1.80 0.06 −1.82 | 0.29 | −0.02 |
| Br59 | 2.61 | 0.93 −2.04 1.35 | 0.08 | −0.04 |
| Br55 | 2.65 | 0.81 2.12 1.37 | 0.04 | 0.00 |
| As38 | 2.97 | −1.17 −2.15 −1.68 | 0.02 | −0.25 |
| Br42 | 3.09 | −1.21 2.33 −1.64 | 0.04 | 0.06 |
| Li7 | 3.59 | −1.21 −1.76 2.88 | 0.13 | 0.00 |
| Cr23 | 3.62 | 3.07 −1.91 −0.23 | 0.04 | 3.56 |
| Cr29 | 3.81 | 0.82 −1.90 −3.20 | 0.06 | 3.21 |
| Cr27 | 3.85 | −3.34 −1.91 −0.28 | 0.04 | −3.15 |
| Cr18 | 3.89 | −0.09 −3.89 −0.17 | 0.02 | 3.17 |
| Li2 | 3.99 | 0.86 1.99 −3.34 | 0.08 | 0.00 |
| Cr30 | 4.13 | −0.03 4.13 −0.19 | 0.03 | −3.19 |

VASP's levels round the last filled one were these, in eV.

```
 spin component 1
 k-point     1 :       0.2300   -0.2300   -0.2920
  band No.  band energies     occupation
    276       2.0872      1.00000
    277       2.1223      1.00000
    278       2.1965      1.00000
    279       2.3767      1.00000
    280       2.4704      1.00000
    281       3.0656      1.00000
    282       3.7971      0.00000
    283       3.8996      0.00000
    284       3.9462      0.00000
    285       4.0123      0.00000
    286       4.0605      0.00000
    287       4.1264      0.00000
 spin component 2
 k-point     1 :       0.2300   -0.2300   -0.2920
  band No.  band energies     occupation
    275       2.0032      1.00000
    276       2.1099      1.00000
    277       2.1354      1.00000
    278       2.1667      1.00000
    279       2.2669      1.00000
    280       2.2909      1.00000
    281       3.7869      0.00000
    282       3.8627      0.00000
    283       3.9273      0.00000
    284       3.9975      0.00000
    285       4.0342      0.00000
    286       4.0851      0.00000
```

The mean potential at the atoms differs from the perfect cell's so that −0.090 eV is added to each, and the perfect cell's highest filled level, 2.165 eV, is taken away. The shares are from VASP's projections on the atoms.

| Spin | Band | Level (eV) | Filling | Atoms spanned | Largest shares |
|---|---|---|---|---|---|
| up | 279 | 0.12 | 1.00 | 5.5 | Cr23 33%, As40 24%, As41 10% |
| up | 280 | 0.21 | 1.00 | 5.4 | Cr23 35%, As40 21%, As39 8% |
| up | 281 | 0.81 | 1.00 | 2 | Cr23 69%, Br48 8%, Br63 6% |
| up | 282 | 1.54 | 0.00 | 3.1 | Cr31 52%, Cr32 20%, Br68 4% |
| down | 280 | 0.04 | 1.00 | 13.8 | As41 18%, Cr28 13%, Cr22 7% |
| down | 281 | 1.53 | 0.00 | 3.6 | Cr20 45%, Cr19 26%, Br61 4% |

E_defect − E_perfect = −985.6246 − (−981.3977) = −4.227 eV.

With the second sampling of k the same atoms gave this.

```
   1 F= -.98559331E+03 E0= -.98559331E+03  d E =-.244904E-34  mag=     1.0000
```

There the difference is −985.5933 − (−981.3577) = −4.236 eV. The error bar is √(0.009² + 0.002²), which is rounded to 0.01 eV.

Against the pure elements, with E_F = 0, E_f = −4.227 − (−2.320) = −1.91 ± 0.01 eV. It becomes −1.91 − (−2.01) = 0.11 eV when fixed by the rival phases.

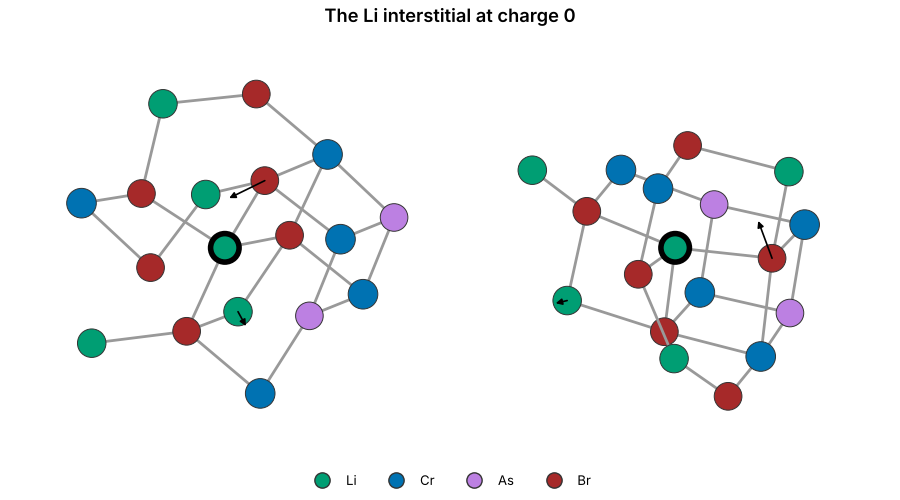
The relaxed atoms within 4.5 Å of the Li interstitial at charge 0, in two views. The defect's own atom has a thick black ring. An arrow starts at an atom's new place and shows the move that brought it there, 4 times enlarged, where that is over 0.1 Å.

##### Charge −1

VASP printed this energy after each step of the relaxation, in eV, and then these last iterations.

```
   1 F= -.98152048E+03 E0= -.98152033E+03  d E =-.297060E-03  mag=    -0.0020
   1 F= -.98200334E+03 E0= -.98200334E+03  d E =-.982003E+03  mag=    -0.0016
   2 F= -.98209322E+03 E0= -.98209322E+03  d E =-.982093E+03  mag=    -0.0003
   3 F= -.98213070E+03 E0= -.98213070E+03  d E =-.982131E+03  mag=     0.0002
   4 F= -.98215672E+03 E0= -.98215672E+03  d E =-.982157E+03  mag=     0.0003
   5 F= -.98216559E+03 E0= -.98216559E+03  d E =-.982166E+03  mag=    -0.0001
   6 F= -.98216935E+03 E0= -.98216935E+03  d E =-.982169E+03  mag=     0.0000
   1 F= -.98217077E+03 E0= -.98217077E+03  d E =-.171497E-38  mag=    -0.0000

       N       E                     dE             d eps       ncg     rms          rms(c)
...
DAV:   4    -0.982164826541E+03    0.43088E-01   -0.22754E-01  1664   0.225E+00    0.516E-01
DAV:   5    -0.982171663404E+03   -0.68369E-02   -0.76618E-02  1904   0.748E-01    0.478E-01
DAV:   6    -0.982171636646E+03    0.26757E-04   -0.65448E-03  1928   0.310E-01    0.317E-01
DAV:   7    -0.982171137242E+03    0.49940E-03   -0.29264E-03  1656   0.208E-01    0.198E-01
DAV:   8    -0.982170829174E+03    0.30807E-03   -0.15354E-03  1256   0.111E-01    0.802E-02
DAV:   9    -0.982170772444E+03    0.56730E-04   -0.43482E-04   712   0.853E-02
   1 F= -.98217077E+03 E0= -.98217077E+03  d E =-.171497E-38  mag=    -0.0000

  free  energy   TOTEN  =      -982.17077244 eV
  energy  without entropy=     -982.17077244  energy(sigma->0) =     -982.17077244
```

It has 2 electrons more than the nominal charges would give. It started from PET-MAD's structure, with the bonds round one or two ions bent to hold the extra charge, slightly shaken. In 8 steps F fell by 0.65 eV, E0 ended at −982.1708 eV, and the largest force ended at 0.023 eV/Å. The cell's moment is 0.00 μB, against 0.00 without the defect. The relaxation and the second sampling of k took 34 min of wall time on 16 CPU cores.

Its atoms are Li 1 to 17, Cr 18 to 33, As 34 to 41 and Br 42 to 81. These are the relaxed atoms nearest to the defect, and any others that moved far, with the moments that VASP found in their spheres.

| Atom | From the defect (Å) | Offset x, y, z (Å) | Moved (Å) | Moment (μB) |
|---|---|---|---|---|
| Li17 (the defect's) | 0.00 | 0.00 0.00 0.00 |  | 0.00 |
| Br63 | 2.61 | 1.91 −0.14 −1.77 | 0.22 | −0.02 |
| Br64 | 2.62 | −2.25 −0.18 1.32 | 0.08 | 0.00 |
| Br55 | 2.64 | 0.93 1.97 1.49 | 0.13 | 0.00 |
| Br42 | 2.66 | −1.03 1.98 −1.45 | 0.24 | 0.02 |
| Br59 | 2.73 | 0.94 −2.14 1.40 | 0.08 | −0.04 |
| As38 | 3.02 | −1.14 −2.30 −1.59 | 0.02 | −0.26 |
| Li7 | 3.69 | −1.16 −1.82 2.99 | 0.08 | 0.00 |
| Cr23 | 3.72 | 3.10 −2.05 −0.15 | 0.04 | 3.56 |
| Cr29 | 3.83 | 0.86 −2.07 −3.10 | 0.03 | 3.21 |
| Li2 | 3.84 | 0.88 1.90 −3.22 | 0.03 | 0.00 |
| Cr27 | 3.90 | −3.31 −2.06 −0.19 | 0.05 | −3.14 |
| Cr30 | 3.93 | 0.01 3.93 −0.11 | 0.04 | −3.21 |
| Cr18 | 4.02 | −0.06 −4.02 −0.06 | 0.03 | 3.17 |
| Cr20 | 5.45 | −2.21 3.92 −3.06 | 0.05 | −3.59 |

VASP's levels round the last filled one were these, in eV.

```
 spin component 1
 k-point     1 :       0.2300   -0.2300   -0.2920
  band No.  band energies     occupation
    276       2.1256      1.00000
    277       2.2374      1.00000
    278       2.2975      1.00000
    279       2.3800      1.00000
    280       2.5021      1.00000
    281       3.0568      1.00000
    282       3.8210      0.00000
    283       3.8864      0.00000
    284       3.9724      0.00000
    285       4.0221      0.00000
    286       4.0704      0.00000
    287       4.1527      0.00000
 spin component 2
 k-point     1 :       0.2300   -0.2300   -0.2920
  band No.  band energies     occupation
    276       2.1790      1.00000
    277       2.1919      1.00000
    278       2.2309      1.00000
    279       2.4061      1.00000
    280       2.4731      1.00000
    281       3.1514      1.00000
    282       3.7801      0.00000
    283       3.9126      0.00000
    284       3.9587      0.00000
    285       4.0910      0.00000
    286       4.1072      0.00000
    287       4.1831      0.00000
```

The mean potential at the atoms differs from the perfect cell's so that −0.128 eV is added to each, and the perfect cell's highest filled level, 2.165 eV, is taken away. The shares are from VASP's projections on the atoms.

| Spin | Band | Level (eV) | Filling | Atoms spanned | Largest shares |
|---|---|---|---|---|---|
| up | 280 | 0.21 | 1.00 | 4.4 | As36 44%, Cr31 13%, Cr20 8% |
| up | 281 | 0.76 | 1.00 | 2.1 | Cr23 68%, Br48 7%, Br63 7% |
| up | 282 | 1.53 | 0.00 | 2.5 | Cr24 62%, Br52 6%, As39 6% |
| down | 279 | 0.11 | 1.00 | 4.1 | Cr20 47%, As36 11%, As37 9% |
| down | 280 | 0.18 | 1.00 | 5.1 | Cr20 40%, As37 13%, As36 10% |
| down | 281 | 0.86 | 1.00 | 2 | Cr20 69%, Br61 7%, Br42 7% |
| down | 282 | 1.49 | 0.00 | 2.6 | Cr27 60%, Cr28 12%, Br58 5% |

VASP's potentials at the atoms were these, in eV.

```
       1 -28.8911       2 -29.1129       3 -29.0921       4 -28.6135       5 -28.8593
       6 -29.3868       7 -29.2543       8 -28.9408       9 -28.8686      10 -29.4034
      11 -29.1958      12 -28.9782      13 -28.9073      14 -29.2660      15 -29.1924
      16 -28.8162      17 -29.1186      18-158.4798      19-158.5499      20-156.4425
      21-158.3330      22-158.3870      23-156.6969      24-158.5689      25-158.3089
      26-158.2671      27-158.7454      28-158.3829      29-158.4108      30-158.2219
      31-158.5482      32-158.4248      33-158.3588      34 -55.0210      35 -55.0197
      36 -54.6896      37 -54.9160      38 -55.1519      39 -55.1621      40 -54.9759
      41 -54.8236      42 -67.6039      43 -67.7981      44 -67.1293      45 -67.2406
      46 -67.5275      47 -67.5897      48 -67.5803      49 -67.7221      50 -67.7923
      51 -68.0861      52 -68.0257      53 -67.8918      54 -67.0799      55 -67.5081
      56 -67.6134      57 -67.4885      58 -68.1901      59 -67.8600      60 -68.0539
      61 -67.6264      62 -67.9778      63 -67.6525      64 -67.6043      65 -67.2088
      66 -67.5944      67 -67.5103      68 -68.1366      69 -67.6245      70 -68.0280
      71 -68.1586      72 -67.9482      73 -67.7827      74 -67.0573      75 -67.1082
      76 -67.6439      77 -67.6739      78 -68.0663      79 -67.6279      80 -67.9879
      81 -68.1782
```

Cr20, 5.4 Å away, lies 1.9 V from the far atoms' median, and its moment has gone from −3.18 to −3.59 μB, so it holds a carrier. So the alignment leaves out Br47, Br50, As36 and As37. Cr23, 3.7 Å away, lies 1.8 V from the far atoms' median, and its moment has gone from 3.12 to 3.56 μB, so it holds a carrier. So the alignment leaves out Br48 and As40.

The point-charge model gives +0.188 eV for the images. Beyond 5.63 Å the 48 remaining far atoms' potentials differ from the model's by −0.132 V, with a scatter of 0.081 V. So E_corr = 0.188 − (−1)(−0.132) = +0.056 eV.

E_defect − E_perfect = −982.1708 − (−981.3977) = −0.773 eV.

With the second sampling of k the same atoms gave this.

```
   1 F= -.98214836E+03 E0= -.98214836E+03  d E =-.338933E-40  mag=     0.0000
```

There the difference is −982.1484 − (−981.3577) = −0.791 eV. The error bar is √(0.018² + 0.081² + 0.002²), which is rounded to 0.09 eV.

Against the pure elements, with E_F = 0, E_f = −0.773 + (0.056) − (−2.320) + (−1)(2.191) = −0.59 ± 0.09 eV. It becomes −0.59 − (−2.01) = 1.42 eV when fixed by the rival phases.

##### Its transition levels

Its lowest states cross where E_F = (−1.91 − (−2.86))/1 = 0.95 eV, from +1 to 0 and E_F = (−0.59 − (−1.91))/1 = 1.32 eV, from 0 to −1.

#### The Li-on-Cr antisite, on site Cr4

##### Charge +1

VASP printed this energy after each step of the relaxation, in eV, and then these last iterations.

```
   1 F= -.97125489E+03 E0= -.97124914E+03  d E =-.114900E-01  mag=    -5.5821
   1 F= -.97213705E+03 E0= -.97213374E+03  d E =-.972137E+03  mag=    -5.9917
   2 F= -.97226145E+03 E0= -.97225944E+03  d E =-.972261E+03  mag=    -6.0009
   3 F= -.97231697E+03 E0= -.97231538E+03  d E =-.972317E+03  mag=    -6.0010
   4 F= -.97235830E+03 E0= -.97235758E+03  d E =-.972358E+03  mag=    -6.0000
   5 F= -.97238278E+03 E0= -.97238235E+03  d E =-.972383E+03  mag=    -5.9763
   6 F= -.97239617E+03 E0= -.97239615E+03  d E =-.972396E+03  mag=    -5.9943
   7 F= -.97241025E+03 E0= -.97241002E+03  d E =-.972410E+03  mag=    -5.9829
   8 F= -.97241405E+03 E0= -.97241384E+03  d E =-.972414E+03  mag=    -5.9876
   9 F= -.97241579E+03 E0= -.97241557E+03  d E =-.972416E+03  mag=    -5.9954
  10 F= -.97241610E+03 E0= -.97241598E+03  d E =-.972416E+03  mag=    -5.9930
   1 F= -.97241439E+03 E0= -.97241438E+03  d E =-.329772E-04  mag=    -5.9994
   1 F= -.97241655E+03 E0= -.97241646E+03  d E =-.176549E-03  mag=    -5.9961

       N       E                     dE             d eps       ncg     rms          rms(c)
...
DAV:   3    -0.972453719566E+03    0.34324E+00   -0.42187E-01  1808   0.487E+00    0.175E+00
DAV:   4    -0.972405001859E+03    0.48718E-01   -0.31748E-01  1696   0.281E+00    0.711E-01
DAV:   5    -0.972416082949E+03   -0.11081E-01   -0.10886E-01  1920   0.851E-01    0.539E-01
DAV:   6    -0.972416607550E+03   -0.52460E-03   -0.98163E-03  2096   0.360E-01    0.365E-01
DAV:   7    -0.972416496255E+03    0.11129E-03   -0.44848E-03  1688   0.242E-01    0.204E-01
DAV:   8    -0.972416549213E+03   -0.52958E-04   -0.13329E-03  1176   0.951E-02
   1 F= -.97241655E+03 E0= -.97241646E+03  d E =-.176549E-03  mag=    -5.9961

  free  energy   TOTEN  =      -972.41654921 eV
  energy  without entropy=     -972.41637266  energy(sigma->0) =     -972.41646094
```

It has 3 holes more than the nominal charges would give. It started from the perfect crystal's positions, with the bonds round one or two ions bent to hold the extra charge, slightly shaken. In 13 steps F fell by 1.16 eV, E0 ended at −972.4165 eV, and the largest force ended at 0.025 eV/Å. The cell's moment is −6.00 μB, against 0.00 without the defect. The relaxation and the second sampling of k took 21 min of wall time on 16 CPU cores.

Its atoms are Li 1 to 17, Cr 18 to 32, As 33 to 40 and Br 41 to 80. These are the relaxed atoms nearest to the defect, and any others that moved far, with the moments that VASP found in their spheres.

| Atom | From the defect (Å) | Offset x, y, z (Å) | Moved (Å) | Moment (μB) |
|---|---|---|---|---|
| Li5 (the defect's) | 0.00 | 0.00 0.00 0.00 | 0.39 | −0.01 |
| Br65 | 2.48 | −0.96 1.85 −1.35 | 0.14 | −0.01 |
| Br60 | 2.55 | 2.20 −0.47 −1.21 | 0.09 | 0.01 |
| Br42 | 2.58 | 1.04 1.56 1.77 | 0.07 | −0.05 |
| Br59 | 2.71 | −1.08 −2.16 −1.23 | 0.12 | −0.03 |
| As36 | 3.00 | 1.13 −2.03 1.91 | 0.14 | −0.49 |
| As33 | 3.04 | −2.33 −0.56 1.87 | 0.34 | −0.43 |
| Li11 | 3.59 | 0.01 3.57 0.29 | 0.24 | 0.00 |
| Li8 | 3.79 | 1.19 −2.20 −2.84 | 0.09 | 0.00 |
| Cr31 | 3.83 | −3.11 −2.22 0.25 | 0.17 | 3.01 |
| Cr30 | 3.88 | 2.13 −0.16 3.24 | 0.04 | 3.08 |
| Cr20 | 3.93 | 3.26 −2.17 0.37 | 0.08 | −3.17 |
| Li6 | 4.00 | 3.05 1.80 −1.87 | 0.05 | 0.00 |
| Cr25 | 4.02 | −0.96 −2.15 3.26 | 0.09 | 3.09 |

VASP's levels round the last filled one were these, in eV.

```
 spin component 1
 k-point     1 :       0.2300   -0.2300   -0.2920
  band No.  band energies     occupation
    265       1.7192      1.00000
    266       1.7664      1.00000
    267       1.8078      1.00000
    268       1.9211      1.00000
    269       2.0128      1.00000
    270       2.0621      1.00000
    271       2.2937      0.00197
    272       3.1415      0.00000
    273       3.5523      0.00000
    274       3.6410      0.00000
    275       3.7198      0.00000
    276       3.7647      0.00000
 spin component 2
 k-point     1 :       0.2300   -0.2300   -0.2920
  band No.  band energies     occupation
    271       1.8244      1.00000
    272       1.8703      1.00000
    273       1.9170      1.00000
    274       1.9646      1.00000
    275       2.0399      1.00000
    276       2.2122      0.99803
    277       3.5375      0.00000
    278       3.6219      0.00000
    279       3.6711      0.00000
    280       3.7409      0.00000
    281       3.8037      0.00000
    282       3.8347      0.00000
```

The mean potential at the atoms differs from the perfect cell's so that +0.125 eV is added to each, and the perfect cell's highest filled level, 2.165 eV, is taken away. The shares are from VASP's projections on the atoms.

| Spin | Band | Level (eV) | Filling | Atoms spanned | Largest shares |
|---|---|---|---|---|---|
| up | 270 | 0.02 | 1.00 | 8.6 | As35 26%, As34 19%, Cr29 6% |
| up | 271 | 0.25 | 0.00 | 8.4 | As39 22%, As38 20%, Cr22 10% |
| up | 272 | 1.10 | 0.00 | 6 | As33 27%, Cr31 25%, Cr25 12% |
| up | 273 | 1.51 | 0.00 | 3 | Cr22 54%, Cr23 16%, Br47 4% |
| down | 276 | 0.17 | 1.00 | 8.9 | As33 22%, Cr19 17%, Cr29 13% |
| down | 277 | 1.50 | 0.00 | 4.6 | Cr26 37%, Cr27 27%, Cr32 4% |

VASP's potentials at the atoms were these, in eV.

```
       1 -28.9453       2 -29.4692       3 -29.3063       4 -28.8925       5 -28.9340
       6 -28.8328       7 -29.2764       8 -29.2299       9 -28.8681      10 -28.8746
      11 -29.3235      12 -29.1606      13 -28.7645      14 -29.1287      15 -29.4533
      16 -29.3040      17 -29.0064      18-158.6597      19-158.6696      20-158.6336
      21-159.0099      22-159.1237      23-158.8645      24-158.5350      25-158.8346
      26-159.0370      27-158.8974      28-158.6626      29-158.4449      30-158.8465
      31-158.9930      32-159.0150      33 -55.6566      34 -55.4154      35 -55.1987
      36 -55.7084      37 -55.3876      38 -55.9127      39 -55.9500      40 -55.3422
      41 -68.0875      42 -67.2224      43 -67.2489      44 -67.2781      45 -67.7539
      46 -67.5829      47 -68.4304      48 -67.9472      49 -68.1590      50 -68.2225
      51 -68.1231      52 -68.0738      53 -67.2561      54 -67.1271      55 -67.6464
      56 -67.8333      57 -68.3267      58 -67.9001      59 -67.6592      60 -67.7873
      61 -68.2122      62 -68.0231      63 -67.2727      64 -67.2967      65 -67.2501
      66 -67.7179      67 -68.1076      68 -67.7678      69 -68.1953      70 -68.4266
      71 -68.0878      72 -67.9047      73 -67.1362      74 -67.4945      75 -67.9065
      76 -67.5573      77 -68.1899      78 -67.7950      79 -68.2264      80 -68.3928
```

The point-charge model gives +0.188 eV for the images. Beyond 5.63 Å the 53 far atoms' potentials differ from the model's by +0.245 V, with a scatter of 0.196 V. So E_corr = 0.188 − (+1)(0.245) = −0.057 eV.

E_defect − E_perfect = −972.4165 − (−981.3977) = 8.981 eV.

With the second sampling of k the same atoms gave this.

```
   1 F= -.97236575E+03 E0= -.97236575E+03  d E =-.615088E-05  mag=    -5.9999
```

There the difference is −972.3658 − (−981.3577) = 8.992 eV. The error bar is √(0.011² + 0.196² + 0.001²), which is rounded to 0.20 eV.

Against the pure elements, with E_F = 0, E_f = 8.981 + (−0.057) − (−2.320) + (−12.067) + (+1)(2.191) = 1.37 ± 0.20 eV. It becomes 1.37 − (−2.01) + (−1.87) = 1.51 eV when fixed by the rival phases.

##### Charge 0

VASP printed this energy after each step of the relaxation, in eV, and then these last iterations.

```
   1 F= -.96847779E+03 E0= -.96847779E+03  d E =-.433157E-50  mag=    -3.0000
   1 F= -.96976421E+03 E0= -.96976421E+03  d E =-.969764E+03  mag=    -2.9999
   2 F= -.96999072E+03 E0= -.96999072E+03  d E =-.969991E+03  mag=    -2.9999
   3 F= -.97013434E+03 E0= -.97013434E+03  d E =-.970134E+03  mag=    -2.9999
   4 F= -.97025583E+03 E0= -.97025583E+03  d E =-.970256E+03  mag=    -3.0001
   5 F= -.97031579E+03 E0= -.97031579E+03  d E =-.970316E+03  mag=    -3.0000
   6 F= -.97034069E+03 E0= -.97034069E+03  d E =-.970341E+03  mag=    -3.0000
   7 F= -.97035175E+03 E0= -.97035175E+03  d E =-.970352E+03  mag=    -3.0000
   8 F= -.97035725E+03 E0= -.97035725E+03  d E =-.970357E+03  mag=    -3.0000
   9 F= -.97036134E+03 E0= -.97036134E+03  d E =-.970361E+03  mag=    -2.9999
  10 F= -.97036832E+03 E0= -.97036832E+03  d E =-.970368E+03  mag=    -3.0000
  11 F= -.97037529E+03 E0= -.97037529E+03  d E =-.970375E+03  mag=    -3.0000
  12 F= -.97038342E+03 E0= -.97038342E+03  d E =-.970383E+03  mag=    -3.0000
  13 F= -.97038991E+03 E0= -.97038991E+03  d E =-.970390E+03  mag=    -2.9999
  14 F= -.97039451E+03 E0= -.97039451E+03  d E =-.970395E+03  mag=    -3.0000
  15 F= -.97039730E+03 E0= -.97039730E+03  d E =-.970397E+03  mag=    -3.0000
  16 F= -.97039864E+03 E0= -.97039864E+03  d E =-.970399E+03  mag=    -3.0000
  17 F= -.97039927E+03 E0= -.97039927E+03  d E =-.970399E+03  mag=    -3.0000
   1 F= -.97039926E+03 E0= -.97039926E+03  d E =-.420673E-27  mag=    -3.0000

       N       E                     dE             d eps       ncg     rms          rms(c)
...
DAV:   7    -0.970401620442E+03    0.28139E-02   -0.10859E-02  2000   0.445E-01    0.293E-01
DAV:   8    -0.970400250798E+03    0.13696E-02   -0.46224E-03  1696   0.213E-01    0.117E-01
DAV:   9    -0.970399861303E+03    0.38949E-03   -0.26560E-03  1632   0.141E-01    0.107E-01
DAV:  10    -0.970399591382E+03    0.26992E-03   -0.19377E-04   688   0.695E-02    0.796E-02
DAV:  11    -0.970399297995E+03    0.29339E-03   -0.48394E-04   824   0.111E-01    0.481E-02
DAV:  12    -0.970399258201E+03    0.39793E-04   -0.73848E-04   864   0.823E-02
   1 F= -.97039926E+03 E0= -.97039926E+03  d E =-.420673E-27  mag=    -3.0000

  free  energy   TOTEN  =      -970.39925820 eV
  energy  without entropy=     -970.39925820  energy(sigma->0) =     -970.39925820
```

It has 2 holes more than the nominal charges would give. It started from PET-MAD's structure, with the bonds round one or two ions bent to hold the extra charge, slightly shaken. In 19 steps F fell by 1.92 eV, E0 ended at −970.3993 eV, and the largest force ended at 0.092 eV/Å. The cell's moment is −3.00 μB, against 0.00 without the defect. The relaxation and the second sampling of k took 26 min of wall time on 16 CPU cores.

Its atoms are Li 1 to 17, Cr 18 to 32, As 33 to 40 and Br 41 to 80. These are the relaxed atoms nearest to the defect, and any others that moved far, with the moments that VASP found in their spheres.

| Atom | From the defect (Å) | Offset x, y, z (Å) | Moved (Å) | Moment (μB) |
|---|---|---|---|---|
| Li5 (the defect's) | 0.00 | 0.00 0.00 0.00 | 0.76 | 0.00 |
| Br65 | 2.42 | −1.14 1.56 −1.46 | 0.28 | 0.00 |
| Br42 | 2.48 | 1.01 1.41 1.77 | 0.35 | −0.03 |
| Br60 | 2.50 | 1.88 −0.86 −1.40 | 0.13 | 0.02 |
| As33 | 2.60 | −1.79 −1.09 1.55 | 0.56 | −0.23 |
| As36 | 2.88 | 0.52 −2.22 1.76 | 0.34 | −0.14 |
| Li11 | 3.36 | −0.19 3.35 0.19 | 0.09 | 0.00 |
| Br59 | 3.52 | −1.39 −2.91 −1.41 | 0.42 | −0.02 |
| Cr30 | 3.69 | 1.85 −0.49 3.15 | 0.15 | 3.11 |
| Li6 | 3.75 | 2.87 1.37 −1.98 | 0.05 | 0.00 |
| Cr20 | 3.78 | 2.84 −2.49 0.26 | 0.20 | −3.19 |
| Li8 | 4.08 | 0.82 −2.74 −2.91 | 0.16 | 0.00 |
| Li13 | 4.17 | −1.00 1.03 −3.92 | 0.08 | 0.00 |
| Br76 | 4.23 | 1.95 3.53 −1.29 | 0.08 | 0.01 |

These pairs are much closer than any of their kind in the perfect crystal: As–As at 2.58 Å.

VASP's levels round the last filled one were these, in eV.

```
 spin component 1
 k-point     1 :       0.2300   -0.2300   -0.2920
  band No.  band energies     occupation
    267       1.8645      1.00000
    268       1.8994      1.00000
    269       1.9433      1.00000
    270       1.9679      1.00000
    271       2.0336      1.00000
    272       2.0984      1.00000
    273       3.5581      0.00000
    274       3.7077      0.00000
    275       3.7170      0.00000
    276       3.7873      0.00000
    277       3.8311      0.00000
    278       3.8733      0.00000
 spin component 2
 k-point     1 :       0.2300   -0.2300   -0.2920
  band No.  band energies     occupation
    270       1.8758      1.00000
    271       1.9341      1.00000
    272       1.9591      1.00000
    273       2.0346      1.00000
    274       2.0547      1.00000
    275       2.1409      1.00000
    276       2.8232      0.00000
    277       3.5655      0.00000
    278       3.7175      0.00000
    279       3.7744      0.00000
    280       3.8202      0.00000
    281       3.8676      0.00000
```

The mean potential at the atoms differs from the perfect cell's so that +0.093 eV is added to each, and the perfect cell's highest filled level, 2.165 eV, is taken away. The shares are from VASP's projections on the atoms.

| Spin | Band | Level (eV) | Filling | Atoms spanned | Largest shares |
|---|---|---|---|---|---|
| up | 272 | 0.03 | 1.00 | 10.6 | As39 22%, As38 16%, Cr22 7% |
| up | 273 | 1.49 | 0.00 | 3.1 | Cr30 54%, Cr31 12%, As35 7% |
| down | 275 | 0.07 | 1.00 | 10.2 | As33 26%, As36 13%, Cr31 6% |
| down | 276 | 0.75 | 0.00 | 4.3 | Cr19 44%, Cr20 15%, As36 9% |
| down | 277 | 1.49 | 0.00 | 3.9 | Cr20 42%, Cr19 27%, As36 5% |

E_defect − E_perfect = −970.3993 − (−981.3977) = 10.998 eV.

With the second sampling of k the same atoms gave this.

```
   1 F= -.97034829E+03 E0= -.97034829E+03  d E =-.125669E-36  mag=    -3.0000
```

There the difference is −970.3483 − (−981.3577) = 11.009 eV. The error bar is √(0.011² + 0.002²), which is rounded to 0.01 eV.

Against the pure elements, with E_F = 0, E_f = 10.998 − (−2.320) + (−12.067) = 1.25 ± 0.01 eV. It becomes 1.25 − (−2.01) + (−1.87) = 1.40 eV when fixed by the rival phases.

##### Charge 0, another start, from Cr3

VASP printed this energy after each step of the relaxation, in eV, and then these last iterations.

```
   1 F= -.96955738E+03 E0= -.96955738E+03  d E =-.408373E-19  mag=     3.0000
   1 F= -.97018016E+03 E0= -.97018016E+03  d E =-.970180E+03  mag=     3.0000
   2 F= -.97025339E+03 E0= -.97025339E+03  d E =-.970253E+03  mag=     3.0001
   3 F= -.97028288E+03 E0= -.97028288E+03  d E =-.970283E+03  mag=     3.0001
   4 F= -.97031376E+03 E0= -.97031376E+03  d E =-.970314E+03  mag=     3.0000
   5 F= -.97032634E+03 E0= -.97032634E+03  d E =-.970326E+03  mag=     3.0000
   6 F= -.97033446E+03 E0= -.97033446E+03  d E =-.970334E+03  mag=     3.0000
   7 F= -.97033685E+03 E0= -.97033685E+03  d E =-.970337E+03  mag=     3.0000
   8 F= -.97033769E+03 E0= -.97033769E+03  d E =-.970338E+03  mag=     3.0001
   1 F= -.97033694E+03 E0= -.97033694E+03  d E =-.625200E-33  mag=     3.0000
   1 F= -.97033793E+03 E0= -.97033793E+03  d E =-.647829E-33  mag=     3.0000

       N       E                     dE             d eps       ncg     rms          rms(c)
...
DAV:   5    -0.970341520712E+03   -0.42730E-02   -0.79963E-02  1848   0.763E-01    0.458E-01
DAV:   6    -0.970340628700E+03    0.89201E-03   -0.65748E-03  1872   0.319E-01    0.303E-01
DAV:   7    -0.970339485214E+03    0.11435E-02   -0.31832E-03  1696   0.233E-01    0.199E-01
DAV:   8    -0.970338112176E+03    0.13730E-02   -0.28905E-03  1440   0.174E-01    0.898E-02
DAV:   9    -0.970337953874E+03    0.15830E-03   -0.21961E-03  1416   0.114E-01    0.742E-02
DAV:  10    -0.970337933230E+03    0.20644E-04   -0.28730E-04   680   0.599E-02
   1 F= -.97033793E+03 E0= -.97033793E+03  d E =-.647829E-33  mag=     3.0000

  free  energy   TOTEN  =      -970.33793323 eV
  energy  without entropy=     -970.33793323  energy(sigma->0) =     -970.33793323
```

It has 2 holes more than the nominal charges would give. It started from PET-OMat's structure, with the bonds round one or two ions bent to hold the extra charge, slightly shaken. In 11 steps F fell by 0.78 eV, E0 ended at −970.3379 eV, and the largest force ended at 0.017 eV/Å. The cell's moment is 3.00 μB, against 0.00 without the defect. The relaxation and the second sampling of k took 26 min of wall time on 16 CPU cores.

Its atoms are Li 1 to 17, Cr 18 to 32, As 33 to 40 and Br 41 to 80. These are the relaxed atoms nearest to the defect, and any others that moved far, with the moments that VASP found in their spheres.

| Atom | From the defect (Å) | Offset x, y, z (Å) | Moved (Å) | Moment (μB) |
|---|---|---|---|---|
| Li5 (the defect's) | 0.00 | 0.00 0.00 0.00 | 0.34 | −0.01 |
| Br46 | 2.46 | −1.17 −1.72 −1.31 | 0.10 | 0.00 |
| Br49 | 2.55 | 2.17 0.33 −1.29 | 0.10 | 0.02 |
| Br41 | 2.59 | 1.06 −1.56 1.77 | 0.04 | 0.00 |
| Br60 | 2.65 | −1.06 1.97 −1.42 | 0.11 | −0.02 |
| As35 | 2.88 | 1.14 1.96 1.78 | 0.07 | −0.25 |
| As36 | 3.04 | −2.46 0.55 1.70 | 0.35 | −0.20 |
| Li2 | 3.48 | 2.97 −1.81 0.07 | 0.14 | 0.00 |
| Li8 | 3.58 | −1.93 0.09 −3.01 | 0.04 | 0.00 |
| Li7 | 3.74 | −3.25 −1.84 0.09 | 0.02 | 0.00 |
| Cr24 | 3.84 | 3.20 2.11 0.20 | 0.08 | −3.17 |
| Cr20 | 3.89 | −3.17 2.26 0.00 | 0.23 | 3.20 |
| Cr29 | 3.91 | 2.22 0.15 3.22 | 0.05 | −3.09 |
| Cr30 | 3.95 | −1.05 2.22 3.09 | 0.06 | 3.15 |

These pairs are much closer than any of their kind in the perfect crystal: As–As at 2.87 Å.

VASP's levels round the last filled one were these, in eV.

```
 spin component 1
 k-point     1 :       0.2300   -0.2300   -0.2920
  band No.  band energies     occupation
    270       1.8693      1.00000
    271       1.9388      1.00000
    272       1.9866      1.00000
    273       2.0220      1.00000
    274       2.0697      1.00000
    275       2.1394      1.00000
    276       3.4095      0.00000
    277       3.5659      0.00000
    278       3.7198      0.00000
    279       3.7474      0.00000
    280       3.8250      0.00000
    281       3.8613      0.00000
 spin component 2
 k-point     1 :       0.2300   -0.2300   -0.2920
  band No.  band energies     occupation
    267       1.8436      1.00000
    268       1.8864      1.00000
    269       1.9485      1.00000
    270       2.0259      1.00000
    271       2.0542      1.00000
    272       2.1298      1.00000
    273       2.9870      0.00000
    274       3.6923      0.00000
    275       3.7199      0.00000
    276       3.8370      0.00000
    277       3.8832      0.00000
    278       3.9286      0.00000
```

The mean potential at the atoms differs from the perfect cell's so that +0.089 eV is added to each, and the perfect cell's highest filled level, 2.165 eV, is taken away. The shares are from VASP's projections on the atoms.

| Spin | Band | Level (eV) | Filling | Atoms spanned | Largest shares |
|---|---|---|---|---|---|
| up | 275 | 0.06 | 1.00 | 14.3 | As35 22%, As34 7%, Cr29 6% |
| up | 276 | 1.33 | 0.00 | 4.4 | As35 42%, Cr30 20%, Br41 5% |
| up | 277 | 1.49 | 0.00 | 4.3 | Cr31 35%, Cr30 32%, As35 6% |
| down | 272 | 0.05 | 1.00 | 9.4 | As35 29%, As37 7%, As36 6% |
| down | 273 | 0.91 | 0.00 | 4.3 | Cr19 43%, As36 15%, As33 10% |

E_defect − E_perfect = −970.3379 − (−981.3977) = 11.060 eV.

With the second sampling of k the same atoms gave this.

```
   1 F= -.97028998E+03 E0= -.97028998E+03  d E =-.183541E-47  mag=     3.0000
```

There the difference is −970.2900 − (−981.3577) = 11.068 eV. The error bar is √(0.008² + 0.001²), which is rounded to 0.01 eV.

Against the pure elements, with E_F = 0, E_f = 11.060 − (−2.320) + (−12.067) = 1.31 ± 0.01 eV. It becomes 1.31 − (−2.01) + (−1.87) = 1.46 eV when fixed by the rival phases. The first start shown for this charge has a formation energy lower by 0.061 eV, and that one counts.

##### Charge −1

VASP printed this energy after each step of the relaxation, in eV, and then these last iterations.

```
   1 F= -.96695219E+03 E0= -.96695219E+03  d E =-.723629E-65  mag=    -4.0005
   1 F= -.96746718E+03 E0= -.96746718E+03  d E =-.967467E+03  mag=    -4.0002
   2 F= -.96755661E+03 E0= -.96755661E+03  d E =-.967557E+03  mag=    -4.0000
   3 F= -.96760029E+03 E0= -.96760029E+03  d E =-.967600E+03  mag=    -4.0000
   4 F= -.96761490E+03 E0= -.96761490E+03  d E =-.967615E+03  mag=    -3.9999
   5 F= -.96762349E+03 E0= -.96762349E+03  d E =-.967623E+03  mag=    -4.0001
   6 F= -.96762988E+03 E0= -.96762988E+03  d E =-.967630E+03  mag=    -3.9999
   7 F= -.96763574E+03 E0= -.96763574E+03  d E =-.967636E+03  mag=    -4.0001
   8 F= -.96765764E+03 E0= -.96765764E+03  d E =-.967658E+03  mag=    -3.9999
   9 F= -.96768678E+03 E0= -.96768678E+03  d E =-.967687E+03  mag=    -4.0000
  10 F= -.96765163E+03 E0= -.96765163E+03  d E =-.967652E+03  mag=    -3.9998
  11 F= -.96773106E+03 E0= -.96773106E+03  d E =-.967731E+03  mag=    -3.9998
  12 F= -.96774706E+03 E0= -.96774706E+03  d E =-.967747E+03  mag=    -4.0001
  13 F= -.96775351E+03 E0= -.96775351E+03  d E =-.967754E+03  mag=    -3.9999
  14 F= -.96775900E+03 E0= -.96775900E+03  d E =-.967759E+03  mag=    -4.0001
  15 F= -.96776325E+03 E0= -.96776325E+03  d E =-.967763E+03  mag=    -3.9999
  16 F= -.96776761E+03 E0= -.96776761E+03  d E =-.967768E+03  mag=    -4.0001
  17 F= -.96777252E+03 E0= -.96777252E+03  d E =-.967773E+03  mag=    -4.0000
  18 F= -.96777635E+03 E0= -.96777635E+03  d E =-.967776E+03  mag=    -3.9999
   1 F= -.96777862E+03 E0= -.96777862E+03  d E =-.133569E-29  mag=    -4.0000

       N       E                     dE             d eps       ncg     rms          rms(c)
...
DAV:   4    -0.967772877049E+03    0.50639E-01   -0.26090E-01  1520   0.223E+00    0.539E-01
DAV:   5    -0.967779955046E+03   -0.70780E-02   -0.76559E-02  1904   0.804E-01    0.560E-01
DAV:   6    -0.967780085036E+03   -0.12999E-03   -0.68985E-03  1944   0.302E-01    0.354E-01
DAV:   7    -0.967779260914E+03    0.82412E-03   -0.36877E-03  1800   0.276E-01    0.248E-01
DAV:   8    -0.967778718699E+03    0.54222E-03   -0.16208E-03  1296   0.134E-01    0.793E-02
DAV:   9    -0.967778615131E+03    0.10357E-03   -0.12020E-03  1200   0.993E-02
   1 F= -.96777862E+03 E0= -.96777862E+03  d E =-.133569E-29  mag=    -4.0000

  free  energy   TOTEN  =      -967.77861513 eV
  energy  without entropy=     -967.77861513  energy(sigma->0) =     -967.77861513
```

It has 1 hole more than the nominal charges would give. It started from the perfect crystal's positions, with the bonds round one or two ions bent to hold the extra charge, slightly shaken. In 20 steps F fell by 0.83 eV, E0 ended at −967.7786 eV, and the largest force ended at 0.034 eV/Å. The cell's moment is −4.00 μB, against 0.00 without the defect. The relaxation and the second sampling of k took 70 min of wall time on 16 CPU cores.

Its atoms are Li 1 to 17, Cr 18 to 32, As 33 to 40 and Br 41 to 80. These are the relaxed atoms nearest to the defect, and any others that moved far, with the moments that VASP found in their spheres.

| Atom | From the defect (Å) | Offset x, y, z (Å) | Moved (Å) | Moment (μB) |
|---|---|---|---|---|
| Li5 (the defect's) | 0.00 | 0.00 0.00 0.00 | 0.73 | 0.00 |
| Br65 | 2.43 | −1.18 1.57 −1.43 | 0.24 | 0.00 |
| Br60 | 2.49 | 1.89 −0.83 −1.39 | 0.14 | 0.02 |
| Br42 | 2.52 | 1.01 1.48 1.77 | 0.37 | −0.03 |
| As33 | 2.59 | −1.75 −1.00 1.63 | 0.60 | −0.28 |
| As36 | 2.81 | 0.54 −2.14 1.73 | 0.31 | −0.20 |
| Li11 | 3.37 | −0.25 3.36 0.21 | 0.09 | 0.00 |
| Br59 | 3.43 | −1.43 −2.79 −1.40 | 0.37 | −0.03 |
| Cr30 | 3.67 | 1.83 −0.44 3.15 | 0.14 | 3.10 |
| Li6 | 3.74 | 2.82 1.42 −2.00 | 0.04 | 0.00 |
| Cr20 | 3.78 | 2.83 −2.48 0.30 | 0.14 | −3.25 |
| Li8 | 4.01 | 0.78 −2.68 −2.88 | 0.17 | 0.00 |
| Li13 | 4.19 | −1.05 1.07 −3.91 | 0.06 | 0.00 |
| Br76 | 4.21 | 1.88 3.56 −1.23 | 0.03 | 0.01 |
| Cr19 | 5.40 | −4.37 −0.59 3.12 | 0.11 | −3.45 |

These pairs are much closer than any of their kind in the perfect crystal: As–As at 2.56 Å.

VASP's levels round the last filled one were these, in eV.

```
 spin component 1
 k-point     1 :       0.2300   -0.2300   -0.2920
  band No.  band energies     occupation
    267       1.8453      1.00000
    268       1.9225      1.00000
    269       1.9393      1.00000
    270       2.0123      1.00000
    271       2.0499      1.00000
    272       2.1118      1.00000
    273       3.6244      0.00000
    274       3.6776      0.00000
    275       3.7619      0.00000
    276       3.8155      0.00000
    277       3.8563      0.00000
    278       3.9538      0.00000
 spin component 2
 k-point     1 :       0.2300   -0.2300   -0.2920
  band No.  band energies     occupation
    271       1.9115      1.00000
    272       1.9431      1.00000
    273       1.9791      1.00000
    274       2.0842      1.00000
    275       2.2826      1.00000
    276       2.4676      1.00000
    277       3.5012      0.00000
    278       3.6353      0.00000
    279       3.7844      0.00000
    280       3.8707      0.00000
    281       3.9038      0.00000
    282       4.0038      0.00000
```

The mean potential at the atoms differs from the perfect cell's so that +0.059 eV is added to each, and the perfect cell's highest filled level, 2.165 eV, is taken away. The shares are from VASP's projections on the atoms.

| Spin | Band | Level (eV) | Filling | Atoms spanned | Largest shares |
|---|---|---|---|---|---|
| up | 272 | 0.01 | 1.00 | 11 | As34 17%, As35 17%, Cr31 13% |
| up | 273 | 1.52 | 0.00 | 3.6 | Cr22 44%, Cr23 27%, Br47 4% |
| down | 275 | 0.18 | 1.00 | 7.9 | As33 28%, As36 13%, Cr19 11% |
| down | 276 | 0.36 | 1.00 | 3.9 | Cr19 48%, Br68 8%, As36 8% |
| down | 277 | 1.40 | 0.00 | 3.3 | Cr20 52%, Cr19 13%, As36 7% |

But the nominal charges don't describe this state. The highest filled orbital is led by Cr19, where an electron's potential energy has changed by +1.2 eV, so that ion has been reduced.

VASP's potentials at the atoms were these, in eV.

```
       1 -29.0675       2 -29.3900       3 -29.4032       4 -29.0954       5 -28.5832
       6 -28.9640       7 -29.2875       8 -29.2338       9 -28.9619      10 -29.0023
      11 -29.3771      12 -29.1817      13 -28.9300      14 -28.9952      15 -29.5342
      16 -29.3652      17 -28.9983      18-158.6127      19-157.6315      20-158.5299
      21-158.6201      22-158.8964      23-158.6994      24-158.4531      25-158.5618
      26-158.8954      27-158.6915      28-158.6491      29-158.4532      30-158.8849
      31-158.5126      32-158.6371      33 -55.5151      34 -54.9501      35 -55.2018
      36 -55.6118      37 -55.3118      38 -55.2978      39 -55.3124      40 -55.3141
      41 -68.0536      42 -67.3271      43 -67.2923      44 -67.3527      45 -67.7340
      46 -67.6592      47 -68.3084      48 -67.8688      49 -68.1096      50 -68.2434
      51 -68.1702      52 -68.0032      53 -67.3245      54 -67.2588      55 -67.7109
      56 -67.5599      57 -68.3000      58 -67.8299      59 -67.3185      60 -67.9396
      61 -68.1520      62 -68.0160      63 -67.2673      64 -67.4310      65 -67.3971
      66 -67.7286      67 -68.1753      68 -67.4298      69 -68.1692      70 -68.3225
      71 -68.0734      72 -67.8447      73 -67.2587      74 -67.3432      75 -67.7805
      76 -67.6909      77 -68.2040      78 -67.8266      79 -68.2181      80 -68.3545
```

The point-charge model gives +0.188 eV for the images. Beyond 5.63 Å the 52 far atoms' potentials differ from the model's by +0.041 V, with a scatter of 0.085 V. So E_corr = 0.188 − (−1)(0.041) = +0.229 eV.

E_defect − E_perfect = −967.7786 − (−981.3977) = 13.619 eV.

With the second sampling of k the same atoms gave this.

```
   1 F= -.96774677E+03 E0= -.96774677E+03  d E =-.273284E-58  mag=    -4.0000
```

There the difference is −967.7468 − (−981.3577) = 13.611 eV. The error bar is √(0.008² + 0.085² + 0.004²), which is rounded to 0.09 eV.

Against the pure elements, with E_F = 0, E_f = 13.619 + (0.229) − (−2.320) + (−12.067) + (−1)(2.191) = 1.91 ± 0.09 eV. It becomes 1.91 − (−2.01) + (−1.87) = 2.06 eV when fixed by the rival phases.

##### Charge −2, from Cr3

VASP printed this energy after each step of the relaxation, in eV, and then these last iterations.

```
   1 F= -.96408778E+03 E0= -.96408591E+03  d E =-.374206E-02  mag=     3.0000
   1 F= -.96443345E+03 E0= -.96443345E+03  d E =-.964433E+03  mag=     3.0000
   2 F= -.96455146E+03 E0= -.96455146E+03  d E =-.964551E+03  mag=     3.0000
   3 F= -.96459794E+03 E0= -.96459794E+03  d E =-.964598E+03  mag=     3.0000
   4 F= -.96462628E+03 E0= -.96462628E+03  d E =-.964626E+03  mag=     3.0000
   5 F= -.96464200E+03 E0= -.96464200E+03  d E =-.964642E+03  mag=     3.0000
   6 F= -.96464928E+03 E0= -.96464928E+03  d E =-.964649E+03  mag=     3.0000
   7 F= -.96465145E+03 E0= -.96465145E+03  d E =-.964651E+03  mag=     3.0000
   1 F= -.96465157E+03 E0= -.96465157E+03  d E =-.304316E-40  mag=     3.0000

       N       E                     dE             d eps       ncg     rms          rms(c)
...
DAV:   4    -0.964647508513E+03    0.38396E-01   -0.17846E-01  1624   0.208E+00    0.466E-01
DAV:   5    -0.964653214508E+03   -0.57060E-02   -0.64359E-02  1808   0.687E-01    0.423E-01
DAV:   6    -0.964652796294E+03    0.41821E-03   -0.52782E-03  1752   0.283E-01    0.274E-01
DAV:   7    -0.964652162250E+03    0.63404E-03   -0.29962E-03  1688   0.221E-01    0.173E-01
DAV:   8    -0.964651607370E+03    0.55488E-03   -0.17099E-03  1232   0.132E-01    0.685E-02
DAV:   9    -0.964651567869E+03    0.39501E-04   -0.10258E-03  1056   0.921E-02
   1 F= -.96465157E+03 E0= -.96465157E+03  d E =-.304316E-40  mag=     3.0000

  free  energy   TOTEN  =      -964.65156787 eV
  energy  without entropy=     -964.65156787  energy(sigma->0) =     -964.65156787
```

At this charge every ion could keep its nominal one. It started from the perfect crystal's positions, slightly shaken. In 9 steps F fell by 0.56 eV, E0 ended at −964.6516 eV, and the largest force ended at 0.026 eV/Å. The cell's moment is 3.00 μB, against 0.00 without the defect. The relaxation and the second sampling of k took 11 min of wall time on 16 CPU cores.

Its atoms are Li 1 to 17, Cr 18 to 32, As 33 to 40 and Br 41 to 80. These are the relaxed atoms nearest to the defect, and any others that moved far, with the moments that VASP found in their spheres.

| Atom | From the defect (Å) | Offset x, y, z (Å) | Moved (Å) | Moment (μB) |
|---|---|---|---|---|
| Li5 (the defect's) | 0.00 | 0.00 0.00 0.00 | 0.31 | 0.00 |
| Br46 | 2.46 | −1.10 −1.67 −1.44 | 0.10 | 0.00 |
| Br41 | 2.60 | 1.16 −1.59 1.70 | 0.14 | 0.05 |
| Br49 | 2.60 | 2.14 0.39 −1.43 | 0.10 | 0.05 |
| As36 | 2.72 | −2.13 0.49 1.61 | 0.01 | −0.38 |
| Br60 | 2.75 | −1.13 2.03 −1.47 | 0.09 | −0.01 |
| As35 | 2.89 | 1.19 2.02 1.69 | 0.10 | 0.50 |
| Li2 | 3.43 | 2.98 −1.70 −0.04 | 0.15 | 0.00 |
| Li7 | 3.65 | −3.16 −1.83 0.02 | 0.12 | 0.00 |
| Li8 | 3.68 | −1.98 0.11 −3.10 | 0.04 | 0.00 |
| Cr24 | 3.80 | 3.11 2.19 0.10 | 0.03 | −3.17 |
| Cr29 | 3.83 | 2.21 0.24 3.12 | 0.04 | −3.14 |
| Cr20 | 3.89 | −3.20 2.21 0.08 | 0.03 | 3.23 |
| Cr30 | 3.92 | −1.05 2.24 3.04 | 0.03 | 3.15 |
| Cr26 | 6.54 | −1.12 −5.67 3.05 | 0.07 | −3.56 |

VASP's levels round the last filled one were these, in eV.

```
 spin component 1
 k-point     1 :       0.2300   -0.2300   -0.2920
  band No.  band energies     occupation
    271       1.9438      1.00000
    272       1.9793      1.00000
    273       1.9897      1.00000
    274       2.0454      1.00000
    275       2.1086      1.00000
    276       2.1343      1.00000
    277       3.6592      0.00000
    278       3.6817      0.00000
    279       3.8409      0.00000
    280       3.8630      0.00000
    281       3.9656      0.00000
    282       4.0014      0.00000
 spin component 2
 k-point     1 :       0.2300   -0.2300   -0.2920
  band No.  band energies     occupation
    268       1.9737      1.00000
    269       2.0353      1.00000
    270       2.1600      1.00000
    271       2.2052      1.00000
    272       2.2577      1.00000
    273       3.0127      1.00000
    274       3.6548      0.00000
    275       3.7507      0.00000
    276       3.8153      0.00000
    277       3.8749      0.00000
    278       3.9362      0.00000
    279       4.0226      0.00000
```

The mean potential at the atoms differs from the perfect cell's so that +0.023 eV is added to each, and the perfect cell's highest filled level, 2.165 eV, is taken away. The shares are from VASP's projections on the atoms.

| Spin | Band | Level (eV) | Filling | Atoms spanned | Largest shares |
|---|---|---|---|---|---|
| up | 276 | −0.01 | 1.00 | 15.9 | As38 18%, As39 10%, Cr23 9% |
| up | 277 | 1.52 | 0.00 | 3.1 | Cr30 53%, Cr31 20%, Br67 4% |
| down | 272 | 0.12 | 1.00 | 4.1 | Cr26 45%, As37 16%, As40 6% |
| down | 273 | 0.87 | 1.00 | 2 | Cr26 70%, Br52 7%, Br57 7% |
| down | 274 | 1.51 | 0.00 | 2.6 | Cr19 60%, As35 9%, Br77 5% |

But the nominal charges don't describe this state. The highest filled orbital is led by Cr26, where an electron's potential energy has changed by +2.0 eV, so that ion has been reduced.

VASP's potentials at the atoms were these, in eV.

```
       1 -28.9442       2 -29.3193       3 -29.2882       4 -29.0095       5 -28.8194
       6 -28.9148       7 -29.2183       8 -29.1659       9 -29.0631      10 -29.0673
      11 -29.4490      12 -29.4492      13 -29.0101      14 -29.0771      15 -29.6176
      16 -29.4544      17 -28.8281      18-158.5004      19-158.7960      20-158.3910
      21-158.5080      22-158.8270      23-158.4829      24-158.6489      25-158.2626
      26-156.7214      27-158.5575      28-158.4646      29-158.6305      30-158.7698
      31-158.6110      32-158.4520      33 -55.1630      34 -55.3120      35 -55.6800
      36 -55.0932      37 -55.1050      38 -54.9203      39 -55.2554      40 -55.2265
      41 -67.4042      42 -67.9730      43 -67.4026      44 -67.2917      45 -67.8277
      46 -67.2256      47 -68.3009      48 -67.5789      49 -67.7737      50 -68.3470
      51 -68.1723      52 -67.4196      53 -67.3161      54 -67.3142      55 -67.8262
      56 -67.7087      57 -67.6186      58 -67.8560      59 -68.1524      60 -67.6022
      61 -68.1633      62 -67.9672      63 -67.1432      64 -67.3796      65 -67.6648
      66 -67.8349      67 -68.3028      68 -67.8773      69 -68.1557      70 -68.3242
      71 -68.0869      72 -68.0845      73 -67.3700      74 -67.3921      75 -67.6577
      76 -67.6969      77 -68.2391      78 -67.9129      79 -68.2347      80 -68.3209
```

Cr26, 6.5 Å away, lies 2.1 V from the far atoms' median, and its moment has gone from −3.12 to −3.56 μB, so it holds a carrier. So the alignment leaves out Br48, Br57, Cr26, As37, As38 and Br63.

The point-charge model gives +0.751 eV for the images. Beyond 5.63 Å the 46 remaining far atoms' potentials differ from the model's by −0.013 V, with a scatter of 0.111 V. So E_corr = 0.751 − (−2)(−0.013) = +0.724 eV.

E_defect − E_perfect = −964.6516 − (−981.3977) = 16.746 eV.

With the second sampling of k the same atoms gave this.

```
   1 F= -.96461836E+03 E0= -.96461836E+03  d E =-.342183E-78  mag=     3.0000
```

There the difference is −964.6184 − (−981.3577) = 16.739 eV. The error bar is √(0.007² + 0.222² + 0.003²), which is rounded to 0.22 eV.

Against the pure elements, with E_F = 0, E_f = 16.746 + (0.724) − (−2.320) + (−12.067) + (−2)(2.191) = 3.34 ± 0.22 eV. It becomes 3.34 − (−2.01) + (−1.87) = 3.49 eV when fixed by the rival phases.

##### Its transition levels

Its lowest states cross where E_F = (1.91 − (1.25))/1 = 0.66 eV, from 0 to −1 and E_F = (3.34 − (1.91))/1 = 1.43 eV, from −1 to −2.

#### The Cr vacancy, on site Cr4

##### Charge +1

VASP printed this energy after each step of the relaxation, in eV, and then these last iterations.

```
   1 F= -.96581864E+03 E0= -.96581212E+03  d E =-.130235E-01  mag=    -4.0458
   1 F= -.96669643E+03 E0= -.96669111E+03  d E =-.966696E+03  mag=    -4.5506
   2 F= -.96681578E+03 E0= -.96681310E+03  d E =-.966816E+03  mag=    -4.9782
   3 F= -.96699592E+03 E0= -.96699404E+03  d E =-.966996E+03  mag=    -4.9999
   4 F= -.96705106E+03 E0= -.96704946E+03  d E =-.967051E+03  mag=    -5.0009
   5 F= -.96716495E+03 E0= -.96716338E+03  d E =-.967165E+03  mag=    -5.0000
   6 F= -.96726979E+03 E0= -.96726850E+03  d E =-.967270E+03  mag=    -4.9995
   7 F= -.96733603E+03 E0= -.96733511E+03  d E =-.967336E+03  mag=    -4.9993
   8 F= -.96735889E+03 E0= -.96735801E+03  d E =-.967359E+03  mag=    -4.9995
   9 F= -.96737003E+03 E0= -.96736921E+03  d E =-.967370E+03  mag=    -4.9987
  10 F= -.96738734E+03 E0= -.96738309E+03  d E =-.967387E+03  mag=    -4.5448
  11 F= -.96736651E+03 E0= -.96736095E+03  d E =-.967367E+03  mag=    -4.0847
  12 F= -.96741501E+03 E0= -.96740959E+03  d E =-.967415E+03  mag=    -4.2488
  13 F= -.96745050E+03 E0= -.96744559E+03  d E =-.967450E+03  mag=    -3.6117
  14 F= -.96748596E+03 E0= -.96748170E+03  d E =-.967486E+03  mag=    -3.4330
  15 F= -.96750727E+03 E0= -.96750727E+03  d E =-.967507E+03  mag=    -3.0008
  16 F= -.96766579E+03 E0= -.96766579E+03  d E =-.967666E+03  mag=    -3.0023
  17 F= -.96770142E+03 E0= -.96770142E+03  d E =-.967701E+03  mag=    -3.0062
  18 F= -.96772835E+03 E0= -.96772835E+03  d E =-.967728E+03  mag=    -2.9993
  19 F= -.96773788E+03 E0= -.96773788E+03  d E =-.967738E+03  mag=    -2.9998
  20 F= -.96774375E+03 E0= -.96774375E+03  d E =-.967744E+03  mag=    -3.0005
   1 F= -.96774689E+03 E0= -.96774689E+03  d E =-.193955E-17  mag=    -3.0000

       N       E                     dE             d eps       ncg     rms          rms(c)
...
DAV:   4    -0.967732331601E+03    0.10284E+00   -0.48420E-01  1552   0.340E+00    0.676E-01
DAV:   5    -0.967747927767E+03   -0.15596E-01   -0.14856E-01  1856   0.119E+00    0.743E-01
DAV:   6    -0.967748633320E+03   -0.70555E-03   -0.13371E-02  2080   0.384E-01    0.498E-01
DAV:   7    -0.967747526840E+03    0.11065E-02   -0.44670E-03  1944   0.325E-01    0.311E-01
DAV:   8    -0.967747048797E+03    0.47804E-03   -0.16727E-03  1336   0.131E-01    0.121E-01
DAV:   9    -0.967746891275E+03    0.15752E-03   -0.63910E-04   832   0.827E-02
   1 F= -.96774689E+03 E0= -.96774689E+03  d E =-.193955E-17  mag=    -3.0000

  free  energy   TOTEN  =      -967.74689128 eV
  energy  without entropy=     -967.74689128  energy(sigma->0) =     -967.74689128
```

It has 4 holes more than the nominal charges would give. It started from the perfect crystal's positions, with the bonds round one or two ions bent to hold the extra charge, slightly shaken. In 22 steps F fell by 1.93 eV, E0 ended at −967.7469 eV, and the largest force ended at 0.029 eV/Å. The cell's moment is −3.00 μB, against 0.00 without the defect. The relaxation and the second sampling of k took 43 min of wall time on 16 CPU cores.

Its atoms are Li 1 to 16, Cr 17 to 31, As 32 to 39 and Br 40 to 79. These are the relaxed atoms nearest to the defect, and any others that moved far, with the moments that VASP found in their spheres.

| Atom | From the defect (Å) | Offset x, y, z (Å) | Moved (Å) | Moment (μB) |
|---|---|---|---|---|
| Br41 | 1.84 | 0.89 0.96 1.29 | 0.89 | −0.01 |
| As35 | 2.35 | 1.09 −1.47 1.47 | 0.25 | −0.15 |
| Br64 | 2.66 | −0.93 1.91 −1.60 | 0.12 | 0.00 |
| Br58 | 2.77 | −1.05 −1.96 −1.65 | 0.23 | −0.01 |
| Br59 | 2.87 | 2.33 −0.29 −1.65 | 0.24 | 0.02 |
| As32 | 3.01 | −2.57 −0.41 1.51 | 0.61 | −0.14 |
| Cr24 | 3.68 | −1.01 −1.91 2.98 | 0.12 | 3.19 |
| Cr30 | 3.71 | −3.06 −2.07 −0.26 | 0.38 | 3.06 |
| Cr19 | 3.78 | 3.30 −1.86 0.02 | 0.13 | −3.15 |
| Cr29 | 3.89 | 2.29 −0.03 3.14 | 0.22 | 3.08 |
| Li7 | 3.96 | 1.24 −1.97 −3.20 | 0.10 | 0.00 |
| Li10 | 3.96 | −0.22 3.94 −0.37 | 0.38 | 0.00 |
| Li6 | 4.04 | −0.17 −4.01 −0.49 | 0.44 | 0.00 |
| Li5 | 4.28 | 3.09 1.98 −2.20 | 0.07 | 0.00 |
| As33 | 5.34 | −4.88 −1.53 1.54 | 0.40 | 0.17 |
| Cr18 | 5.34 | −4.25 0.30 3.23 | 0.38 | −3.07 |

These pairs are much closer than any of their kind in the perfect crystal: Br–As at 2.44 Å and As–As at 2.57 Å.

VASP's levels round the last filled one were these, in eV.

```
 spin component 1
 k-point     1 :       0.2300   -0.2300   -0.2920
  band No.  band energies     occupation
    266       1.7459      1.00000
    267       1.7976      1.00000
    268       1.9418      1.00000
    269       1.9995      1.00000
    270       2.0720      1.00000
    271       2.1310      1.00000
    272       3.0535      0.00000
    273       3.3728      0.00000
    274       3.3978      0.00000
    275       3.5434      0.00000
    276       3.6500      0.00000
    277       3.7394      0.00000
 spin component 2
 k-point     1 :       0.2300   -0.2300   -0.2920
  band No.  band energies     occupation
    269       1.7317      1.00000
    270       1.8348      1.00000
    271       1.9112      1.00000
    272       2.0075      1.00000
    273       2.0923      1.00000
    274       2.1227      1.00000
    275       2.5923      0.00000
    276       3.3035      0.00000
    277       3.4928      0.00000
    278       3.5334      0.00000
    279       3.6629      0.00000
    280       3.7486      0.00000
```

The mean potential at the atoms differs from the perfect cell's so that +0.167 eV is added to each, and the perfect cell's highest filled level, 2.165 eV, is taken away. The shares are from VASP's projections on the atoms.

| Spin | Band | Level (eV) | Filling | Atoms spanned | Largest shares |
|---|---|---|---|---|---|
| up | 271 | 0.13 | 1.00 | 10.6 | As38 20%, As37 17%, Cr22 7% |
| up | 272 | 1.06 | 0.00 | 4.4 | Cr30 41%, Cr18 17%, As32 15% |
| up | 273 | 1.38 | 0.00 | 2.4 | Cr30 64%, Br70 8%, Br49 6% |
| up | 274 | 1.40 | 0.00 | 3.9 | Cr24 47%, Cr29 16%, As35 7% |
| down | 274 | 0.13 | 1.00 | 10.1 | As36 24%, Cr25 14%, Cr20 7% |
| down | 275 | 0.59 | 0.00 | 6.2 | Cr28 28%, Cr18 21%, As32 16% |
| down | 276 | 1.31 | 0.00 | 2.2 | Cr18 66%, Br71 7%, Br76 7% |
| down | 277 | 1.50 | 0.00 | 4.1 | Cr28 43%, Cr18 22%, As33 8% |

VASP's potentials at the atoms were these, in eV.

```
       1 -28.9747       2 -29.6239       3 -29.3151       4 -28.9494       5 -28.8345
       6 -29.1303       7 -29.0009       8 -28.9965       9 -28.8530      10 -29.1141
      11 -29.4179      12 -28.6997      13 -29.0491      14 -29.3682      15 -29.3934
      16 -28.9146      17-158.4897      18-159.4780      19-158.8651      20-158.4694
      21-158.8147      22-158.5067      23-159.0192      24-159.0725      25-158.6669
      26-158.5509      27-158.5153      28-159.1432      29-159.0912      30-159.5181
      31-158.4713      32 -56.4521      33 -56.1639      34 -55.5607      35 -56.7568
      36 -55.1547      37 -55.1206      38 -55.1457      39 -55.1819      40 -68.2828
      41 -68.8145      42 -67.7169      43 -67.2537      44 -67.7746      45 -67.6350
      46 -68.2409      47 -67.7212      48 -68.3100      49 -68.3775      50 -68.0262
      51 -67.7831      52 -67.2104      53 -67.3081      54 -67.7806      55 -68.0598
      56 -68.1137      57 -67.6848      58 -67.4615      59 -67.4362      60 -68.0386
      61 -67.9298      62 -67.0624      63 -67.4392      64 -66.8555      65 -67.6194
      66 -68.6388      67 -68.2446      68 -68.1713      69 -68.2373      70 -68.3583
      71 -68.2012      72 -67.4318      73 -67.2721      74 -67.7356      75 -67.6139
      76 -68.4564      77 -68.0574      78 -68.1420      79 -68.2640
```

The point-charge model gives +0.188 eV for the images. Beyond 5.63 Å the 53 far atoms' potentials differ from the model's by +0.202 V, with a scatter of 0.152 V. So E_corr = 0.188 − (+1)(0.202) = −0.014 eV.

E_defect − E_perfect = −967.7469 − (−981.3977) = 13.651 eV.

With the second sampling of k the same atoms gave this.

```
   1 F= -.96767980E+03 E0= -.96767980E+03  d E =-.801520E-45  mag=    -3.0000
```

There the difference is −967.6798 − (−981.3577) = 13.678 eV. The error bar is √(0.027² + 0.152² + 0.001²), which is rounded to 0.16 eV.

Against the pure elements, with E_F = 0, E_f = 13.651 + (−0.014) + (−12.067) + (+1)(2.191) = 3.76 ± 0.16 eV. It becomes 3.76 + (−1.87) = 1.89 eV when fixed by the rival phases.

##### Charge 0, from Cr3

VASP printed this energy after each step of the relaxation, in eV, and then these last iterations.

```
   1 F= -.96399912E+03 E0= -.96399912E+03  d E =-.163078E-11  mag=     2.0002
   1 F= -.96485626E+03 E0= -.96485626E+03  d E =-.964856E+03  mag=     2.0001
   2 F= -.96494777E+03 E0= -.96494777E+03  d E =-.964948E+03  mag=     2.0000
   3 F= -.96501674E+03 E0= -.96501674E+03  d E =-.965017E+03  mag=     2.0000
   4 F= -.96515967E+03 E0= -.96515967E+03  d E =-.965160E+03  mag=     1.9998
   5 F= -.96514665E+03 E0= -.96514665E+03  d E =-.965147E+03  mag=     2.0003
   6 F= -.96524620E+03 E0= -.96524620E+03  d E =-.965246E+03  mag=     2.0000
   7 F= -.96528725E+03 E0= -.96528725E+03  d E =-.965287E+03  mag=     2.0001
   8 F= -.96533883E+03 E0= -.96533883E+03  d E =-.965339E+03  mag=     1.9999
   9 F= -.96536068E+03 E0= -.96536068E+03  d E =-.965361E+03  mag=     2.0000
  10 F= -.96536765E+03 E0= -.96536765E+03  d E =-.965368E+03  mag=     2.0000
  11 F= -.96537395E+03 E0= -.96537395E+03  d E =-.965374E+03  mag=     2.0000
  12 F= -.96537534E+03 E0= -.96537534E+03  d E =-.965375E+03  mag=     1.9999
   1 F= -.96537546E+03 E0= -.96537546E+03  d E =-.384175E-18  mag=     2.0000

       N       E                     dE             d eps       ncg     rms          rms(c)
...
DAV:   4    -0.965369660135E+03    0.49055E-01   -0.23547E-01  1688   0.238E+00    0.583E-01
DAV:   5    -0.965376083671E+03   -0.64235E-02   -0.75903E-02  1896   0.795E-01    0.459E-01
DAV:   6    -0.965376154172E+03   -0.70501E-04   -0.88250E-03  2048   0.330E-01    0.309E-01
DAV:   7    -0.965375800709E+03    0.35346E-03   -0.33327E-03  1648   0.221E-01    0.199E-01
DAV:   8    -0.965375517095E+03    0.28361E-03   -0.16338E-03  1280   0.107E-01    0.851E-02
DAV:   9    -0.965375461205E+03    0.55890E-04   -0.34174E-04   688   0.719E-02
   1 F= -.96537546E+03 E0= -.96537546E+03  d E =-.384175E-18  mag=     2.0000

  free  energy   TOTEN  =      -965.37546121 eV
  energy  without entropy=     -965.37546121  energy(sigma->0) =     -965.37546121
```

It has 3 holes more than the nominal charges would give. It started from PET-OMat's structure, with the bonds round one or two ions bent to hold the extra charge, slightly shaken. In 14 steps F fell by 1.38 eV, E0 ended at −965.3755 eV, and the largest force ended at 0.039 eV/Å. The cell's moment is 2.00 μB, against 0.00 without the defect. The relaxation and the second sampling of k took 24 min of wall time on 16 CPU cores.

Its atoms are Li 1 to 16, Cr 17 to 31, As 32 to 39 and Br 40 to 79. These are the relaxed atoms nearest to the defect, and any others that moved far, with the moments that VASP found in their spheres.

| Atom | From the defect (Å) | Offset x, y, z (Å) | Moved (Å) | Moment (μB) |
|---|---|---|---|---|
| Br40 | 1.97 | 0.91 −1.10 1.36 | 0.71 | 0.01 |
| As34 | 2.30 | 1.12 1.38 1.45 | 0.36 | 0.11 |
| Br45 | 2.58 | −1.15 −1.80 −1.46 | 0.11 | −0.01 |
| Br59 | 2.75 | −1.14 1.86 −1.67 | 0.16 | −0.01 |
| Br48 | 2.77 | 2.15 0.15 −1.74 | 0.22 | 0.03 |
| As35 | 2.78 | −2.34 0.37 1.47 | 0.24 | −0.52 |
| Li2 | 3.50 | 2.95 −1.85 −0.39 | 0.33 | 0.00 |
| Cr23 | 3.61 | 3.11 1.82 −0.15 | 0.15 | −3.19 |
| Cr29 | 3.61 | −1.03 1.92 2.88 | 0.09 | 3.09 |
| Li7 | 3.70 | −1.85 −0.06 −3.20 | 0.17 | 0.00 |
| Cr19 | 3.74 | −3.17 1.98 −0.19 | 0.13 | 3.00 |
| Cr28 | 3.94 | 2.35 0.01 3.16 | 0.25 | −3.11 |
| Li6 | 3.95 | −3.31 −2.12 −0.36 | 0.22 | 0.00 |
| Br41 | 4.40 | −2.00 3.69 1.32 | 0.11 | −0.07 |
| Cr24 | 5.16 | −4.19 −0.10 3.01 | 0.13 | 2.92 |

These pairs are much closer than any of their kind in the perfect crystal: Br–As at 2.49 Å.

VASP's levels round the last filled one were these, in eV.

```
 spin component 1
 k-point     1 :       0.2300   -0.2300   -0.2920
  band No.  band energies     occupation
    269       1.6931      1.00000
    270       1.8293      1.00000
    271       1.8823      1.00000
    272       1.9207      1.00000
    273       2.0071      1.00000
    274       2.0498      1.00000
    275       2.7117      0.00000
    276       3.4110      0.00000
    277       3.6640      0.00000
    278       3.6992      0.00000
    279       3.7334      0.00000
    280       3.8386      0.00000
 spin component 2
 k-point     1 :       0.2300   -0.2300   -0.2920
  band No.  band energies     occupation
    267       1.8252      1.00000
    268       1.8922      1.00000
    269       1.9390      1.00000
    270       2.0029      1.00000
    271       2.0525      1.00000
    272       2.1749      1.00000
    273       3.5630      0.00000
    274       3.6704      0.00000
    275       3.6962      0.00000
    276       3.8018      0.00000
    277       3.8493      0.00000
    278       3.8907      0.00000
```

The mean potential at the atoms differs from the perfect cell's so that +0.145 eV is added to each, and the perfect cell's highest filled level, 2.165 eV, is taken away. The shares are from VASP's projections on the atoms.

| Spin | Band | Level (eV) | Filling | Atoms spanned | Largest shares |
|---|---|---|---|---|---|
| up | 274 | 0.03 | 1.00 | 11.6 | As38 20%, As37 16%, Cr21 7% |
| up | 275 | 0.69 | 0.00 | 4.9 | Cr24 31%, Cr19 25%, As35 17% |
| up | 276 | 1.39 | 0.00 | 2.6 | Cr29 61%, Cr30 9%, As34 6% |
| down | 272 | 0.16 | 1.00 | 8.1 | Cr18 20%, As35 19%, As32 17% |
| down | 273 | 1.54 | 0.00 | 2.8 | Cr18 59%, As32 6%, Br71 4% |

E_defect − E_perfect = −965.3755 − (−981.3977) = 16.022 eV.

With the second sampling of k the same atoms gave this.

```
   1 F= -.96531203E+03 E0= -.96531203E+03  d E =-.241419E-25  mag=     2.0000
```

There the difference is −965.3120 − (−981.3577) = 16.046 eV. The error bar is √(0.023² + 0.001²), which is rounded to 0.03 eV.

Against the pure elements, with E_F = 0, E_f = 16.022 + (−12.067) = 3.95 ± 0.03 eV. It becomes 3.95 + (−1.87) = 2.09 eV when fixed by the rival phases.

##### Charge 0, another start

VASP printed this energy after each step of the relaxation, in eV, and then these last iterations.

```
   1 F= -.96315201E+03 E0= -.96315201E+03  d E =-.142257E-07  mag=    -4.0000
   1 F= -.96447562E+03 E0= -.96447562E+03  d E =-.964476E+03  mag=    -4.0002
   2 F= -.96468344E+03 E0= -.96468344E+03  d E =-.964683E+03  mag=    -4.0001
   3 F= -.96474676E+03 E0= -.96474676E+03  d E =-.964747E+03  mag=    -4.0000
   4 F= -.96478245E+03 E0= -.96478245E+03  d E =-.964782E+03  mag=    -3.9998
   5 F= -.96484713E+03 E0= -.96484713E+03  d E =-.964847E+03  mag=    -4.0000
   6 F= -.96490161E+03 E0= -.96490161E+03  d E =-.964902E+03  mag=    -4.0002
   7 F= -.96504256E+03 E0= -.96504256E+03  d E =-.965043E+03  mag=    -3.9999
   8 F= -.96520545E+03 E0= -.96520545E+03  d E =-.965205E+03  mag=    -4.0000
   9 F= -.96524223E+03 E0= -.96524223E+03  d E =-.965242E+03  mag=    -4.0000
  10 F= -.96527065E+03 E0= -.96527065E+03  d E =-.965271E+03  mag=    -4.0000
  11 F= -.96517495E+03 E0= -.96517495E+03  d E =-.965175E+03  mag=    -4.0000
  12 F= -.96529471E+03 E0= -.96529471E+03  d E =-.965295E+03  mag=    -4.0000
  13 F= -.96530550E+03 E0= -.96530550E+03  d E =-.965305E+03  mag=    -4.0001
  14 F= -.96530846E+03 E0= -.96530846E+03  d E =-.965308E+03  mag=    -4.0000
  15 F= -.96530965E+03 E0= -.96530965E+03  d E =-.965310E+03  mag=    -4.0000
  16 F= -.96530982E+03 E0= -.96530982E+03  d E =-.965310E+03  mag=    -4.0000
   1 F= -.96530955E+03 E0= -.96530955E+03  d E =-.668872E-27  mag=    -4.0000

       N       E                     dE             d eps       ncg     rms          rms(c)
...
DAV:   4    -0.965302110761E+03    0.51741E-01   -0.25178E-01  1704   0.248E+00    0.578E-01
DAV:   5    -0.965310425325E+03   -0.83146E-02   -0.92529E-02  1848   0.808E-01    0.516E-01
DAV:   6    -0.965310592961E+03   -0.16764E-03   -0.75098E-03  1912   0.326E-01    0.346E-01
DAV:   7    -0.965310031321E+03    0.56164E-03   -0.34333E-03  1768   0.236E-01    0.212E-01
DAV:   8    -0.965309606998E+03    0.42432E-03   -0.17211E-03  1352   0.118E-01    0.785E-02
DAV:   9    -0.965309554934E+03    0.52064E-04   -0.72060E-04   984   0.871E-02
   1 F= -.96530955E+03 E0= -.96530955E+03  d E =-.668872E-27  mag=    -4.0000

  free  energy   TOTEN  =      -965.30955493 eV
  energy  without entropy=     -965.30955493  energy(sigma->0) =     -965.30955493
```

It has 3 holes more than the nominal charges would give. It started from PET-MAD's structure, with the bonds round one or two ions bent to hold the extra charge, slightly shaken. In 18 steps F fell by 2.16 eV, E0 ended at −965.3095 eV, and the largest force ended at 0.030 eV/Å. The cell's moment is −4.00 μB, against 0.00 without the defect. The relaxation and the second sampling of k took 157 min of wall time on 16 CPU cores.

Its atoms are Li 1 to 16, Cr 17 to 31, As 32 to 39 and Br 40 to 79. These are the relaxed atoms nearest to the defect, and any others that moved far, with the moments that VASP found in their spheres.

| Atom | From the defect (Å) | Offset x, y, z (Å) | Moved (Å) | Moment (μB) |
|---|---|---|---|---|
| Br41 | 1.92 | 0.98 1.05 1.28 | 0.79 | −0.02 |
| As35 | 2.28 | 1.10 −1.38 1.44 | 0.32 | −0.15 |
| Br64 | 2.67 | −0.94 1.93 −1.60 | 0.11 | −0.01 |
| As32 | 2.80 | −2.37 −0.28 1.45 | 0.39 | −0.41 |
| Br58 | 2.80 | −1.09 −1.97 −1.67 | 0.24 | −0.01 |
| Br59 | 2.87 | 2.30 −0.25 −1.71 | 0.24 | 0.02 |
| Cr24 | 3.60 | −0.98 −1.82 2.95 | 0.14 | 3.18 |
| Cr30 | 3.65 | −3.06 −1.99 −0.16 | 0.25 | 3.00 |
| Cr19 | 3.74 | 3.26 −1.83 −0.02 | 0.16 | −3.17 |
| Cr29 | 3.89 | 2.32 0.01 3.13 | 0.24 | 3.08 |
| Li7 | 3.91 | 1.16 −1.95 −3.18 | 0.13 | 0.00 |
| Li10 | 3.98 | −0.23 3.96 −0.39 | 0.38 | 0.00 |
| Li6 | 4.01 | −0.22 −3.98 −0.49 | 0.44 | 0.00 |
| Li5 | 4.32 | 3.08 2.01 −2.28 | 0.08 | 0.00 |

These pairs are much closer than any of their kind in the perfect crystal: Br–As at 2.45 Å.

VASP's levels round the last filled one were these, in eV.

```
 spin component 1
 k-point     1 :       0.2300   -0.2300   -0.2920
  band No.  band energies     occupation
    266       1.8192      1.00000
    267       1.8614      1.00000
    268       1.9181      1.00000
    269       1.9543      1.00000
    270       1.9828      1.00000
    271       2.0375      1.00000
    272       3.2519      0.00000
    273       3.5435      0.00000
    274       3.6491      0.00000
    275       3.6645      0.00000
    276       3.7373      0.00000
    277       3.7898      0.00000
 spin component 2
 k-point     1 :       0.2300   -0.2300   -0.2920
  band No.  band energies     occupation
    270       1.8253      1.00000
    271       1.8982      1.00000
    272       1.9556      1.00000
    273       1.9970      1.00000
    274       2.0210      1.00000
    275       2.2112      1.00000
    276       3.6087      0.00000
    277       3.6675      0.00000
    278       3.7057      0.00000
    279       3.7557      0.00000
    280       3.7987      0.00000
    281       3.8359      0.00000
```

The mean potential at the atoms differs from the perfect cell's so that +0.139 eV is added to each, and the perfect cell's highest filled level, 2.165 eV, is taken away. The shares are from VASP's projections on the atoms.

| Spin | Band | Level (eV) | Filling | Atoms spanned | Largest shares |
|---|---|---|---|---|---|
| up | 271 | 0.01 | 1.00 | 15.1 | As38 17%, As37 13%, Cr21 7% |
| up | 272 | 1.23 | 0.00 | 5.4 | Cr30 32%, As32 24%, Cr18 13% |
| down | 275 | 0.19 | 1.00 | 7.9 | As32 22%, Cr28 18%, Cr18 17% |
| down | 276 | 1.58 | 0.00 | 5.1 | Cr28 35%, Cr18 25%, Cr30 7% |

E_defect − E_perfect = −965.3095 − (−981.3977) = 16.088 eV.

With the second sampling of k the same atoms gave this.

```
   1 F= -.96525004E+03 E0= -.96525004E+03  d E =-.508732E-24  mag=    -4.0000
```

There the difference is −965.2500 − (−981.3577) = 16.108 eV. The error bar is √(0.019² + 0.001²), which is rounded to 0.02 eV.

Against the pure elements, with E_F = 0, E_f = 16.088 + (−12.067) = 4.02 ± 0.02 eV. It becomes 4.02 + (−1.87) = 2.15 eV when fixed by the rival phases. The first start shown for this charge has a formation energy lower by 0.066 eV, and that one counts.

##### Charge −1

VASP printed this energy after each step of the relaxation, in eV, and then these last iterations.

```
   1 F= -.96158434E+03 E0= -.96158434E+03  d E =-.198158E-62  mag=    -2.9999
   1 F= -.96230462E+03 E0= -.96230462E+03  d E =-.962305E+03  mag=    -2.9997
   2 F= -.96240951E+03 E0= -.96240951E+03  d E =-.962410E+03  mag=    -3.0000
   3 F= -.96249112E+03 E0= -.96249112E+03  d E =-.962491E+03  mag=    -2.9999
   4 F= -.96260706E+03 E0= -.96260706E+03  d E =-.962607E+03  mag=    -3.0000
   5 F= -.96259041E+03 E0= -.96259041E+03  d E =-.962590E+03  mag=    -3.0000
   6 F= -.96278220E+03 E0= -.96278220E+03  d E =-.962782E+03  mag=    -3.0000
   7 F= -.96283257E+03 E0= -.96283257E+03  d E =-.962833E+03  mag=    -3.0000
   8 F= -.96285810E+03 E0= -.96285810E+03  d E =-.962858E+03  mag=    -3.0000
   9 F= -.96286241E+03 E0= -.96286241E+03  d E =-.962862E+03  mag=    -3.0000
  10 F= -.96286511E+03 E0= -.96286511E+03  d E =-.962865E+03  mag=    -3.0000
  11 F= -.96286700E+03 E0= -.96286700E+03  d E =-.962867E+03  mag=    -2.9999
   1 F= -.96286755E+03 E0= -.96286755E+03  d E =-.129724E-72  mag=    -3.0000

       N       E                     dE             d eps       ncg     rms          rms(c)
...
DAV:   3    -0.962904975289E+03    0.20982E+00   -0.24381E-01  1824   0.324E+00    0.147E+00
DAV:   4    -0.962859997021E+03    0.44978E-01   -0.21834E-01  1696   0.221E+00    0.591E-01
DAV:   5    -0.962867365204E+03   -0.73682E-02   -0.71605E-02  1920   0.713E-01    0.463E-01
DAV:   6    -0.962867807612E+03   -0.44241E-03   -0.68497E-03  1944   0.289E-01    0.313E-01
DAV:   7    -0.962867699704E+03    0.10791E-03   -0.29006E-03  1552   0.208E-01    0.198E-01
DAV:   8    -0.962867548350E+03    0.15135E-03   -0.11279E-03  1200   0.945E-02
   1 F= -.96286755E+03 E0= -.96286755E+03  d E =-.129724E-72  mag=    -3.0000

  free  energy   TOTEN  =      -962.86754835 eV
  energy  without entropy=     -962.86754835  energy(sigma->0) =     -962.86754835
```

It has 2 holes more than the nominal charges would give. It started from the perfect crystal's positions, with the bonds round one or two ions bent to hold the extra charge, slightly shaken. In 13 steps F fell by 1.28 eV, E0 ended at −962.8676 eV, and the largest force ended at 0.036 eV/Å. The cell's moment is −3.00 μB, against 0.00 without the defect. The relaxation and the second sampling of k took 41 min of wall time on 16 CPU cores.

Its atoms are Li 1 to 16, Cr 17 to 31, As 32 to 39 and Br 40 to 79. These are the relaxed atoms nearest to the defect, and any others that moved far, with the moments that VASP found in their spheres.

| Atom | From the defect (Å) | Offset x, y, z (Å) | Moved (Å) | Moment (μB) |
|---|---|---|---|---|
| As32 | 1.89 | −1.43 −0.28 1.21 | 0.65 | −0.25 |
| As35 | 2.22 | 0.79 −1.45 1.48 | 0.39 | −0.14 |
| Br59 | 2.59 | 2.06 −0.16 −1.56 | 0.12 | 0.02 |
| Br64 | 2.74 | −0.85 2.00 −1.66 | 0.08 | −0.01 |
| Br41 | 2.99 | 1.28 2.14 1.65 | 0.45 | −0.02 |
| Br58 | 3.07 | −1.16 −2.28 −1.69 | 0.48 | −0.02 |
| Cr19 | 3.55 | 3.07 −1.77 0.01 | 0.25 | −3.20 |
| Cr30 | 3.57 | −2.96 −1.99 0.02 | 0.17 | 3.19 |
| Cr29 | 3.61 | 2.12 0.22 2.92 | 0.19 | 3.10 |
| Li10 | 3.65 | 0.06 3.65 −0.05 | 0.35 | 0.00 |
| Li7 | 3.80 | 1.07 −1.96 −3.08 | 0.24 | 0.00 |
| Cr24 | 3.86 | −0.94 −2.01 3.15 | 0.14 | 3.22 |
| Li6 | 4.02 | −0.11 −4.01 −0.20 | 0.13 | 0.00 |
| Li5 | 4.26 | 3.07 1.98 −2.19 | 0.06 | 0.00 |

These pairs are much closer than any of their kind in the perfect crystal: As–As at 2.53 Å.

VASP's levels round the last filled one were these, in eV.

```
 spin component 1
 k-point     1 :       0.2300   -0.2300   -0.2920
  band No.  band energies     occupation
    267       1.7952      1.00000
    268       1.8568      1.00000
    269       1.8926      1.00000
    270       1.9202      1.00000
    271       1.9839      1.00000
    272       1.9964      1.00000
    273       3.5848      0.00000
    274       3.6284      0.00000
    275       3.7141      0.00000
    276       3.7759      0.00000
    277       3.8059      0.00000
    278       3.8952      0.00000
 spin component 2
 k-point     1 :       0.2300   -0.2300   -0.2920
  band No.  band energies     occupation
    270       1.8549      1.00000
    271       1.8971      1.00000
    272       1.9287      1.00000
    273       1.9630      1.00000
    274       2.0050      1.00000
    275       2.2690      1.00000
    276       2.8541      0.00000
    277       3.6293      0.00000
    278       3.6370      0.00000
    279       3.7466      0.00000
    280       3.7842      0.00000
    281       3.8088      0.00000
```

The mean potential at the atoms differs from the perfect cell's so that +0.126 eV is added to each, and the perfect cell's highest filled level, 2.165 eV, is taken away. The shares are from VASP's projections on the atoms.

| Spin | Band | Level (eV) | Filling | Atoms spanned | Largest shares |
|---|---|---|---|---|---|
| up | 272 | −0.04 | 1.00 | 20.8 | Cr30 10%, As34 9%, As38 9% |
| up | 273 | 1.55 | 0.00 | 3.8 | Cr21 42%, Cr22 29%, Br46 4% |
| down | 275 | 0.23 | 1.00 | 5.4 | As32 37%, As35 18%, Cr30 8% |
| down | 276 | 0.82 | 0.00 | 3.8 | Cr18 48%, Cr19 12%, As32 8% |

VASP's potentials at the atoms were these, in eV.

```
       1 -29.1810       2 -29.6055       3 -29.4740       4 -29.2080       5 -28.9174
       6 -29.3052       7 -29.1440       8 -29.0793       9 -28.8275      10 -29.1495
      11 -29.4214      12 -28.7825      13 -29.0668      14 -29.6203      15 -29.4512
      16 -29.0487      17-158.6461      18-159.0175      19-158.7104      20-158.6295
      21-158.9415      22-158.7258      23-158.6493      24-158.5516      25-158.8660
      26-158.7094      27-158.6876      28-158.6116      29-158.9169      30-158.6362
      31-158.6310      32 -55.7879      33 -55.3491      34 -55.3760      35 -55.8345
      36 -55.3455      37 -55.3034      38 -55.3255      39 -55.3569      40 -68.1646
      41 -66.9688      42 -67.4403      43 -67.4190      44 -67.8813      45 -67.6675
      46 -68.3627      47 -67.8986      48 -68.2556      49 -68.3072      50 -68.2087
      51 -68.0129      52 -67.3926      53 -67.3051      54 -67.8204      55 -67.6816
      56 -68.2766      57 -67.8420      58 -67.3185      59 -67.5307      60 -68.1359
      61 -68.0708      62 -67.2188      63 -67.4107      64 -66.7885      65 -67.7913
      66 -68.2658      67 -67.9948      68 -68.1193      69 -68.3700      70 -68.1584
      71 -68.0974      72 -67.3311      73 -67.3671      74 -67.7938      75 -67.7049
      76 -68.4892      77 -67.9155      78 -68.3141      79 -68.4035
```

The point-charge model gives +0.188 eV for the images. Beyond 5.63 Å the 52 far atoms' potentials differ from the model's by +0.126 V, with a scatter of 0.066 V. So E_corr = 0.188 − (−1)(0.126) = +0.314 eV.

E_defect − E_perfect = −962.8676 − (−981.3977) = 18.530 eV.

With the second sampling of k the same atoms gave this.

```
   1 F= -.96282373E+03 E0= -.96282373E+03  d E =-.717891E-11  mag=    -3.0000
```

There the difference is −962.8237 − (−981.3577) = 18.534 eV. The error bar is √(0.004² + 0.066² + 0.001²), which is rounded to 0.07 eV.

Against the pure elements, with E_F = 0, E_f = 18.530 + (0.314) + (−12.067) + (−1)(2.191) = 4.59 ± 0.07 eV. It becomes 4.59 + (−1.87) = 2.72 eV when fixed by the rival phases.

##### Charge −2

VASP printed this energy after each step of the relaxation, in eV, and then these last iterations.

```
   1 F= -.95888396E+03 E0= -.95888331E+03  d E =-.129866E-02  mag=    -4.0007
   1 F= -.95953627E+03 E0= -.95953627E+03  d E =-.959536E+03  mag=    -3.9986
   2 F= -.95967905E+03 E0= -.95967905E+03  d E =-.959679E+03  mag=    -4.0003
   3 F= -.95977795E+03 E0= -.95977795E+03  d E =-.959778E+03  mag=    -4.0001
   4 F= -.95992366E+03 E0= -.95992366E+03  d E =-.959924E+03  mag=    -4.0005
   5 F= -.95968465E+03 E0= -.95968465E+03  d E =-.959685E+03  mag=    -3.9999
   6 F= -.96004931E+03 E0= -.96004931E+03  d E =-.960049E+03  mag=    -4.0000
   7 F= -.96014935E+03 E0= -.96014935E+03  d E =-.960149E+03  mag=    -4.0004
   8 F= -.96018958E+03 E0= -.96018958E+03  d E =-.960190E+03  mag=    -3.9999
   9 F= -.96021113E+03 E0= -.96021113E+03  d E =-.960211E+03  mag=    -3.9999
  10 F= -.96022885E+03 E0= -.96022885E+03  d E =-.960229E+03  mag=    -3.9999
  11 F= -.96023271E+03 E0= -.96023271E+03  d E =-.960233E+03  mag=    -4.0000
  12 F= -.96023605E+03 E0= -.96023605E+03  d E =-.960236E+03  mag=    -4.0000
  13 F= -.96024020E+03 E0= -.96024020E+03  d E =-.960240E+03  mag=    -3.9998
  14 F= -.96024350E+03 E0= -.96024350E+03  d E =-.960243E+03  mag=    -4.0002
   1 F= -.96024469E+03 E0= -.96024469E+03  d E =-.138400E-14  mag=    -4.0000

       N       E                     dE             d eps       ncg     rms          rms(c)
...
DAV:   2    -0.960392620563E+03    0.42452E-01   -0.74057E-01  1576   0.390E+00    0.237E+00
DAV:   3    -0.960266778678E+03    0.12584E+00   -0.15998E-01  1936   0.250E+00    0.110E+00
DAV:   4    -0.960240702646E+03    0.26076E-01   -0.13852E-01  1688   0.167E+00    0.420E-01
DAV:   5    -0.960244625346E+03   -0.39227E-02   -0.38838E-02  1888   0.540E-01    0.360E-01
DAV:   6    -0.960244815830E+03   -0.19048E-03   -0.41297E-03  1760   0.212E-01    0.237E-01
DAV:   7    -0.960244688728E+03    0.12710E-03   -0.13582E-03  1040   0.141E-01
   1 F= -.96024469E+03 E0= -.96024469E+03  d E =-.138400E-14  mag=    -4.0000

  free  energy   TOTEN  =      -960.24468873 eV
  energy  without entropy=     -960.24468873  energy(sigma->0) =     -960.24468873
```

It has 1 hole more than the nominal charges would give. It started from the perfect crystal's positions, with the bonds round one or two ions bent to hold the extra charge, slightly shaken. In 16 steps F fell by 1.36 eV, E0 ended at −960.2447 eV, and the largest force ended at 0.044 eV/Å. The cell's moment is −4.00 μB, against 0.00 without the defect. The relaxation and the second sampling of k took 43 min of wall time on 16 CPU cores.

Its atoms are Li 1 to 16, Cr 17 to 31, As 32 to 39 and Br 40 to 79. These are the relaxed atoms nearest to the defect, and any others that moved far, with the moments that VASP found in their spheres.

| Atom | From the defect (Å) | Offset x, y, z (Å) | Moved (Å) | Moment (μB) |
|---|---|---|---|---|
| As32 | 1.78 | −1.25 −0.33 1.23 | 0.82 | −0.37 |
| As35 | 2.27 | 0.89 −1.50 1.45 | 0.30 | −0.14 |
| Br59 | 2.61 | 2.09 −0.17 −1.55 | 0.09 | 0.03 |
| Br64 | 2.72 | −0.86 1.98 −1.66 | 0.08 | −0.01 |
| Br41 | 3.02 | 1.31 2.14 1.67 | 0.48 | −0.03 |
| Br58 | 3.08 | −1.18 −2.29 −1.70 | 0.49 | −0.04 |
| Cr30 | 3.55 | −2.97 −1.95 0.06 | 0.16 | 3.29 |
| Li10 | 3.56 | 0.06 3.56 −0.02 | 0.45 | 0.00 |
| Cr19 | 3.60 | 3.11 −1.80 0.03 | 0.20 | −3.24 |
| Cr29 | 3.63 | 2.15 0.19 2.92 | 0.15 | 3.09 |
| Li7 | 3.73 | 1.03 −1.93 −3.02 | 0.32 | 0.00 |
| Cr24 | 3.83 | −0.90 −2.01 3.13 | 0.13 | 3.23 |
| Li6 | 3.95 | −0.08 −3.95 −0.16 | 0.10 | 0.00 |
| Li5 | 4.28 | 3.06 1.97 −2.24 | 0.07 | 0.00 |

These pairs are much closer than any of their kind in the perfect crystal: As–As at 2.45 Å.

VASP's levels round the last filled one were these, in eV.

```
 spin component 1
 k-point     1 :       0.2300   -0.2300   -0.2920
  band No.  band energies     occupation
    267       1.8286      1.00000
    268       1.8498      1.00000
    269       1.8811      1.00000
    270       1.9734      1.00000
    271       2.0272      1.00000
    272       2.1518      1.00000
    273       3.5307      0.00000
    274       3.6592      0.00000
    275       3.7040      0.00000
    276       3.7381      0.00000
    277       3.8289      0.00000
    278       3.8973      0.00000
 spin component 2
 k-point     1 :       0.2300   -0.2300   -0.2920
  band No.  band energies     occupation
    271       1.8459      1.00000
    272       1.8740      1.00000
    273       2.0458      1.00000
    274       2.1516      1.00000
    275       2.4060      1.00000
    276       2.4976      1.00000
    277       3.5592      0.00000
    278       3.6897      0.00000
    279       3.7025      0.00000
    280       3.7879      0.00000
    281       3.8232      0.00000
    282       3.9339      0.00000
```

The mean potential at the atoms differs from the perfect cell's so that +0.086 eV is added to each, and the perfect cell's highest filled level, 2.165 eV, is taken away. The shares are from VASP's projections on the atoms.

| Spin | Band | Level (eV) | Filling | Atoms spanned | Largest shares |
|---|---|---|---|---|---|
| up | 272 | 0.07 | 1.00 | 8 | Cr30 29%, As33 10%, As34 9% |
| up | 273 | 1.45 | 0.00 | 3.8 | Cr21 39%, Cr22 32%, Br46 3% |
| down | 275 | 0.33 | 1.00 | 6 | Cr18 32%, As32 22%, Cr19 8% |
| down | 276 | 0.42 | 1.00 | 6.2 | As32 28%, Cr18 24%, As35 13% |
| down | 277 | 1.48 | 0.00 | 3.6 | Cr25 45%, Cr26 26%, Br56 4% |

VASP's potentials at the atoms were these, in eV.

```
       1 -29.2223       2 -29.4290       3 -29.5212       4 -29.2410       5 -28.9353
       6 -29.3605       7 -29.1796       8 -29.0882       9 -28.8447      10 -29.1713
      11 -29.2192      12 -28.7951      13 -29.0928      14 -29.6328      15 -29.4980
      16 -29.1145      17-158.7178      18-157.4158      19-158.4390      20-158.7217
      21-158.9988      22-158.8099      23-158.4890      24-158.2978      25-158.9338
      26-158.8072      27-158.7660      28-158.4565      29-158.8550      30-158.2804
      31-158.7217      32 -55.4988      33 -54.9524      34 -55.2147      35 -55.5581
      36 -55.4287      37 -55.3978      38 -55.4127      39 -55.4287      40 -68.0786
      41 -66.9944      42 -67.4256      43 -67.4937      44 -67.8548      45 -67.6976
      46 -68.4336      47 -67.9868      48 -68.1490      49 -68.2713      50 -68.2811
      51 -68.1079      52 -67.4500      53 -67.3159      54 -67.7864      55 -67.5430
      56 -68.3640      57 -67.9192      58 -67.2890      59 -67.5047      60 -68.2447
      61 -68.1395      62 -67.3169      63 -67.3577      64 -66.8621      65 -67.8363
      66 -68.1808      67 -67.4460      68 -68.1800      69 -68.4362      70 -68.0926
      71 -67.9302      72 -67.2990      73 -67.4554      74 -67.8644      75 -67.7312
      76 -68.2351      77 -67.8576      78 -68.3512      79 -68.4754
```

The point-charge model gives +0.751 eV for the images. Beyond 5.63 Å the 52 far atoms' potentials differ from the model's by +0.060 V, with a scatter of 0.100 V. So E_corr = 0.751 − (−2)(0.060) = +0.871 eV.

E_defect − E_perfect = −960.2447 − (−981.3977) = 21.153 eV.

With the second sampling of k the same atoms gave this.

```
   1 F= -.96021288E+03 E0= -.96021288E+03  d E =-.103315E-17  mag=    -4.0000
```

There the difference is −960.2129 − (−981.3577) = 21.145 eV. The error bar is √(0.008² + 0.201² + 0.001²), which is rounded to 0.20 eV.

Against the pure elements, with E_F = 0, E_f = 21.153 + (0.871) + (−12.067) + (−2)(2.191) = 5.57 ± 0.20 eV. It becomes 5.57 + (−1.87) = 3.71 eV when fixed by the rival phases.

##### Charge −3

VASP printed this energy after each step of the relaxation, in eV, and then these last iterations.

```
   1 F= -.95585804E+03 E0= -.95585804E+03  d E =-.238344E-08  mag=    -3.0043
   1 F= -.95640542E+03 E0= -.95640542E+03  d E =-.956405E+03  mag=    -2.9992
   2 F= -.95655313E+03 E0= -.95655313E+03  d E =-.956553E+03  mag=    -3.0028
   3 F= -.95664234E+03 E0= -.95664234E+03  d E =-.956642E+03  mag=    -2.9989
   4 F= -.95677724E+03 E0= -.95677724E+03  d E =-.956777E+03  mag=    -3.0001
   5 F= -.95662139E+03 E0= -.95662139E+03  d E =-.956621E+03  mag=    -2.9998
   6 F= -.95689680E+03 E0= -.95689680E+03  d E =-.956897E+03  mag=    -2.9999
   7 F= -.95698486E+03 E0= -.95698486E+03  d E =-.956985E+03  mag=    -2.9995
   8 F= -.95702701E+03 E0= -.95702701E+03  d E =-.957027E+03  mag=    -3.0000
   9 F= -.95704823E+03 E0= -.95704823E+03  d E =-.957048E+03  mag=    -3.0003
  10 F= -.95706543E+03 E0= -.95706543E+03  d E =-.957065E+03  mag=    -2.9998
  11 F= -.95706996E+03 E0= -.95706996E+03  d E =-.957070E+03  mag=    -3.0000
  12 F= -.95707312E+03 E0= -.95707312E+03  d E =-.957073E+03  mag=    -2.9999
  13 F= -.95707681E+03 E0= -.95707681E+03  d E =-.957077E+03  mag=    -3.0000
  14 F= -.95707860E+03 E0= -.95707860E+03  d E =-.957079E+03  mag=    -3.0003
  15 F= -.95707890E+03 E0= -.95707890E+03  d E =-.957079E+03  mag=    -3.0001
  16 F= -.95707923E+03 E0= -.95707923E+03  d E =-.957079E+03  mag=    -3.0000
   1 F= -.95707980E+03 E0= -.95707980E+03  d E =-.195159E-74  mag=    -3.0000

       N       E                     dE             d eps       ncg     rms          rms(c)
...
DAV:   4    -0.957074066653E+03    0.36819E-01   -0.18613E-01  1624   0.214E+00    0.500E-01
DAV:   5    -0.957080132279E+03   -0.60656E-02   -0.66200E-02  1848   0.704E-01    0.388E-01
DAV:   6    -0.957080283510E+03   -0.15123E-03   -0.65658E-03  2032   0.292E-01    0.266E-01
DAV:   7    -0.957080004274E+03    0.27924E-03   -0.23490E-03  1384   0.192E-01    0.169E-01
DAV:   8    -0.957079821780E+03    0.18249E-03   -0.12694E-03  1176   0.105E-01    0.747E-02
DAV:   9    -0.957079798955E+03    0.22825E-04   -0.34124E-04   632   0.687E-02
   1 F= -.95707980E+03 E0= -.95707980E+03  d E =-.195159E-74  mag=    -3.0000

  free  energy   TOTEN  =      -957.07979896 eV
  energy  without entropy=     -957.07979896  energy(sigma->0) =     -957.07979896
```

At this charge every ion could keep its nominal one. It started from the perfect crystal's positions, slightly shaken. In 18 steps F fell by 1.22 eV, E0 ended at −957.0798 eV, and the largest force ended at 0.033 eV/Å. The cell's moment is −3.00 μB, against 0.00 without the defect. The relaxation and the second sampling of k took 42 min of wall time on 16 CPU cores.

Its atoms are Li 1 to 16, Cr 17 to 31, As 32 to 39 and Br 40 to 79. These are the relaxed atoms nearest to the defect, and any others that moved far, with the moments that VASP found in their spheres.

| Atom | From the defect (Å) | Offset x, y, z (Å) | Moved (Å) | Moment (μB) |
|---|---|---|---|---|
| As32 | 1.81 | −1.28 −0.34 1.23 | 0.79 | −0.36 |
| As35 | 2.25 | 0.87 −1.50 1.44 | 0.31 | −0.15 |
| Br59 | 2.63 | 2.10 −0.19 −1.57 | 0.09 | 0.03 |
| Br64 | 2.73 | −0.87 1.99 −1.65 | 0.07 | −0.01 |
| Br41 | 2.97 | 1.33 2.11 1.60 | 0.43 | −0.03 |
| Br58 | 3.05 | −1.14 −2.26 −1.70 | 0.47 | −0.04 |
| Cr30 | 3.56 | −2.96 −1.97 0.04 | 0.17 | 3.27 |
| Cr19 | 3.60 | 3.11 −1.81 0.03 | 0.19 | −3.24 |
| Cr29 | 3.60 | 2.14 0.19 2.89 | 0.15 | 3.09 |
| Li10 | 3.64 | 0.04 3.64 −0.02 | 0.37 | 0.00 |
| Cr24 | 3.83 | −0.90 −2.01 3.13 | 0.12 | 3.22 |
| Li7 | 3.86 | 1.14 −1.98 −3.11 | 0.17 | 0.00 |
| Li6 | 3.97 | −0.10 −3.96 −0.17 | 0.11 | 0.00 |
| Li5 | 4.27 | 3.08 1.97 −2.20 | 0.07 | 0.00 |
| Br61 | 8.26 | −5.51 −6.00 1.37 | 0.32 | −0.02 |
| Cr21 | 8.57 | 5.38 −2.24 −6.28 | 0.07 | 3.57 |

These pairs are much closer than any of their kind in the perfect crystal: As–As at 2.46 Å.

VASP's levels round the last filled one were these, in eV.

```
 spin component 1
 k-point     1 :       0.2300   -0.2300   -0.2920
  band No.  band energies     occupation
    268       1.9228      1.00000
    269       1.9732      1.00000
    270       2.0508      1.00000
    271       2.0963      1.00000
    272       2.1542      1.00000
    273       2.8523      1.00000
    274       3.6285      0.00000
    275       3.6578      0.00000
    276       3.7876      0.00000
    277       3.8474      0.00000
    278       3.9360      0.00000
    279       3.9766      0.00000
 spin component 2
 k-point     1 :       0.2300   -0.2300   -0.2920
  band No.  band energies     occupation
    271       1.9445      1.00000
    272       1.9741      1.00000
    273       2.0020      1.00000
    274       2.0817      1.00000
    275       2.3419      1.00000
    276       2.4381      1.00000
    277       3.5962      0.00000
    278       3.6219      0.00000
    279       3.7628      0.00000
    280       3.8374      0.00000
    281       3.8864      0.00000
    282       3.9699      0.00000
```

The mean potential at the atoms differs from the perfect cell's so that +0.045 eV is added to each, and the perfect cell's highest filled level, 2.165 eV, is taken away. The shares are from VASP's projections on the atoms.

| Spin | Band | Level (eV) | Filling | Atoms spanned | Largest shares |
|---|---|---|---|---|---|
| up | 273 | 0.73 | 1.00 | 2 | Cr21 70%, Br61 8%, Br46 7% |
| up | 274 | 1.51 | 0.00 | 5.1 | Cr22 35%, Cr29 26%, Cr30 6% |
| down | 275 | 0.22 | 1.00 | 6.9 | As32 25%, Cr18 24%, As35 9% |
| down | 276 | 0.32 | 1.00 | 5.7 | Cr18 33%, As32 22%, As35 10% |
| down | 277 | 1.48 | 0.00 | 3.4 | Cr25 52%, Cr26 15%, Br56 4% |
| down | 278 | 1.50 | 0.00 | 3.9 | Cr19 48%, As35 9%, Cr18 7% |

But the nominal charges don't describe this state. The highest filled orbital is led by Cr21, where an electron's potential energy has changed by +2.0 eV, so that ion has been reduced.

VASP's potentials at the atoms were these, in eV.

```
       1 -29.2318       2 -29.2941       3 -29.4730       4 -29.0269       5 -29.0173
       6 -29.4126       7 -29.2304       8 -29.1194       9 -28.9439      10 -29.3114
      11 -29.3139      12 -28.8968      13 -29.1232      14 -29.5809      15 -29.5695
      16 -29.1048      17-158.5943      18-157.4748      19-158.5181      20-158.6088
      21-156.8414      22-158.6835      23-158.5487      24-158.3780      25-158.8847
      26-158.6134      27-158.5733      28-158.5210      29-158.9132      30-158.4026
      31-158.5596      32 -55.5546      33 -55.0169      34 -55.3053      35 -55.6424
      36 -55.3494      37 -55.3205      38 -55.2163      39 -55.0380      40 -68.1226
      41 -67.0670      42 -67.4842      43 -67.5245      44 -67.7650      45 -67.7599
      46 -67.7965      47 -67.9731      48 -68.1811      49 -68.3088      50 -68.2587
      51 -68.1175      52 -67.3766      53 -67.3857      54 -67.7731      55 -67.5606
      56 -68.3629      57 -67.6669      58 -67.3243      59 -67.5861      60 -68.2209
      61 -67.5602      62 -67.3423      63 -67.4517      64 -66.9546      65 -67.7965
      66 -68.2679      67 -67.5390      68 -68.1706      69 -68.4112      70 -68.1856
      71 -67.9821      72 -67.3985      73 -67.3970      74 -67.9356      75 -67.7908
      76 -68.3000      77 -67.9446      78 -68.2699      79 -68.4453
```

Cr21, 8.6 Å away, lies 2.1 V from the far atoms' median, and its moment has gone from 3.12 to 3.57 μB, so it holds a carrier. So the alignment leaves out Br46, Cr21, Br52, Br57, Br61, As38 and As39.

The point-charge model gives +1.690 eV for the images. Beyond 5.63 Å the 45 remaining far atoms' potentials differ from the model's by −0.023 V, with a scatter of 0.141 V. So E_corr = 1.690 − (−3)(−0.023) = +1.620 eV.

E_defect − E_perfect = −957.0798 − (−981.3977) = 24.318 eV.

With the second sampling of k the same atoms gave this.

```
   1 F= -.95705405E+03 E0= -.95705405E+03  d E =-.111477E-20  mag=    -3.0000
```

There the difference is −957.0540 − (−981.3577) = 24.304 eV. The error bar is √(0.014² + 0.422² + 0.000²), which is rounded to 0.42 eV.

Against the pure elements, with E_F = 0, E_f = 24.318 + (1.620) + (−12.067) + (−3)(2.191) = 7.30 ± 0.42 eV. It becomes 7.30 + (−1.87) = 5.43 eV when fixed by the rival phases.

##### Charge −3, another start, from Cr3

VASP printed this energy after each step of the relaxation, in eV, and then these last iterations.

```
   1 F= -.95631030E+03 E0= -.95631030E+03  d E =-.270813E-15  mag=     3.0000
   1 F= -.95675661E+03 E0= -.95675661E+03  d E =-.956757E+03  mag=     3.0000
   2 F= -.95685160E+03 E0= -.95685160E+03  d E =-.956852E+03  mag=     3.0000
   3 F= -.95689281E+03 E0= -.95689281E+03  d E =-.956893E+03  mag=     3.0000
   4 F= -.95691369E+03 E0= -.95691369E+03  d E =-.956914E+03  mag=     3.0000
   5 F= -.95692763E+03 E0= -.95692763E+03  d E =-.956928E+03  mag=     3.0000
   6 F= -.95694538E+03 E0= -.95694538E+03  d E =-.956945E+03  mag=     3.0000
   7 F= -.95695958E+03 E0= -.95695958E+03  d E =-.956960E+03  mag=     3.0000
   8 F= -.95697843E+03 E0= -.95697843E+03  d E =-.956978E+03  mag=     3.0000
   9 F= -.95699093E+03 E0= -.95699093E+03  d E =-.956991E+03  mag=     3.0000
  10 F= -.95699575E+03 E0= -.95699575E+03  d E =-.956996E+03  mag=     3.0000
  11 F= -.95699776E+03 E0= -.95699776E+03  d E =-.956998E+03  mag=     3.0000
   1 F= -.95699907E+03 E0= -.95699907E+03  d E =-.237402E-27  mag=     3.0000

       N       E                     dE             d eps       ncg     rms          rms(c)
...
DAV:   4    -0.956995620460E+03    0.27487E-01   -0.13558E-01  1616   0.183E+00    0.425E-01
DAV:   5    -0.956999775411E+03   -0.41550E-02   -0.46271E-02  1856   0.611E-01    0.368E-01
DAV:   6    -0.956999708630E+03    0.66782E-04   -0.44644E-03  1840   0.248E-01    0.237E-01
DAV:   7    -0.956999348339E+03    0.36029E-03   -0.20567E-03  1400   0.178E-01    0.144E-01
DAV:   8    -0.956999083969E+03    0.26437E-03   -0.14075E-03  1256   0.116E-01    0.598E-02
DAV:   9    -0.956999068026E+03    0.15943E-04   -0.57677E-04   824   0.756E-02
   1 F= -.95699907E+03 E0= -.95699907E+03  d E =-.237402E-27  mag=     3.0000

  free  energy   TOTEN  =      -956.99906803 eV
  energy  without entropy=     -956.99906803  energy(sigma->0) =     -956.99906803
```

At this charge every ion could keep its nominal one. It started from the perfect crystal's positions, slightly shaken. In 13 steps F fell by 0.69 eV, E0 ended at −956.9991 eV, and the largest force ended at 0.021 eV/Å. The cell's moment is 3.00 μB, against 0.00 without the defect. The relaxation and the second sampling of k took 49 min of wall time on 16 CPU cores.

Its atoms are Li 1 to 16, Cr 17 to 31, As 32 to 39 and Br 40 to 79. These are the relaxed atoms nearest to the defect, and any others that moved far, with the moments that VASP found in their spheres.

| Atom | From the defect (Å) | Offset x, y, z (Å) | Moved (Å) | Moment (μB) |
|---|---|---|---|---|
| As34 | 2.48 | 1.15 1.66 1.44 | 0.08 | 0.52 |
| As35 | 2.54 | −2.11 0.21 1.40 | 0.06 | −0.43 |
| Br45 | 2.62 | −1.00 −1.86 −1.55 | 0.11 | −0.01 |
| Br48 | 2.71 | 2.11 0.21 −1.68 | 0.20 | 0.05 |
| Br40 | 2.73 | 1.17 −1.90 1.56 | 0.19 | 0.05 |
| Br59 | 2.74 | −1.16 1.85 −1.64 | 0.16 | −0.01 |
| Li2 | 3.31 | 2.73 −1.84 −0.35 | 0.45 | 0.00 |
| Cr29 | 3.59 | −1.05 1.95 2.83 | 0.07 | 3.17 |
| Li6 | 3.63 | −3.01 −2.02 −0.12 | 0.26 | −0.01 |
| Cr23 | 3.63 | 3.08 1.92 −0.10 | 0.06 | −3.17 |
| Cr28 | 3.66 | 2.20 −0.07 2.92 | 0.08 | −3.14 |
| Li7 | 3.67 | −1.89 −0.13 −3.14 | 0.18 | 0.00 |
| Cr19 | 3.75 | −3.20 1.95 −0.10 | 0.03 | 3.24 |
| Br66 | 4.43 | 0.04 0.20 4.42 | 0.04 | −0.02 |
| Cr25 | 6.72 | −1.12 −5.95 2.90 | 0.05 | −3.56 |

VASP's levels round the last filled one were these, in eV.

```
 spin component 1
 k-point     1 :       0.2300   -0.2300   -0.2920
  band No.  band energies     occupation
    271       1.9437      1.00000
    272       1.9703      1.00000
    273       1.9881      1.00000
    274       2.0410      1.00000
    275       2.1569      1.00000
    276       2.3404      1.00000
    277       3.5728      0.00000
    278       3.6656      0.00000
    279       3.7355      0.00000
    280       3.8363      0.00000
    281       3.8727      0.00000
    282       3.9509      0.00000
 spin component 2
 k-point     1 :       0.2300   -0.2300   -0.2920
  band No.  band energies     occupation
    268       1.9096      1.00000
    269       1.9892      1.00000
    270       2.0496      1.00000
    271       2.1290      1.00000
    272       2.3254      1.00000
    273       2.8987      1.00000
    274       3.5978      0.00000
    275       3.6695      0.00000
    276       3.8255      0.00000
    277       3.8668      0.00000
    278       3.9794      0.00000
    279       4.0272      0.00000
```

The mean potential at the atoms differs from the perfect cell's so that +0.058 eV is added to each, and the perfect cell's highest filled level, 2.165 eV, is taken away. The shares are from VASP's projections on the atoms.

| Spin | Band | Level (eV) | Filling | Atoms spanned | Largest shares |
|---|---|---|---|---|---|
| up | 276 | 0.23 | 1.00 | 3.7 | As34 50%, Cr29 8%, Br40 8% |
| up | 277 | 1.47 | 0.00 | 3.7 | Cr21 41%, Cr22 31%, Br46 3% |
| down | 272 | 0.22 | 1.00 | 7.1 | As35 28%, As32 18%, Cr18 11% |
| down | 273 | 0.79 | 1.00 | 2 | Cr25 69%, Br51 8%, Br56 7% |
| down | 274 | 1.49 | 0.00 | 2.2 | Cr26 66%, Br60 6%, As39 5% |

But the nominal charges don't describe this state. The highest filled orbital is led by Cr25, where an electron's potential energy has changed by +1.9 eV, so that ion has been reduced.

VASP's potentials at the atoms were these, in eV.

```
       1 -28.9081       2 -29.1221       3 -29.2821       4 -29.1254       5 -28.8554
       6 -29.1360       7 -29.0691       8 -29.1409       9 -29.1619      10 -29.5990
      11 -29.5687      12 -29.1351      13 -29.2184      14 -29.7585      15 -29.5866
      16 -28.9526      17-158.6268      18-158.7277      19-158.3185      20-158.6534
      21-158.9451      22-158.6167      23-158.5601      24-158.0279      25-156.8593
      26-158.6905      27-158.5968      28-158.4945      29-158.6899      30-158.5937
      31-158.5977      32 -55.1040      33 -55.2939      34 -55.5587      35 -55.1006
      36 -55.2508      37 -55.0687      38 -55.4030      39 -55.3576      40 -66.9520
      41 -68.0077      42 -67.4951      43 -67.4274      44 -67.9087      45 -66.7025
      46 -68.4243      47 -67.6969      48 -67.4586      49 -68.3576      50 -68.3210
      51 -67.5220      52 -67.4260      53 -67.3138      54 -67.8979      55 -67.7283
      56 -67.7118      57 -67.9632      58 -68.1426      59 -67.2973      60 -68.3251
      61 -68.0382      62 -67.2038      63 -67.4772      64 -67.6980      65 -67.9865
      66 -68.3342      67 -67.8658      68 -68.2970      69 -68.4456      70 -68.0826
      71 -68.1135      72 -67.4213      73 -67.5440      74 -67.7498      75 -67.8310
      76 -68.2248      77 -67.9472      78 -68.3639      79 -68.4620
```

Cr25, 6.7 Å away, lies 2.1 V from the far atoms' median, and its moment has gone from −3.12 to −3.56 μB, so it holds a carrier. So the alignment leaves out Br47, Br56, Cr25, As36, As37 and Br62.

The point-charge model gives +1.690 eV for the images. Beyond 5.63 Å the 47 remaining far atoms' potentials differ from the model's by +0.019 V, with a scatter of 0.119 V. So E_corr = 1.690 − (−3)(0.019) = +1.747 eV.

E_defect − E_perfect = −956.9991 − (−981.3977) = 24.399 eV.

With the second sampling of k the same atoms gave this.

```
   1 F= -.95696663E+03 E0= -.95696663E+03  d E =-.855523E-39  mag=     3.0000
```

There the difference is −956.9666 − (−981.3577) = 24.391 eV. The error bar is √(0.008² + 0.357² + 0.001²), which is rounded to 0.36 eV.

Against the pure elements, with E_F = 0, E_f = 24.399 + (1.747) + (−12.067) + (−3)(2.191) = 7.50 ± 0.36 eV. It becomes 7.50 + (−1.87) = 5.64 eV when fixed by the rival phases. The first start shown for this charge has a formation energy lower by 0.207 eV, and that one counts.

##### Its transition levels

Its lowest states cross where E_F = (3.95 − (3.76))/1 = 0.19 eV, from +1 to 0, E_F = (4.59 − (3.95))/1 = 0.63 eV, from 0 to −1 and E_F = (5.57 − (4.59))/1 = 0.99 eV, from −1 to −2.

#### The Cr interstitial, from void 7

##### Charge +3, from void 5

VASP printed this energy after each step of the relaxation, in eV, and then these last iterations.

```
   1 F= -.10036712E+04 E0= -.10036706E+04  d E =-.124197E-02  mag=     3.0000
   1 F= -.10039185E+04 E0= -.10039184E+04  d E =-.100392E+04  mag=     3.0000
   2 F= -.10039567E+04 E0= -.10039567E+04  d E =-.100396E+04  mag=     3.0000
   3 F= -.10039710E+04 E0= -.10039709E+04  d E =-.100397E+04  mag=     3.0000
   4 F= -.10039789E+04 E0= -.10039789E+04  d E =-.100398E+04  mag=     3.0000
   5 F= -.10039819E+04 E0= -.10039819E+04  d E =-.100398E+04  mag=     3.0000
   6 F= -.10039841E+04 E0= -.10039841E+04  d E =-.100398E+04  mag=     3.0000
   1 F= -.10039852E+04 E0= -.10039852E+04  d E =-.331903E-09  mag=     3.0000

       N       E                     dE             d eps       ncg     rms          rms(c)
...
DAV:   4    -0.100397835014E+04    0.68499E-01   -0.28509E-01  1792   0.266E+00    0.631E-01
DAV:   5    -0.100398647529E+04   -0.81251E-02   -0.10298E-01  1976   0.900E-01    0.573E-01
DAV:   6    -0.100398651482E+04   -0.39531E-04   -0.10701E-02  2128   0.355E-01    0.379E-01
DAV:   7    -0.100398586994E+04    0.64487E-03   -0.48628E-03  1928   0.276E-01    0.254E-01
DAV:   8    -0.100398532906E+04    0.54089E-03   -0.17603E-03  1344   0.124E-01    0.116E-01
DAV:   9    -0.100398519574E+04    0.13332E-03   -0.84254E-04  1016   0.815E-02
   1 F= -.10039852E+04 E0= -.10039852E+04  d E =-.331903E-09  mag=     3.0000

  free  energy   TOTEN  =     -1003.98519574 eV
  energy  without entropy=    -1003.98519574  energy(sigma->0) =    -1003.98519574
```

At this charge every ion could keep its nominal one. It started from PET-OMat's structure, slightly shaken. In 8 steps F fell by 0.31 eV, E0 ended at −1003.9852 eV, and the largest force ended at 0.046 eV/Å. The cell's moment is 3.00 μB, against 0.00 without the defect. The relaxation and the second sampling of k took 21 min of wall time on 16 CPU cores.

Its atoms are Li 1 to 16, Cr 17 to 33, As 34 to 41 and Br 42 to 81. These are the relaxed atoms nearest to the defect, and any others that moved far, with the moments that VASP found in their spheres.

| Atom | From the defect (Å) | Offset x, y, z (Å) | Moved (Å) | Moment (μB) |
|---|---|---|---|---|
| Cr33 (the defect's) | 0.00 | 0.00 0.00 0.00 |  | 3.51 |
| Br64 | 2.53 | −2.06 0.02 1.47 | 0.08 | −0.02 |
| Br63 | 2.60 | 2.13 −0.06 −1.49 | 0.10 | −0.08 |
| As38 | 2.66 | −0.91 −2.05 −1.42 | 0.09 | −0.23 |
| Br55 | 2.71 | 0.98 2.04 1.49 | 0.17 | −0.01 |
| Br59 | 2.78 | 1.16 −1.99 1.56 | 0.09 | −0.04 |
| Br42 | 2.94 | −1.01 2.34 −1.47 | 0.03 | 0.06 |
| Cr26 | 3.69 | −3.16 −1.90 −0.07 | 0.08 | −3.15 |
| Cr28 | 3.72 | 1.05 −1.91 −3.01 | 0.04 | 3.20 |
| Cr22 | 3.79 | 3.29 −1.88 −0.01 | 0.09 | 3.14 |
| Li7 | 3.80 | −1.08 −1.78 3.18 | 0.27 | 0.00 |
| Cr17 | 3.86 | 0.13 −3.86 0.07 | 0.04 | 3.15 |
| Li2 | 4.07 | 0.97 2.20 −3.29 | 0.23 | 0.00 |
| Cr29 | 4.16 | 0.14 4.15 0.00 | 0.03 | −3.20 |

VASP's levels round the last filled one were these, in eV.

```
 spin component 1
 k-point     1 :       0.2300   -0.2300   -0.2920
  band No.  band energies     occupation
    282       2.0699      1.00000
    283       2.0997      1.00000
    284       2.2438      1.00000
    285       2.2545      1.00000
    286       2.3400      1.00000
    287       2.3597      1.00000
    288       2.5263      0.00000
    289       3.4616      0.00000
    290       3.7472      0.00000
    291       3.8318      0.00000
    292       3.9148      0.00000
    293       3.9741      0.00000
 spin component 2
 k-point     1 :       0.2300   -0.2300   -0.2920
  band No.  band energies     occupation
    279       2.0184      1.00000
    280       2.0707      1.00000
    281       2.1218      1.00000
    282       2.1371      1.00000
    283       2.2137      1.00000
    284       2.2618      1.00000
    285       3.8309      0.00000
    286       3.9400      0.00000
    287       3.9706      0.00000
    288       4.0776      0.00000
    289       4.1008      0.00000
    290       4.1667      0.00000
```

The mean potential at the atoms differs from the perfect cell's so that −0.090 eV is added to each, and the perfect cell's highest filled level, 2.165 eV, is taken away. The shares are from VASP's projections on the atoms.

| Spin | Band | Level (eV) | Filling | Atoms spanned | Largest shares |
|---|---|---|---|---|---|
| up | 287 | 0.11 | 1.00 | 10.8 | As40 23%, As39 14%, Cr22 8% |
| up | 288 | 0.27 | 0.00 | 9 | Cr25 21%, As34 16%, Cr31 15% |
| up | 289 | 1.21 | 0.00 | 4 | Cr33 38%, Cr23 31%, Br77 4% |
| up | 290 | 1.49 | 0.00 | 4 | Cr22 38%, Cr23 32%, Br48 3% |
| down | 284 | 0.01 | 1.00 | 18.3 | Cr21 12%, As41 10%, Cr32 10% |
| down | 285 | 1.58 | 0.00 | 2.5 | Cr19 62%, Cr18 11%, Br61 5% |

VASP's potentials at the atoms were these, in eV.

```
       1 -28.5772       2 -29.1264       3 -28.9660       4 -28.5706       5 -29.0469
       6 -29.0944       7 -29.2319       8 -28.7922       9 -28.7484      10 -29.0676
      11 -28.9414      12 -28.9020      13 -28.5948      14 -29.0743      15 -28.8908
      16 -28.4825      17-158.5030      18-158.7125      19-158.5396      20-158.6325
      21-158.3504      22-158.6367      23-158.8701      24-158.3926      25-158.8854
      26-158.6082      27-158.3200      28-158.4246      29-158.3684      30-158.6394
      31-158.7988      32-158.3148      33-157.8612      34 -55.5341      35 -55.0784
      36 -55.1634      37 -55.1155      38 -55.1665      39 -55.1040      40 -54.9594
      41 -55.0129      42 -68.2290      43 -67.6330      44 -66.9258      45 -66.9461
      46 -67.3811      47 -67.3965      48 -67.9796      49 -67.5437      50 -67.9183
      51 -68.0445      52 -67.8300      53 -67.5924      54 -66.9549      55 -67.8214
      56 -67.4447      57 -67.5357      58 -67.9568      59 -68.1096      60 -67.9396
      61 -68.1075      62 -67.6977      63 -68.5579      64 -68.1309      65 -67.2753
      66 -67.5582      67 -67.2758      68 -68.0220      69 -67.6346      70 -67.7550
      71 -67.9476      72 -67.8444      73 -67.6566      74 -66.8649      75 -66.8396
      76 -67.2939      77 -67.4980      78 -67.9340      79 -67.5961      80 -67.8486
      81 -67.9412
```

The point-charge model gives +1.690 eV for the images. Beyond 5.63 Å the 54 far atoms' potentials differ from the model's by +0.022 V, with a scatter of 0.186 V. So E_corr = 1.690 − (+3)(0.022) = +1.625 eV.

E_defect − E_perfect = −1003.9852 − (−981.3977) = −22.588 eV.

With the second sampling of k the same atoms gave this.

```
   1 F= -.10039717E+04 E0= -.10039717E+04  d E =-.740708E-11  mag=     3.0000
```

There the difference is −1003.9717 − (−981.3577) = −22.614 eV. The error bar is √(0.027² + 0.558² + 0.001²), which is rounded to 0.56 eV.

Against the pure elements, with E_F = 0, E_f = −22.588 + (1.625) − (−12.067) + (+3)(2.191) = −2.32 ± 0.56 eV. It becomes −2.32 − (−1.87) = −0.45 eV when fixed by the rival phases.

##### Charge +3, another start

VASP printed this energy after each step of the relaxation, in eV, and then these last iterations.

```
   1 F= -.99627030E+03 E0= -.99626814E+03  d E =-.431863E-02  mag=     3.0000
   1 F= -.99757990E+03 E0= -.99757761E+03  d E =-.997580E+03  mag=     3.0000
   2 F= -.99827344E+03 E0= -.99827092E+03  d E =-.998273E+03  mag=     3.0000
   1 F= -.99897271E+03 E0= -.99897036E+03  d E =-.469299E-02  mag=     3.0000
   1 F= -.99950439E+03 E0= -.99950439E+03  d E =-.298639E-05  mag=     3.0000
   1 F= -.99965871E+03 E0= -.99965871E+03  d E =-.193663E-11  mag=     3.0000
   1 F= -.10011766E+04 E0= -.10011759E+04  d E =-.135082E-02  mag=     3.0000
   1 F= -.10013845E+04 E0= -.10013845E+04  d E =-.503452E-05  mag=     3.0000
   1 F= -.10018796E+04 E0= -.10018796E+04  d E =-.702707E-13  mag=     3.0000
   1 F= -.10020869E+04 E0= -.10020869E+04  d E =-.812980E-19  mag=     3.0000
   1 F= -.10022208E+04 E0= -.10022208E+04  d E =-.850362E-30  mag=     3.0000
   1 F= -.10023267E+04 E0= -.10023267E+04  d E =-.253175E-50  mag=     3.0000
   1 F= -.10024021E+04 E0= -.10024021E+04  d E =-.501807E-46  mag=     3.0000
   1 F= -.10024599E+04 E0= -.10024599E+04  d E =-.286636E-43  mag=     3.0000
   1 F= -.10025478E+04 E0= -.10025478E+04  d E =-.128187E-43  mag=     3.0000
   1 F= -.10026278E+04 E0= -.10026278E+04  d E =-.129184E-45  mag=     3.0000
   1 F= -.10027255E+04 E0= -.10027255E+04  d E =-.870502E-39  mag=     3.0000
   1 F= -.10028885E+04 E0= -.10028885E+04  d E =-.104552E-36  mag=     3.0000
   1 F= -.10030098E+04 E0= -.10030098E+04  d E =-.922563E-36  mag=     3.0000
   1 F= -.10030617E+04 E0= -.10030617E+04  d E =-.127323E-34  mag=     3.0000
   1 F= -.10031560E+04 E0= -.10031560E+04  d E =-.858901E-27  mag=     3.0000
   1 F= -.10032087E+04 E0= -.10032087E+04  d E =-.162834E-26  mag=     3.0000
   1 F= -.10032467E+04 E0= -.10032467E+04  d E =-.155609E-16  mag=     3.0000
   1 F= -.10032632E+04 E0= -.10032632E+04  d E =-.272114E-16  mag=     3.0000
   1 F= -.10032799E+04 E0= -.10032799E+04  d E =-.294674E-23  mag=     3.0000
   1 F= -.10032931E+04 E0= -.10032931E+04  d E =-.323561E-20  mag=     3.0000
   1 F= -.10032776E+04 E0= -.10032776E+04  d E =-.199434E-15  mag=     3.0000
   1 F= -.10033017E+04 E0= -.10033017E+04  d E =-.199333E-14  mag=     3.0000
   1 F= -.10033103E+04 E0= -.10033103E+04  d E =-.181188E-11  mag=     3.0000
   1 F= -.10033204E+04 E0= -.10033204E+04  d E =-.255513E-13  mag=     3.0000
   1 F= -.10033011E+04 E0= -.10033011E+04  d E =-.206981E-31  mag=     3.0000
   1 F= -.10033689E+04 E0= -.10033689E+04  d E =-.709078E-15  mag=     3.0000
   1 F= -.10033958E+04 E0= -.10033958E+04  d E =-.229099E-16  mag=     3.0000
   1 F= -.10034022E+04 E0= -.10034022E+04  d E =-.433599E-32  mag=     3.0000
   1 F= -.10034124E+04 E0= -.10034124E+04  d E =-.284464E-28  mag=     3.0000
   1 F= -.10034191E+04 E0= -.10034191E+04  d E =-.100375E-32  mag=     3.0000
   1 F= -.10034206E+04 E0= -.10034206E+04  d E =-.515821E-33  mag=     3.0000

       N       E                     dE             d eps       ncg     rms          rms(c)
...
DAV:   8    -0.100342447833E+04    0.10497E-01   -0.18554E-02  1880   0.530E-01    0.335E-01
DAV:   9    -0.100342196362E+04    0.25147E-02   -0.14715E-02  1880   0.374E-01    0.216E-01
DAV:  10    -0.100342148503E+04    0.47859E-03   -0.36200E-03  1960   0.159E-01    0.160E-01
DAV:  11    -0.100342090143E+04    0.58360E-03   -0.87914E-04  1032   0.138E-01    0.106E-01
DAV:  12    -0.100342048692E+04    0.41451E-03   -0.25895E-03  1544   0.153E-01    0.833E-02
DAV:  13    -0.100342057209E+04   -0.85176E-04   -0.13029E-03  1224   0.865E-02
   1 F= -.10034206E+04 E0= -.10034206E+04  d E =-.515821E-33  mag=     3.0000

  free  energy   TOTEN  =     -1003.42057209 eV
  energy  without entropy=    -1003.42057209  energy(sigma->0) =    -1003.42057209
```

At this charge every ion could keep its nominal one. It started from PET-MAD's structure, slightly shaken. In 37 steps F fell by 7.15 eV, E0 ended at −1003.4206 eV, and the largest force ended at 0.098 eV/Å. The cell's moment is 3.00 μB, against 0.00 without the defect. The relaxation and the second sampling of k took 214 min of wall time on 16 CPU cores.

Its atoms are Li 1 to 16, Cr 17 to 33, As 34 to 41 and Br 42 to 81. These are the relaxed atoms nearest to the defect, and any others that moved far, with the moments that VASP found in their spheres.

| Atom | From the defect (Å) | Offset x, y, z (Å) | Moved (Å) | Moment (μB) |
|---|---|---|---|---|
| Cr33 (the defect's) | 0.00 | 0.00 0.00 0.00 |  | 3.56 |
| As40 | 2.51 | −0.10 −2.51 0.00 | 0.28 | 0.13 |
| Br72 | 2.55 | −0.26 2.54 0.02 | 0.37 | −0.07 |
| Br54 | 2.65 | −0.91 −0.09 2.48 | 0.38 | −0.02 |
| Br76 | 2.67 | 0.73 0.04 −2.57 | 0.72 | −0.02 |
| Br53 | 3.02 | 3.00 −0.31 −0.02 | 0.18 | 0.07 |
| Br63 | 3.23 | −3.21 −0.33 −0.17 | 0.11 | −0.05 |
| Cr32 | 3.27 | 1.96 −2.16 −1.48 | 0.16 | −3.21 |
| Cr22 | 3.41 | −2.27 −2.14 1.37 | 0.17 | 3.16 |
| Li6 | 3.46 | 2.00 2.29 −1.65 | 0.33 | −0.01 |
| Li13 | 4.07 | −1.54 0.03 −3.77 | 0.24 | 0.00 |
| Br65 | 4.09 | 1.88 2.17 2.90 | 0.14 | −0.01 |
| Br49 | 4.29 | 2.05 −2.29 2.98 | 0.19 | 0.05 |
| Br57 | 4.38 | −2.30 2.23 −2.99 | 0.15 | 0.01 |
| Cr31 | 4.75 | −1.26 4.27 −1.63 | 0.32 | 3.20 |

VASP's levels round the last filled one were these, in eV.

```
 spin component 1
 k-point     1 :       0.2300   -0.2300   -0.2920
  band No.  band energies     occupation
    282       1.9939      1.00000
    283       2.1043      1.00000
    284       2.1532      1.00000
    285       2.1811      1.00000
    286       2.2645      1.00000
    287       2.3131      1.00000
    288       2.7286      0.00000
    289       3.6027      0.00000
    290       3.8414      0.00000
    291       3.9385      0.00000
    292       4.0460      0.00000
    293       4.0891      0.00000
 spin component 2
 k-point     1 :       0.2300   -0.2300   -0.2920
  band No.  band energies     occupation
    279       1.9604      1.00000
    280       2.0209      1.00000
    281       2.1319      1.00000
    282       2.2364      1.00000
    283       2.3234      1.00000
    284       2.3616      1.00000
    285       3.7904      0.00000
    286       3.8253      0.00000
    287       3.9099      0.00000
    288       3.9568      0.00000
    289       3.9904      0.00000
    290       4.0288      0.00000
```

The mean potential at the atoms differs from the perfect cell's so that −0.095 eV is added to each, and the perfect cell's highest filled level, 2.165 eV, is taken away. The shares are from VASP's projections on the atoms.

| Spin | Band | Level (eV) | Filling | Atoms spanned | Largest shares |
|---|---|---|---|---|---|
| up | 287 | 0.05 | 1.00 | 14.6 | Cr17 16%, As38 11%, Cr28 10% |
| up | 288 | 0.47 | 0.00 | 8.8 | As35 19%, As36 19%, Cr30 15% |
| up | 289 | 1.34 | 0.00 | 4.7 | Cr31 35%, Cr33 28%, Cr25 7% |
| down | 284 | 0.10 | 1.00 | 7.7 | As38 29%, As41 17%, Cr27 7% |
| down | 285 | 1.53 | 0.00 | 3.4 | Cr27 51%, Cr26 16%, As41 5% |

VASP's potentials at the atoms were these, in eV.

```
       1 -28.5956       2 -29.0754       3 -29.2453       4 -28.4181       5 -28.6508
       6 -29.2729       7 -28.9264       8 -28.9648       9 -28.5997      10 -29.0048
      11 -28.8653      12 -28.5645      13 -28.8830      14 -29.0414      15 -28.9453
      16 -28.9010      17-158.2593      18-158.7767      19-158.5646      20-158.3791
      21-158.6869      22-158.5352      23-158.3055      24-158.6567      25-158.4171
      26-158.6129      27-158.8045      28-158.2850      29-158.6088      30-158.9143
      31-158.6164      32-158.4437      33-157.7278      34 -55.1762      35 -55.5973
      36 -55.6259      37 -55.0138      38 -54.9068      39 -55.0943      40 -55.2389
      41 -55.0526      42 -67.8659      43 -67.6411      44 -66.9749      45 -66.8105
      46 -67.3649      47 -67.4584      48 -67.9905      49 -67.6128      50 -67.9472
      51 -68.2037      52 -67.7026      53 -67.9108      54 -67.8537      55 -67.1005
      56 -67.5294      57 -67.3995      58 -67.9595      59 -67.5113      60 -67.9715
      61 -68.0085      62 -67.8302      63 -67.7835      64 -66.8720      65 -67.0501
      66 -67.3357      67 -67.4849      68 -67.9884      69 -67.5523      70 -67.8558
      71 -67.9791      72 -68.6821      73 -67.7269      74 -66.9864      75 -67.2000
      76 -67.9838      77 -67.2290      78 -68.0024      79 -67.6257      80 -67.7824
      81 -67.9541
```

The point-charge model gives +1.690 eV for the images. Beyond 5.63 Å the 45 far atoms' potentials differ from the model's by +0.047 V, with a scatter of 0.208 V. So E_corr = 1.690 − (+3)(0.047) = +1.549 eV.

E_defect − E_perfect = −1003.4206 − (−981.3977) = −22.023 eV.

With the second sampling of k the same atoms gave this.

```
   1 F= -.10033785E+04 E0= -.10033785E+04  d E =-.884915E-18  mag=     3.0001
```

There the difference is −1003.3785 − (−981.3577) = −22.021 eV. The error bar is √(0.002² + 0.624² + 0.018²), which is rounded to 0.63 eV.

Against the pure elements, with E_F = 0, E_f = −22.023 + (1.549) − (−12.067) + (+3)(2.191) = −1.83 ± 0.63 eV. It becomes −1.83 − (−1.87) = 0.03 eV when fixed by the rival phases. The first start shown for this charge has a formation energy lower by 0.489 eV, and that one counts.

##### Charge +1

VASP printed this energy after each step of the relaxation, in eV, and then these last iterations.

```
   1 F= -.99274246E+03 E0= -.99274246E+03  d E =-.479748E-15  mag=     1.0001
   1 F= -.99389158E+03 E0= -.99389158E+03  d E =-.993892E+03  mag=     1.0000
   2 F= -.99460966E+03 E0= -.99460966E+03  d E =-.994610E+03  mag=     0.9995
   3 F= -.99506070E+03 E0= -.99506070E+03  d E =-.995061E+03  mag=     1.0000
   4 F= -.99536893E+03 E0= -.99536893E+03  d E =-.995369E+03  mag=     0.9998
   5 F= -.99547261E+03 E0= -.99547261E+03  d E =-.995473E+03  mag=     1.0000
   6 F= -.99556633E+03 E0= -.99556633E+03  d E =-.995566E+03  mag=     0.9999
   7 F= -.99565553E+03 E0= -.99565553E+03  d E =-.995656E+03  mag=     0.9999
   8 F= -.99565458E+03 E0= -.99565458E+03  d E =-.995655E+03  mag=     1.0000
   9 F= -.99569767E+03 E0= -.99569767E+03  d E =-.995698E+03  mag=     1.0000
  10 F= -.99571227E+03 E0= -.99571227E+03  d E =-.995712E+03  mag=     1.0000
  11 F= -.99572447E+03 E0= -.99572447E+03  d E =-.995724E+03  mag=     1.0000
  12 F= -.99573660E+03 E0= -.99573660E+03  d E =-.995737E+03  mag=     1.0000
  13 F= -.99574277E+03 E0= -.99574277E+03  d E =-.995743E+03  mag=     1.0000
  14 F= -.99576276E+03 E0= -.99576276E+03  d E =-.995763E+03  mag=     1.0000
  15 F= -.99568557E+03 E0= -.99568557E+03  d E =-.995686E+03  mag=     1.0000
  16 F= -.99577127E+03 E0= -.99577127E+03  d E =-.995771E+03  mag=     1.0000
  17 F= -.99573464E+03 E0= -.99573464E+03  d E =-.995735E+03  mag=     1.0000
  18 F= -.99576609E+03 E0= -.99576609E+03  d E =-.995766E+03  mag=     1.0000
   1 F= -.99582574E+03 E0= -.99582574E+03  d E =-.453444E-83  mag=     1.0000
   1 F= -.99724801E+03 E0= -.99724801E+03  d E =-.293690E-55  mag=     4.9998
   1 F= -.99730602E+03 E0= -.99730602E+03  d E =-.997306E+03  mag=     5.0000
   2 F= -.99731882E+03 E0= -.99731882E+03  d E =-.997319E+03  mag=     5.0000
   3 F= -.99732851E+03 E0= -.99732851E+03  d E =-.997329E+03  mag=     5.0000
   4 F= -.99734672E+03 E0= -.99734672E+03  d E =-.997347E+03  mag=     5.0000
   5 F= -.99735555E+03 E0= -.99735555E+03  d E =-.997356E+03  mag=     5.0000
   6 F= -.99736689E+03 E0= -.99736689E+03  d E =-.997367E+03  mag=     5.0000
   7 F= -.99737574E+03 E0= -.99737574E+03  d E =-.997376E+03  mag=     5.0000
   8 F= -.99739003E+03 E0= -.99739003E+03  d E =-.997390E+03  mag=     5.0000
   9 F= -.99739252E+03 E0= -.99739252E+03  d E =-.997393E+03  mag=     5.0000
  10 F= -.99740060E+03 E0= -.99740060E+03  d E =-.997401E+03  mag=     5.0000
  11 F= -.99740330E+03 E0= -.99740330E+03  d E =-.997403E+03  mag=     5.0000
  12 F= -.99740703E+03 E0= -.99740703E+03  d E =-.997407E+03  mag=     5.0000
  13 F= -.99740866E+03 E0= -.99740866E+03  d E =-.997409E+03  mag=     5.0000
  14 F= -.99741023E+03 E0= -.99741023E+03  d E =-.997410E+03  mag=     5.0000
  15 F= -.99741120E+03 E0= -.99741120E+03  d E =-.997411E+03  mag=     5.0000
  16 F= -.99741093E+03 E0= -.99741093E+03  d E =-.997411E+03  mag=     5.0000
  17 F= -.99741194E+03 E0= -.99741194E+03  d E =-.997412E+03  mag=     5.0000
   1 F= -.99741260E+03 E0= -.99741260E+03  d E =-.670763E-23  mag=     5.0000

       N       E                     dE             d eps       ncg     rms          rms(c)
...
DAV:   4    -0.997415335366E+03    0.36064E-01   -0.10788E-01  1968   0.158E+00    0.935E-01
DAV:   5    -0.997410978874E+03    0.43565E-02   -0.48414E-02  1952   0.803E-01    0.521E-01
DAV:   6    -0.997412603529E+03   -0.16247E-02   -0.20308E-02  2152   0.377E-01    0.349E-01
DAV:   7    -0.997412575167E+03    0.28363E-04   -0.40014E-03  1536   0.214E-01    0.179E-01
DAV:   8    -0.997412644440E+03   -0.69273E-04   -0.16232E-03  1000   0.114E-01    0.105E-01
DAV:   9    -0.997412603565E+03    0.40874E-04   -0.50103E-04   824   0.842E-02
   1 F= -.99741260E+03 E0= -.99741260E+03  d E =-.670763E-23  mag=     5.0000

  free  energy   TOTEN  =      -997.41260357 eV
  energy  without entropy=     -997.41260357  energy(sigma->0) =     -997.41260357
```

It has 2 electrons more than the nominal charges would give. It started from PET-MAD's structure, with the bonds round one or two ions bent to hold the extra charge, slightly shaken. In 39 steps F fell by 4.67 eV, E0 ended at −997.4126 eV, and the largest force ended at 0.027 eV/Å. The cell's moment is 5.00 μB, against 0.00 without the defect. The last 19 of those steps, a run of their own, and the second sampling of k took 37 min of wall time on 16 CPU cores.

Its atoms are Li 1 to 16, Cr 17 to 33, As 34 to 41 and Br 42 to 81. These are the relaxed atoms nearest to the defect, and any others that moved far, with the moments that VASP found in their spheres.

| Atom | From the defect (Å) | Offset x, y, z (Å) | Moved (Å) | Moment (μB) |
|---|---|---|---|---|
| Cr33 (the defect's) | 0.00 | 0.00 0.00 0.00 |  | 3.74 |
| As40 | 2.50 | 0.26 −2.49 −0.02 | 0.31 | 0.17 |
| Br72 | 2.53 | 0.20 2.52 −0.01 | 0.23 | −0.06 |
| Br54 | 2.77 | −0.72 −0.08 2.67 | 0.20 | −0.01 |
| Br63 | 2.84 | −2.83 −0.15 −0.20 | 0.16 | −0.05 |
| Br76 | 3.06 | 1.15 0.03 −2.84 | 0.37 | 0.00 |
| Cr22 | 3.19 | −1.96 −2.07 1.44 | 0.17 | 3.45 |
| Br53 | 3.24 | 3.23 −0.23 −0.04 | 0.16 | 0.06 |
| Cr32 | 3.41 | 2.24 −2.08 −1.53 | 0.11 | −3.15 |
| Li6 | 3.64 | 2.32 2.26 −1.66 | 0.23 | 0.00 |
| Li13 | 4.02 | −1.21 0.05 −3.83 | 0.20 | 0.00 |
| Br57 | 4.21 | −1.93 2.24 −2.99 | 0.05 | 0.01 |
| Br81 | 4.27 | −1.95 −2.27 −3.04 | 0.09 | 0.01 |
| Br65 | 4.28 | 2.19 2.18 2.95 | 0.09 | 0.00 |

VASP's levels round the last filled one were these, in eV.

```
 spin component 1
 k-point     1 :       0.2300   -0.2300   -0.2920
  band No.  band energies     occupation
    284       2.2089      1.00000
    285       2.2363      1.00000
    286       2.2711      1.00000
    287       2.3546      1.00000
    288       2.3787      1.00000
    289       3.2226      1.00000
    290       3.6308      0.00000
    291       3.9028      0.00000
    292       3.9677      0.00000
    293       4.0490      0.00000
    294       4.0810      0.00000
    295       4.1209      0.00000
 spin component 2
 k-point     1 :       0.2300   -0.2300   -0.2920
  band No.  band energies     occupation
    279       2.0815      1.00000
    280       2.1508      1.00000
    281       2.2297      1.00000
    282       2.2388      1.00000
    283       2.2856      1.00000
    284       2.3390      1.00000
    285       3.7574      0.00000
    286       3.9173      0.00000
    287       3.9491      0.00000
    288       4.0173      0.00000
    289       4.0848      0.00000
    290       4.1524      0.00000
```

The mean potential at the atoms differs from the perfect cell's so that −0.146 eV is added to each, and the perfect cell's highest filled level, 2.165 eV, is taken away. The shares are from VASP's projections on the atoms.

| Spin | Band | Level (eV) | Filling | Atoms spanned | Largest shares |
|---|---|---|---|---|---|
| up | 289 | 0.91 | 1.00 | 3.8 | Cr22 44%, Cr33 25%, As40 4% |
| up | 290 | 1.32 | 0.00 | 5.9 | Cr33 31%, Cr22 24%, Cr25 8% |
| down | 284 | 0.03 | 1.00 | 13.3 | As38 19%, As41 16%, Cr27 6% |
| down | 285 | 1.45 | 0.00 | 3.8 | Cr27 41%, Cr26 29%, As41 4% |

VASP's potentials at the atoms were these, in eV.

```
       1 -28.6944       2 -29.1584       3 -29.2557       4 -28.4542       5 -28.6475
       6 -29.3454       7 -28.9329       8 -28.9040       9 -28.6808      10 -29.1244
      11 -28.9738      12 -28.6816      13 -28.9737      14 -29.0933      15 -29.0141
      16 -28.9081      17-158.2706      18-158.5867      19-158.3568      20-158.3478
      21-158.6746      22-157.2990      23-158.3308      24-158.3136      25-158.3145
      26-158.6823      27-158.7332      28-158.3030      29-158.2912      30-158.5841
      31-158.3702      32-158.3734      33-156.7059      34 -55.0382      35 -54.9539
      36 -54.9998      37 -54.9878      38 -54.9597      39 -55.0973      40 -55.0973
      41 -54.8664      42 -67.8031      43 -67.6687      44 -66.9478      45 -66.9427
      46 -67.4238      47 -67.4316      48 -67.7471      49 -67.6753      50 -67.8967
      51 -68.0759      52 -67.7582      53 -67.9549      54 -67.6690      55 -66.9722
      56 -67.4181      57 -67.4674      58 -67.9688      59 -67.3372      60 -67.9429
      61 -67.9702      62 -67.9038      63 -67.8913      64 -66.9601      65 -67.1002
      66 -67.4431      67 -67.5319      68 -67.9321      69 -67.5147      70 -67.9112
      71 -68.0375      72 -68.7105      73 -67.6547      74 -66.9640      75 -67.1872
      76 -67.8583      77 -67.3358      78 -67.9953      79 -67.5699      80 -67.8534
      81 -68.0684
```

The point-charge model gives +0.188 eV for the images. Beyond 5.63 Å the 47 far atoms' potentials differ from the model's by −0.121 V, with a scatter of 0.075 V. So E_corr = 0.188 − (+1)(−0.121) = +0.309 eV.

E_defect − E_perfect = −997.4126 − (−981.3977) = −16.015 eV.

With the second sampling of k the same atoms gave this.

```
   1 F= -.99737573E+03 E0= -.99737573E+03  d E =-.571376E-14  mag=     5.0000
```

There the difference is −997.3757 − (−981.3577) = −16.018 eV. The error bar is √(0.003² + 0.075² + 0.001²), which is rounded to 0.08 eV.

Against the pure elements, with E_F = 0, E_f = −16.015 + (0.309) − (−12.067) + (+1)(2.191) = −1.45 ± 0.08 eV. It becomes −1.45 − (−1.87) = 0.42 eV when fixed by the rival phases.

##### Charge 0

VASP printed this energy after each step of the relaxation, in eV, and then these last iterations.

```
   1 F= -.98909533E+03 E0= -.98909533E+03  d E =-.234211E-50  mag=     1.9999
   1 F= -.99092596E+03 E0= -.99092596E+03  d E =-.990926E+03  mag=     0.0000
   1 F= -.99151140E+03 E0= -.99151140E+03  d E =-.120881E-33  mag=    -0.0000
   1 F= -.99299051E+03 E0= -.99299051E+03  d E =-.109882E-66  mag=    -1.9996
   1 F= -.99332909E+03 E0= -.99332909E+03  d E =-.950784E-17  mag=    -1.9996
   1 F= -.99360444E+03 E0= -.99360444E+03  d E =-.896734-102  mag=    -2.0017
   1 F= -.99372572E+03 E0= -.99372572E+03  d E =-.574978E-23  mag=    -2.0003
   1 F= -.99378924E+03 E0= -.99378924E+03  d E =-.596456E-58  mag=    -2.0011
   1 F= -.99384975E+03 E0= -.99384975E+03  d E =-.117857E-90  mag=    -2.0000
   1 F= -.99389645E+03 E0= -.99389645E+03  d E =-.107991E-97  mag=    -2.0000
   1 F= -.99392028E+03 E0= -.99392028E+03  d E =-.623313E-89  mag=    -2.0034
   1 F= -.99393040E+03 E0= -.99393040E+03  d E =-.214171E-79  mag=    -2.0000
   1 F= -.99393615E+03 E0= -.99393615E+03  d E =-.320380E-65  mag=    -2.0031
   1 F= -.99392328E+03 E0= -.99392328E+03  d E =-.112895E-48  mag=    -2.0009
   1 F= -.99394082E+03 E0= -.99394082E+03  d E =-.360518E-59  mag=    -2.0000
   1 F= -.99394082E+03 E0= -.99394082E+03  d E =-.327885E-73  mag=    -1.9999
   1 F= -.99394452E+03 E0= -.99394452E+03  d E =-.710964E-63  mag=    -2.0000

       N       E                     dE             d eps       ncg     rms          rms(c)
...
DAV:   9    -0.993947181001E+03    0.50539E-02   -0.56689E-02  1832   0.685E-01    0.402E-01
DAV:  10    -0.993945285102E+03    0.18959E-02   -0.10704E-02  2128   0.290E-01    0.315E-01
DAV:  11    -0.993944418145E+03    0.86696E-03   -0.48144E-03  1824   0.230E-01    0.208E-01
DAV:  12    -0.993944301172E+03    0.11697E-03   -0.39902E-03  1792   0.208E-01    0.116E-01
DAV:  13    -0.993944517029E+03   -0.21586E-03   -0.23989E-03  1600   0.113E-01    0.810E-02
DAV:  14    -0.993944523681E+03   -0.66519E-05   -0.20842E-04   720   0.584E-02
   1 F= -.99394452E+03 E0= -.99394452E+03  d E =-.710964E-63  mag=    -2.0000

  free  energy   TOTEN  =      -993.94452368 eV
  energy  without entropy=     -993.94452368  energy(sigma->0) =     -993.94452368
```

It has 3 electrons more than the nominal charges would give. It started from PET-MAD's structure, with the bonds round one or two ions bent to hold the extra charge, slightly shaken. In 17 steps F fell by 4.85 eV, E0 ended at −993.9445 eV, and the largest force ended at 0.044 eV/Å. The cell's moment is −2.00 μB, against 0.00 without the defect. The relaxation and the second sampling of k took 66 min of wall time on 16 CPU cores.

Its atoms are Li 1 to 16, Cr 17 to 33, As 34 to 41 and Br 42 to 81. These are the relaxed atoms nearest to the defect, and any others that moved far, with the moments that VASP found in their spheres.

| Atom | From the defect (Å) | Offset x, y, z (Å) | Moved (Å) | Moment (μB) |
|---|---|---|---|---|
| Cr33 (the defect's) | 0.00 | 0.00 0.00 0.00 |  | 3.89 |
| Br72 | 2.50 | 0.99 2.29 −0.19 | 0.20 | −0.07 |
| As40 | 2.60 | 0.87 −2.44 −0.16 | 0.12 | 0.29 |
| Br63 | 2.61 | −2.60 −0.17 −0.24 | 0.31 | −0.05 |
| Br54 | 2.77 | −0.26 −0.25 2.75 | 0.10 | 0.02 |
| Cr22 | 2.91 | −1.31 −2.20 1.36 | 0.19 | −3.46 |
| Br76 | 3.80 | 1.99 −0.14 −3.24 | 0.06 | 0.01 |
| Br57 | 3.89 | −1.25 2.02 −3.08 | 0.11 | 0.01 |
| Cr32 | 3.95 | 2.86 −2.15 −1.67 | 0.04 | −3.16 |
| Li6 | 3.99 | 2.96 1.91 −1.87 | 0.11 | 0.00 |
| Br53 | 4.01 | 3.99 −0.33 −0.26 | 0.03 | 0.06 |
| Li13 | 4.07 | −0.39 −0.07 −4.05 | 0.14 | 0.00 |
| Br81 | 4.12 | −1.32 −2.28 −3.17 | 0.06 | 0.02 |
| Li8 | 4.14 | −1.14 1.95 3.47 | 0.10 | 0.00 |

On the way, 1 of the magnetic ions' moments turned over, so this energy also has that change of spin order in it.

These pairs are much closer than any of their kind in the perfect crystal: Cr–Cr at 2.91 Å.

VASP's levels round the last filled one were these, in eV.

```
 spin component 1
 k-point     1 :       0.2300   -0.2300   -0.2920
  band No.  band energies     occupation
    281       2.3855      1.00000
    282       2.4999      1.00000
    283       2.6447      1.00000
    284       2.8925      1.00000
    285       3.0107      1.00000
    286       3.2818      1.00000
    287       3.8322      0.00000
    288       3.9399      0.00000
    289       4.0287      0.00000
    290       4.0576      0.00000
    291       4.1090      0.00000
    292       4.1868      0.00000
 spin component 2
 k-point     1 :       0.2300   -0.2300   -0.2920
  band No.  band energies     occupation
    283       2.1564      1.00000
    284       2.2047      1.00000
    285       2.2267      1.00000
    286       2.2949      1.00000
    287       2.5369      1.00000
    288       2.9117      1.00000
    289       3.8846      0.00000
    290       3.9154      0.00000
    291       4.0251      0.00000
    292       4.0619      0.00000
    293       4.0782      0.00000
    294       4.1405      0.00000
```

The mean potential at the atoms differs from the perfect cell's so that −0.163 eV is added to each, and the perfect cell's highest filled level, 2.165 eV, is taken away. The shares are from VASP's projections on the atoms.

| Spin | Band | Level (eV) | Filling | Atoms spanned | Largest shares |
|---|---|---|---|---|---|
| up | 282 | 0.17 | 1.00 | 1.3 | Cr33 88%, Br63 3% |
| up | 283 | 0.32 | 1.00 | 1.5 | Cr33 83%, As40 6% |
| up | 284 | 0.56 | 1.00 | 2 | Cr33 70%, Cr31 5%, As40 5% |
| up | 285 | 0.68 | 1.00 | 1.7 | Cr33 76%, Br54 5%, As40 4% |
| up | 286 | 0.95 | 1.00 | 2.1 | Cr33 69%, As40 5%, Cr23 4% |
| up | 287 | 1.50 | 0.00 | 3.4 | Cr31 52%, Cr30 12%, Br72 5% |
| down | 287 | 0.21 | 1.00 | 6.8 | As41 30%, Cr22 17%, As38 10% |
| down | 288 | 0.58 | 1.00 | 2.2 | Cr22 65%, Cr32 9%, Br48 7% |
| down | 289 | 1.56 | 0.00 | 3.8 | Cr26 43%, Cr27 27%, Br58 3% |

E_defect − E_perfect = −993.9445 − (−981.3977) = −12.547 eV.

With the second sampling of k the same atoms gave this.

```
   1 F= -.99390591E+03 E0= -.99390591E+03  d E =-.745219E-51  mag=    -2.0001
```

There the difference is −993.9059 − (−981.3577) = −12.548 eV. The error bar is √(0.001² + 0.001²), which is rounded to 0.01 eV.

Against the pure elements, with E_F = 0, E_f = −12.547 − (−12.067) = −0.48 ± 0.01 eV. It becomes −0.48 − (−1.87) = 1.39 eV when fixed by the rival phases.

##### Charge −1

VASP printed this energy after each step of the relaxation, in eV, and then these last iterations.

```
   1 F= -.98525385E+03 E0= -.98525385E+03  d E =-.204839E-08  mag=     1.0005
   1 F= -.98713741E+03 E0= -.98713741E+03  d E =-.987137E+03  mag=    -1.0001
   2 F= -.98768187E+03 E0= -.98768187E+03  d E =-.987682E+03  mag=    -1.0003
   3 F= -.98813368E+03 E0= -.98813368E+03  d E =-.988134E+03  mag=    -1.0001
   1 F= -.98846454E+03 E0= -.98846454E+03  d E =-.843095E-30  mag=    -1.0000
   1 F= -.98867871E+03 E0= -.98867871E+03  d E =-.482325E-22  mag=    -0.9996
   1 F= -.98886468E+03 E0= -.98886468E+03  d E =-.141266E-12  mag=    -1.0004
   1 F= -.99015643E+03 E0= -.99015643E+03  d E =-.226661E-19  mag=     5.0000
   1 F= -.99023514E+03 E0= -.99023514E+03  d E =-.866220E-12  mag=     4.9998
   1 F= -.99026308E+03 E0= -.99026308E+03  d E =-.239720E-41  mag=     5.0000
   1 F= -.99032303E+03 E0= -.99032303E+03  d E =-.192719E-27  mag=     4.9964
   1 F= -.99033889E+03 E0= -.99033889E+03  d E =-.268930E-20  mag=     5.0000
   1 F= -.99034797E+03 E0= -.99034797E+03  d E =-.800467E-17  mag=     5.0000
   1 F= -.99035566E+03 E0= -.99035566E+03  d E =-.414185E-14  mag=     5.0000
   1 F= -.99035965E+03 E0= -.99035965E+03  d E =-.161063E-14  mag=     5.0000
   1 F= -.99031969E+03 E0= -.99031969E+03  d E =-.163657E-26  mag=     5.0018
   1 F= -.99036521E+03 E0= -.99036521E+03  d E =-.253223E-13  mag=     5.0014
   1 F= -.99037177E+03 E0= -.99037177E+03  d E =-.114353E-18  mag=     5.0000
   1 F= -.99031416E+03 E0= -.99031416E+03  d E =-.247091E-22  mag=     5.0008
   1 F= -.99038411E+03 E0= -.99038411E+03  d E =-.406455E-19  mag=     5.0014
   1 F= -.99038980E+03 E0= -.99038980E+03  d E =-.322352E-22  mag=     5.0000
   1 F= -.99039634E+03 E0= -.99039634E+03  d E =-.126164E-21  mag=     5.0000
   1 F= -.99025652E+03 E0= -.99025652E+03  d E =-.224118E-23  mag=     5.0000
   1 F= -.99040146E+03 E0= -.99040146E+03  d E =-.743882E-13  mag=     5.0015

       N       E                     dE             d eps       ncg     rms          rms(c)
...
DAV:  12    -0.990394168391E+03   -0.63857E-02   -0.47849E-02  2256   0.763E-01    0.909E-01
DAV:  13    -0.990397452168E+03   -0.32838E-02   -0.21860E-02  2112   0.455E-01    0.569E-01
DAV:  14    -0.990399985838E+03   -0.25337E-02   -0.16017E-02  2088   0.366E-01    0.396E-01
DAV:  15    -0.990401208148E+03   -0.12223E-02   -0.92462E-03  2024   0.265E-01    0.217E-01
DAV:  16    -0.990401432258E+03   -0.22411E-03   -0.28376E-03  1720   0.152E-01    0.144E-01
DAV:  17    -0.990401462921E+03   -0.30664E-04   -0.33391E-04   832   0.779E-02
   1 F= -.99040146E+03 E0= -.99040146E+03  d E =-.743882E-13  mag=     5.0015

  free  energy   TOTEN  =      -990.40146292 eV
  energy  without entropy=     -990.40146292  energy(sigma->0) =     -990.40146292
```

It started from PET-MAD's structure, with the bonds round one or two ions bent to hold the extra charge, slightly shaken. In 24 steps F fell by 5.15 eV, E0 ended at −990.4015 eV, and the largest force ended at 0.119 eV/Å. The cell's moment is 5.00 μB, against 0.00 without the defect. The relaxation and the second sampling of k took 94 min of wall time on 16 CPU cores.

Its atoms are Li 1 to 16, Cr 17 to 33, As 34 to 41 and Br 42 to 81. These are the relaxed atoms nearest to the defect, and any others that moved far, with the moments that VASP found in their spheres.

| Atom | From the defect (Å) | Offset x, y, z (Å) | Moved (Å) | Moment (μB) |
|---|---|---|---|---|
| Cr33 (the defect's) | 0.00 | 0.00 0.00 0.00 |  | 3.81 |
| Br72 | 2.50 | 0.70 2.40 0.07 | 0.10 | −0.06 |
| As40 | 2.55 | 0.78 −2.43 0.05 | 0.26 | 0.17 |
| Br63 | 2.62 | −2.62 0.04 −0.10 | 0.28 | −0.03 |
| Br54 | 2.87 | −0.32 −0.13 2.85 | 0.10 | 0.00 |
| Cr22 | 3.06 | −1.38 −2.23 1.58 | 0.35 | 3.57 |
| Br76 | 3.43 | 1.79 0.06 −2.93 | 0.19 | 0.01 |
| Cr32 | 3.69 | 2.74 −2.00 −1.47 | 0.06 | −3.17 |
| Br53 | 3.83 | 3.83 −0.17 −0.03 | 0.08 | 0.06 |
| Li6 | 3.85 | 2.82 2.12 −1.55 | 0.09 | 0.00 |
| Br57 | 3.92 | −1.40 2.22 −2.91 | 0.05 | 0.01 |
| Li13 | 3.96 | −0.57 0.13 −3.91 | 0.23 | 0.00 |
| Br81 | 3.96 | −1.52 −1.98 −3.08 | 0.24 | −0.02 |
| Li8 | 4.34 | −1.22 2.06 3.62 | 0.04 | 0.00 |
| Br48 | 5.16 | −0.13 −3.99 3.26 | 0.44 | 0.03 |
| Br62 | 6.00 | 0.88 −5.93 0.15 | 0.31 | 0.03 |

These pairs are much closer than any of their kind in the perfect crystal: Cr–Cr at 3.06 Å.

VASP's levels round the last filled one were these, in eV.

```
 spin component 1
 k-point     1 :       0.2300   -0.2300   -0.2920
  band No.  band energies     occupation
    285       2.3827      1.00000
    286       2.4242      1.00000
    287       2.5820      1.00000
    288       2.8674      1.00000
    289       2.9442      1.00000
    290       3.3488      1.00000
    291       3.7794      0.00000
    292       3.8658      0.00000
    293       4.0025      0.00000
    294       4.0806      0.00000
    295       4.1245      0.00000
    296       4.2240      0.00000
 spin component 2
 k-point     1 :       0.2300   -0.2300   -0.2920
  band No.  band energies     occupation
    280       2.2004      1.00000
    281       2.2607      1.00000
    282       2.2966      1.00000
    283       2.4340      1.00000
    284       2.5554      1.00000
    285       3.2527      1.00000
    286       3.8918      0.00000
    287       3.9328      0.00000
    288       4.0260      0.00000
    289       4.0827      0.00000
    290       4.1470      0.00000
    291       4.2302      0.00000
```

The mean potential at the atoms differs from the perfect cell's so that −0.215 eV is added to each, and the perfect cell's highest filled level, 2.165 eV, is taken away. The shares are from VASP's projections on the atoms.

| Spin | Band | Level (eV) | Filling | Atoms spanned | Largest shares |
|---|---|---|---|---|---|
| up | 287 | 0.20 | 1.00 | 3.7 | Cr22 38%, Cr33 34%, As40 6% |
| up | 288 | 0.49 | 1.00 | 3.5 | Cr33 49%, As40 16%, Cr22 11% |
| up | 289 | 0.56 | 1.00 | 3.1 | Cr22 54%, Cr33 13%, Br48 8% |
| up | 290 | 0.97 | 1.00 | 4.7 | Cr33 35%, Cr25 28%, Cr22 8% |
| up | 291 | 1.40 | 0.00 | 6.2 | Cr25 29%, Cr33 24%, Cr31 11% |
| up | 292 | 1.49 | 0.00 | 4.4 | Cr31 40%, Cr30 23%, Cr25 4% |
| down | 284 | 0.17 | 1.00 | 4.8 | Cr27 39%, As41 20%, As38 7% |
| down | 285 | 0.87 | 1.00 | 2.3 | Cr27 65%, Br62 9%, As41 6% |
| down | 286 | 1.51 | 0.00 | 3.4 | Cr18 48%, Cr19 24%, Br78 4% |

The orbital that holds the electron, or part of it, spans 4.7 atoms and lies near the conduction band's edge, so the electron has gone to the band. From this start the defect doesn't localise that carrier, so this isn't counted as a charge state of its own. The carrier is taken as free, which leaves out any weaker binding.

##### Its transition levels

Its lowest states cross where E_F = (−1.45 − (−2.32))/2 = 0.44 eV, from +3 to +1 and E_F = (−0.48 − (−1.45))/1 = 0.97 eV, from +1 to 0. This leaves out charge +2, for which no run reached a usable energy, and which could add a level or replace one.

#### The Cr-on-Li antisite, on site Li2

##### Charge +2

VASP printed this energy after each step of the relaxation, in eV, and then these last iterations.

```
   1 F= -.99592902E+03 E0= -.99592573E+03  d E =-.656336E-02  mag=     3.0000
   1 F= -.99621031E+03 E0= -.99620936E+03  d E =-.996210E+03  mag=     3.0000
   2 F= -.99627714E+03 E0= -.99627714E+03  d E =-.996277E+03  mag=     3.0000
   3 F= -.99630365E+03 E0= -.99630365E+03  d E =-.996304E+03  mag=     3.0000
   4 F= -.99631701E+03 E0= -.99631701E+03  d E =-.996317E+03  mag=     3.0000
   5 F= -.99631976E+03 E0= -.99631976E+03  d E =-.996320E+03  mag=     3.0000
   6 F= -.99632253E+03 E0= -.99632253E+03  d E =-.996323E+03  mag=     3.0000
   7 F= -.99632258E+03 E0= -.99632258E+03  d E =-.996323E+03  mag=     3.0000
   8 F= -.99632043E+03 E0= -.99632043E+03  d E =-.996320E+03  mag=     3.0000
   9 F= -.99632336E+03 E0= -.99632336E+03  d E =-.996323E+03  mag=     3.0000
   1 F= -.99632354E+03 E0= -.99632354E+03  d E =-.286227E-11  mag=     3.0000

       N       E                     dE             d eps       ncg     rms          rms(c)
...
DAV:   4    -0.996321312500E+03    0.25374E-01   -0.11163E-01  1620   0.163E+00    0.375E-01
DAV:   5    -0.996324451712E+03   -0.31392E-02   -0.43479E-02  1984   0.556E-01    0.296E-01
DAV:   6    -0.996324288059E+03    0.16365E-03   -0.36445E-03  1808   0.210E-01    0.197E-01
DAV:   7    -0.996323886723E+03    0.40134E-03   -0.18307E-03  1296   0.160E-01    0.119E-01
DAV:   8    -0.996323539851E+03    0.34687E-03   -0.15497E-03  1328   0.102E-01    0.550E-02
DAV:   9    -0.996323537528E+03    0.23227E-05   -0.45818E-04   796   0.697E-02
   1 F= -.99632354E+03 E0= -.99632354E+03  d E =-.286227E-11  mag=     3.0000

  free  energy   TOTEN  =      -996.32353753 eV
  energy  without entropy=     -996.32353753  energy(sigma->0) =     -996.32353753
```

At this charge every ion could keep its nominal one. It started from the perfect crystal's positions, slightly shaken. In 11 steps F fell by 0.39 eV, E0 ended at −996.3235 eV, and the largest force ended at 0.022 eV/Å. The cell's moment is 3.00 μB, against 0.00 without the defect. The relaxation and the second sampling of k took 20 min of wall time on 16 CPU cores.

Its atoms are Li 1 to 15, Cr 16 to 32, As 33 to 40 and Br 41 to 80. These are the relaxed atoms nearest to the defect, and any others that moved far, with the moments that VASP found in their spheres.

| Atom | From the defect (Å) | Offset x, y, z (Å) | Moved (Å) | Moment (μB) |
|---|---|---|---|---|
| Cr16 (the defect's) | 0.00 | 0.00 0.00 0.00 | 0.21 | 3.55 |
| Br56 | 2.55 | 2.06 0.05 −1.51 | 0.02 | −0.02 |
| Br41 | 2.58 | −2.13 0.09 1.45 | 0.07 | 0.04 |
| Br45 | 2.68 | −0.93 −2.01 −1.51 | 0.18 | −0.02 |
| As34 | 2.68 | 0.97 2.07 1.40 | 0.12 | 0.15 |
| Br49 | 2.85 | −1.13 2.06 −1.62 | 0.11 | 0.07 |
| Br62 | 2.95 | 1.15 −2.34 1.39 | 0.13 | −0.07 |
| Cr29 | 3.69 | −1.01 1.91 2.99 | 0.04 | −3.16 |
| Cr19 | 3.74 | −3.20 1.94 −0.03 | 0.04 | −3.19 |
| Cr31 | 3.74 | 3.19 1.96 0.05 | 0.05 | 3.20 |
| Cr24 | 3.87 | −0.08 3.87 −0.08 | 0.03 | −3.15 |
| Li2 | 3.96 | 1.19 1.90 −3.27 | 0.10 | 0.00 |
| Cr28 | 4.10 | −0.09 −4.10 0.01 | 0.06 | 3.20 |
| Li12 | 4.31 | 2.98 −2.14 −2.27 | 0.07 | 0.00 |

VASP's levels round the last filled one were these, in eV.

```
 spin component 1
 k-point     1 :       0.2300   -0.2300   -0.2920
  band No.  band energies     occupation
    282       2.0077      1.00000
    283       2.0683      1.00000
    284       2.1269      1.00000
    285       2.1583      1.00000
    286       2.2203      1.00000
    287       2.2858      1.00000
    288       2.5481      0.00000
    289       3.7362      0.00000
    290       3.8569      0.00000
    291       3.9236      0.00000
    292       3.9663      0.00000
    293       4.0347      0.00000
 spin component 2
 k-point     1 :       0.2300   -0.2300   -0.2920
  band No.  band energies     occupation
    279       2.0252      1.00000
    280       2.0629      1.00000
    281       2.1241      1.00000
    282       2.1572      1.00000
    283       2.2072      1.00000
    284       2.3018      1.00000
    285       3.7512      0.00000
    286       3.7628      0.00000
    287       3.8239      0.00000
    288       3.8549      0.00000
    289       3.8933      0.00000
    290       3.9737      0.00000
```

The mean potential at the atoms differs from the perfect cell's so that −0.043 eV is added to each, and the perfect cell's highest filled level, 2.165 eV, is taken away. The shares are from VASP's projections on the atoms.

| Spin | Band | Level (eV) | Filling | Atoms spanned | Largest shares |
|---|---|---|---|---|---|
| up | 287 | 0.08 | 1.00 | 15.1 | As35 17%, As34 13%, Cr25 7% |
| up | 288 | 0.34 | 0.00 | 8.4 | As39 22%, As38 20%, Cr22 11% |
| down | 284 | 0.09 | 1.00 | 9.2 | As33 23%, As36 20%, Cr18 7% |
| down | 285 | 1.54 | 0.00 | 5.9 | Cr26 33%, Cr27 22%, Cr18 7% |

VASP's potentials at the atoms were these, in eV.

```
       1 -28.8417       2 -29.1042       3 -28.9650       4 -28.6802       5 -29.1818
       6 -29.0831       7 -28.6239       8 -28.6651       9 -29.1936      10 -28.9893
      11 -28.5989      12 -28.9629      13 -29.2631      14 -29.0745      15 -28.7774
      16-157.8027      17-158.4386      18-158.9783      19-158.4522      20-158.3636
      21-158.7830      22-158.8539      23-158.6398      24-158.5114      25-158.3266
      26-158.8359      27-158.6675      28-158.4204      29-158.4442      30-158.5970
      31-158.3879      32-158.7666      33 -55.0529      34 -55.2457      35 -55.0585
      36 -54.9837      37 -55.1513      38 -55.6750      39 -55.7299      40 -55.1399
      41 -68.3890      42 -67.6316      43 -67.1643      44 -67.0562      45 -67.9399
      46 -67.4454      47 -68.1928      48 -67.7314      49 -68.0967      50 -68.0084
      51 -67.8908      52 -67.8347      53 -67.0266      54 -66.9600      55 -67.4721
      56 -68.0401      57 -68.0842      58 -67.6821      59 -67.8925      60 -68.0125
      61 -67.9949      62 -67.9406      63 -67.0784      64 -66.9279      65 -67.4119
      66 -67.4836      67 -67.9958      68 -67.5873      69 -67.9752      70 -68.1820
      71 -67.8095      72 -67.7287      73 -66.9376      74 -67.2797      75 -67.6534
      76 -67.3838      77 -67.9767      78 -67.5159      79 -68.0211      80 -68.1728
```

The point-charge model gives +0.751 eV for the images. Beyond 5.63 Å the 53 far atoms' potentials differ from the model's by +0.051 V, with a scatter of 0.188 V. So E_corr = 0.751 − (+2)(0.051) = +0.649 eV.

E_defect − E_perfect = −996.3235 − (−981.3977) = −14.926 eV.

With the second sampling of k the same atoms gave this.

```
   1 F= -.99628041E+03 E0= -.99628041E+03  d E =-.453085E-17  mag=     3.0000
```

There the difference is −996.2804 − (−981.3577) = −14.923 eV. The error bar is √(0.003² + 0.376² + 0.001²), which is rounded to 0.38 eV.

Against the pure elements, with E_F = 0, E_f = −14.926 + (0.649) + (−2.320) − (−12.067) + (+2)(2.191) = −0.15 ± 0.38 eV. It becomes −0.15 + (−2.01) − (−1.87) = −0.29 eV when fixed by the rival phases.

##### Charge +1, from the atoms of charge 0

VASP printed this energy after each step of the relaxation, in eV, and then these last iterations.

```
   1 F= -.99375759E+03 E0= -.99375759E+03  d E =-.565029E-22  mag=     3.9999
   1 F= -.99398916E+03 E0= -.99398916E+03  d E =-.993989E+03  mag=     4.0001
   2 F= -.99402476E+03 E0= -.99402476E+03  d E =-.994025E+03  mag=     4.0000
   3 F= -.99403565E+03 E0= -.99403565E+03  d E =-.994036E+03  mag=     4.0000
   4 F= -.99404173E+03 E0= -.99404173E+03  d E =-.994042E+03  mag=     4.0000
   5 F= -.99404490E+03 E0= -.99404490E+03  d E =-.994045E+03  mag=     4.0000
   6 F= -.99404630E+03 E0= -.99404630E+03  d E =-.994046E+03  mag=     4.0001
   7 F= -.99404662E+03 E0= -.99404662E+03  d E =-.994047E+03  mag=     4.0000
   8 F= -.99404759E+03 E0= -.99404759E+03  d E =-.994048E+03  mag=     4.0000
   1 F= -.99404596E+03 E0= -.99404596E+03  d E =-.761446E-22  mag=     4.0000

       N       E                     dE             d eps       ncg     rms          rms(c)
...
DAV:   4    -0.994034669197E+03    0.61348E-01   -0.29921E-01  1624   0.246E+00    0.722E-01
DAV:   5    -0.994044384244E+03   -0.97150E-02   -0.10668E-01  2040   0.886E-01    0.441E-01
DAV:   6    -0.994045923805E+03   -0.15396E-02   -0.18932E-02  2200   0.339E-01    0.325E-01
DAV:   7    -0.994045878161E+03    0.45644E-04   -0.48345E-03  1728   0.216E-01    0.199E-01
DAV:   8    -0.994045856816E+03    0.21345E-04   -0.17597E-03  1392   0.102E-01    0.845E-02
DAV:   9    -0.994045962577E+03   -0.10576E-03   -0.25268E-04   672   0.702E-02
   1 F= -.99404596E+03 E0= -.99404596E+03  d E =-.761446E-22  mag=     4.0000

  free  energy   TOTEN  =      -994.04596258 eV
  energy  without entropy=     -994.04596258  energy(sigma->0) =     -994.04596258
```

It has 1 electron more than the nominal charges would give. It started from an earlier relaxed structure of charge 0, whose atoms had ended in other places. In 10 steps F fell by 0.29 eV, E0 ended at −994.0460 eV, and the largest force ended at 0.048 eV/Å. The cell's moment is 4.00 μB, against 0.00 without the defect. The relaxation and the second sampling of k took 19 min of wall time on 16 CPU cores.

Its atoms are Li 1 to 15, Cr 16 to 32, As 33 to 40 and Br 41 to 80. These are the relaxed atoms nearest to the defect, and any others that moved far, with the moments that VASP found in their spheres.

| Atom | From the defect (Å) | Offset x, y, z (Å) | Moved (Å) | Moment (μB) |
|---|---|---|---|---|
| Cr16 (the defect's) | 0.00 | 0.00 0.00 0.00 | 0.25 | 3.55 |
| Br56 | 2.56 | 2.06 0.06 −1.53 | 0.07 | −0.02 |
| Br41 | 2.59 | −2.14 0.12 1.44 | 0.06 | 0.04 |
| Br45 | 2.61 | −0.88 −1.97 −1.47 | 0.28 | −0.02 |
| As34 | 2.69 | 0.98 2.10 1.36 | 0.11 | 0.15 |
| Br49 | 2.88 | −1.12 2.07 −1.66 | 0.08 | 0.07 |
| Br62 | 2.91 | 1.08 −2.31 1.41 | 0.11 | −0.06 |
| Cr29 | 3.67 | −1.01 1.95 2.94 | 0.06 | −3.16 |
| Cr19 | 3.74 | −3.19 1.94 −0.07 | 0.03 | −3.19 |
| Cr31 | 3.76 | 3.20 1.97 0.01 | 0.06 | 3.19 |
| Cr24 | 3.88 | −0.08 3.88 −0.14 | 0.04 | −3.15 |
| Li2 | 4.01 | 1.20 1.84 −3.36 | 0.01 | 0.00 |
| Cr28 | 4.07 | −0.09 −4.06 −0.02 | 0.09 | 3.17 |
| Li12 | 4.34 | 2.98 −2.10 −2.36 | 0.07 | 0.00 |
| Li3 | 6.44 | −0.97 −2.41 −5.90 | 1.63 | 0.00 |

VASP's levels round the last filled one were these, in eV.

```
 spin component 1
 k-point     1 :       0.2300   -0.2300   -0.2920
  band No.  band energies     occupation
    283       2.0765      1.00000
    284       2.1066      1.00000
    285       2.1302      1.00000
    286       2.1865      1.00000
    287       2.2571      1.00000
    288       2.3223      1.00000
    289       3.7983      0.00000
    290       3.9039      0.00000
    291       3.9262      0.00000
    292       4.0177      0.00000
    293       4.0319      0.00000
    294       4.0762      0.00000
 spin component 2
 k-point     1 :       0.2300   -0.2300   -0.2920
  band No.  band energies     occupation
    279       2.0536      1.00000
    280       2.0850      1.00000
    281       2.1437      1.00000
    282       2.1806      1.00000
    283       2.2369      1.00000
    284       2.2685      1.00000
    285       3.6640      0.00000
    286       3.7682      0.00000
    287       3.8932      0.00000
    288       3.9022      0.00000
    289       3.9453      0.00000
    290       4.0182      0.00000
```

The mean potential at the atoms differs from the perfect cell's so that −0.064 eV is added to each, and the perfect cell's highest filled level, 2.165 eV, is taken away. The shares are from VASP's projections on the atoms.

| Spin | Band | Level (eV) | Filling | Atoms spanned | Largest shares |
|---|---|---|---|---|---|
| up | 288 | 0.09 | 1.00 | 10 | As39 21%, As38 19%, Cr22 7% |
| up | 289 | 1.57 | 0.00 | 4.8 | Cr31 34%, Cr30 28%, Cr16 9% |
| down | 284 | 0.04 | 1.00 | 16.4 | As37 17%, Cr21 9%, Cr26 7% |
| down | 285 | 1.44 | 0.00 | 3.5 | Cr18 49%, Cr19 21%, As33 5% |

VASP's potentials at the atoms were these, in eV.

```
       1 -28.8067       2 -29.1845       3 -29.1573       4 -28.8150       5 -29.2399
       6 -29.0662       7 -28.7603       8 -28.7717       9 -29.3006      10 -29.0852
      11 -28.6959      12 -28.8262      13 -29.2395      14 -29.1982      15 -28.6610
      16-157.7819      17-158.3591      18-159.0781      19-158.5636      20-158.4698
      21-158.3571      22-158.5531      23-158.3649      24-158.6382      25-158.4345
      26-158.6256      27-158.4182      28-158.4733      29-158.5486      30-158.6901
      31-158.5011      32-158.3168      33 -55.1540      34 -55.3301      35 -55.1788
      36 -55.1042      37 -55.0028      38 -54.9972      39 -55.0147      40 -55.0259
      41 -68.4647      42 -67.7468      43 -67.1748      44 -67.0093      45 -67.6908
      46 -67.4502      47 -67.9504      48 -67.6216      49 -68.1901      50 -68.1087
      51 -67.8360      52 -67.6749      53 -67.0448      54 -67.0859      55 -67.5916
      56 -68.0599      57 -67.9937      58 -67.5561      59 -67.9733      60 -68.1264
      61 -68.1208      62 -67.8706      63 -66.9970      64 -67.0433      65 -67.5081
      66 -67.4421      67 -68.0771      68 -67.6867      69 -67.9067      70 -67.9625
      71 -67.9086      72 -67.9414      73 -67.0015      74 -67.0142      75 -67.4404
      76 -67.4399      77 -68.0996      78 -67.6247      79 -67.9520      80 -68.0659
```

The point-charge model gives +0.188 eV for the images. Beyond 5.63 Å the 54 far atoms' potentials differ from the model's by −0.041 V, with a scatter of 0.099 V. So E_corr = 0.188 − (+1)(−0.041) = +0.229 eV.

E_defect − E_perfect = −994.0460 − (−981.3977) = −12.648 eV.

With the second sampling of k the same atoms gave this.

```
   1 F= -.99400814E+03 E0= -.99400814E+03  d E =-.255869E-11  mag=     4.0000
```

There the difference is −994.0081 − (−981.3577) = −12.650 eV. The error bar is √(0.002² + 0.099² + 0.003²), which is rounded to 0.10 eV.

Against the pure elements, with E_F = 0, E_f = −12.648 + (0.229) + (−2.320) − (−12.067) + (+1)(2.191) = −0.48 ± 0.10 eV. It becomes −0.48 + (−2.01) − (−1.87) = −0.63 eV when fixed by the rival phases.

##### Charge +1, another start

VASP printed this energy after each step of the relaxation, in eV, and then these last iterations.

```
   1 F= -.99319580E+03 E0= -.99319580E+03  d E =-.157490E-34  mag=     4.0000
   1 F= -.99383662E+03 E0= -.99383662E+03  d E =-.993837E+03  mag=     3.9973
   2 F= -.99391639E+03 E0= -.99391639E+03  d E =-.993916E+03  mag=     4.0007
   3 F= -.99393342E+03 E0= -.99393342E+03  d E =-.993933E+03  mag=     4.0003
   4 F= -.99393969E+03 E0= -.99393969E+03  d E =-.993940E+03  mag=     4.0000
   5 F= -.99394396E+03 E0= -.99394396E+03  d E =-.993944E+03  mag=     3.9998
   6 F= -.99394526E+03 E0= -.99394526E+03  d E =-.993945E+03  mag=     3.9998
   7 F= -.99394639E+03 E0= -.99394639E+03  d E =-.993946E+03  mag=     4.0008
   8 F= -.99394704E+03 E0= -.99394704E+03  d E =-.993947E+03  mag=     3.9998
   9 F= -.99394745E+03 E0= -.99394745E+03  d E =-.993947E+03  mag=     3.9998
  10 F= -.99394685E+03 E0= -.99394685E+03  d E =-.993947E+03  mag=     4.0000
  11 F= -.99394771E+03 E0= -.99394771E+03  d E =-.993948E+03  mag=     4.0000
   1 F= -.99394765E+03 E0= -.99394765E+03  d E =-.126947E-28  mag=     4.0000

       N       E                     dE             d eps       ncg     rms          rms(c)
DAV:   1    -0.994026268064E+03   -0.99403E+03   -0.27990E+00  1424   0.712E+00    0.211E+00
DAV:   2    -0.994009103229E+03    0.17165E-01   -0.31701E-01  1496   0.265E+00    0.150E+00
DAV:   3    -0.993954417096E+03    0.54686E-01   -0.71171E-02  1896   0.182E+00    0.670E-01
DAV:   4    -0.993945912912E+03    0.85042E-02   -0.52580E-02  1632   0.107E+00    0.251E-01
DAV:   5    -0.993947628332E+03   -0.17154E-02   -0.17106E-02  2008   0.346E-01    0.193E-01
DAV:   6    -0.993947654470E+03   -0.26138E-04   -0.14214E-03  1128   0.135E-01
   1 F= -.99394765E+03 E0= -.99394765E+03  d E =-.126947E-28  mag=     4.0000

  free  energy   TOTEN  =      -993.94765447 eV
  energy  without entropy=     -993.94765447  energy(sigma->0) =     -993.94765447
```

It has 1 electron more than the nominal charges would give. It started from the perfect crystal's positions, with the bonds round one or two ions bent to hold the extra charge, slightly shaken. In 13 steps F fell by 0.75 eV, E0 ended at −993.9476 eV, and the largest force ended at 0.073 eV/Å. The cell's moment is 4.00 μB, against 0.00 without the defect. The relaxation and the second sampling of k took 49 min of wall time on 16 CPU cores.

Its atoms are Li 1 to 15, Cr 16 to 32, As 33 to 40 and Br 41 to 80. These are the relaxed atoms nearest to the defect, and any others that moved far, with the moments that VASP found in their spheres.

| Atom | From the defect (Å) | Offset x, y, z (Å) | Moved (Å) | Moment (μB) |
|---|---|---|---|---|
| Cr16 (the defect's) | 0.00 | 0.00 0.00 0.00 | 0.19 | 3.56 |
| Br56 | 2.55 | 2.05 0.05 −1.51 | 0.02 | −0.02 |
| Br41 | 2.59 | −2.13 0.10 1.46 | 0.06 | 0.04 |
| Br45 | 2.68 | −0.94 −2.00 −1.53 | 0.17 | −0.02 |
| As34 | 2.69 | 0.97 2.08 1.40 | 0.12 | 0.15 |
| Br49 | 2.86 | −1.13 2.07 −1.62 | 0.12 | 0.07 |
| Br62 | 2.89 | 1.04 −2.30 1.40 | 0.02 | −0.06 |
| Cr29 | 3.70 | −1.01 1.92 2.99 | 0.03 | −3.16 |
| Cr19 | 3.74 | −3.19 1.94 −0.02 | 0.05 | −3.18 |
| Cr31 | 3.74 | 3.19 1.95 0.05 | 0.04 | 3.20 |
| Cr24 | 3.88 | −0.08 3.88 −0.08 | 0.05 | −3.15 |
| Li2 | 4.03 | 1.22 1.88 −3.35 | 0.11 | 0.00 |
| Cr28 | 4.10 | −0.11 −4.10 −0.01 | 0.02 | 3.21 |
| Li12 | 4.33 | 3.01 −2.14 −2.27 | 0.07 | 0.00 |

VASP's levels round the last filled one were these, in eV.

```
 spin component 1
 k-point     1 :       0.2300   -0.2300   -0.2920
  band No.  band energies     occupation
    283       2.0849      1.00000
    284       2.1105      1.00000
    285       2.1274      1.00000
    286       2.1859      1.00000
    287       2.2627      1.00000
    288       2.3057      1.00000
    289       3.7691      0.00000
    290       3.8821      0.00000
    291       3.8918      0.00000
    292       4.0257      0.00000
    293       4.0381      0.00000
    294       4.0757      0.00000
 spin component 2
 k-point     1 :       0.2300   -0.2300   -0.2920
  band No.  band energies     occupation
    279       2.0718      1.00000
    280       2.0898      1.00000
    281       2.1533      1.00000
    282       2.1833      1.00000
    283       2.2422      1.00000
    284       2.2773      1.00000
    285       3.6718      0.00000
    286       3.7474      0.00000
    287       3.9082      0.00000
    288       3.9304      0.00000
    289       3.9741      0.00000
    290       4.0212      0.00000
```

The mean potential at the atoms differs from the perfect cell's so that −0.072 eV is added to each, and the perfect cell's highest filled level, 2.165 eV, is taken away. The shares are from VASP's projections on the atoms.

| Spin | Band | Level (eV) | Filling | Atoms spanned | Largest shares |
|---|---|---|---|---|---|
| up | 288 | 0.07 | 1.00 | 9.8 | As39 22%, As38 19%, Cr22 7% |
| up | 289 | 1.53 | 0.00 | 5 | Cr16 32%, Cr31 29%, Cr30 9% |
| down | 284 | 0.04 | 1.00 | 15.8 | As37 18%, Cr26 8%, Cr21 8% |
| down | 285 | 1.43 | 0.00 | 3.6 | Cr18 47%, Cr19 22%, As33 5% |
| down | 286 | 1.51 | 0.00 | 3.7 | Cr18 50%, Cr19 10%, Cr29 7% |

VASP's potentials at the atoms were these, in eV.

```
       1 -28.8669       2 -29.1608       3 -28.9868       4 -28.7825       5 -29.2395
       6 -29.0695       7 -28.7001       8 -28.7467       9 -29.1843      10 -29.0911
      11 -28.6750      12 -28.8453      13 -29.2355      14 -29.1128      15 -28.7024
      16-157.8527      17-158.3321      18-159.0740      19-158.5618      20-158.4628
      21-158.3212      22-158.5562      23-158.3673      24-158.6104      25-158.4292
      26-158.5956      27-158.3716      28-158.3283      29-158.5497      30-158.6742
      31-158.4974      32-158.3098      33 -55.1694      34 -55.3529      35 -55.1519
      36 -55.0842      37 -54.9900      38 -54.9762      39 -54.9898      40 -55.0372
      41 -68.4941      42 -67.7248      43 -67.2222      44 -67.0590      45 -67.9416
      46 -67.5064      47 -68.0310      48 -67.6050      49 -68.1893      50 -68.1183
      51 -67.8336      52 -67.6857      53 -67.0279      54 -67.0802      55 -67.5766
      56 -68.0976      57 -67.9787      58 -67.5652      59 -67.9802      60 -68.1264
      61 -67.8371      62 -67.9031      63 -66.9998      64 -67.0374      65 -67.4895
      66 -67.4258      67 -68.0900      68 -67.6951      69 -67.8867      70 -68.0130
      71 -67.9142      72 -67.8351      73 -67.0058      74 -67.0449      75 -67.4764
      76 -67.4138      77 -68.0850      78 -67.6139      79 -67.9439      80 -68.0610
```

The point-charge model gives +0.188 eV for the images. Beyond 5.63 Å the 53 far atoms' potentials differ from the model's by −0.064 V, with a scatter of 0.063 V. So E_corr = 0.188 − (+1)(−0.064) = +0.252 eV.

E_defect − E_perfect = −993.9476 − (−981.3977) = −12.550 eV.

With the second sampling of k the same atoms gave this.

```
   1 F= -.99391037E+03 E0= -.99391037E+03  d E =-.535844E-16  mag=     4.0000
```

There the difference is −993.9104 − (−981.3577) = −12.553 eV. The error bar is √(0.003² + 0.063² + 0.001²), which is rounded to 0.07 eV.

Against the pure elements, with E_F = 0, E_f = −12.550 + (0.252) + (−2.320) − (−12.067) + (+1)(2.191) = −0.36 ± 0.07 eV. It becomes −0.36 + (−2.01) − (−1.87) = −0.51 eV when fixed by the rival phases. The first start shown for this charge has a formation energy lower by 0.121 eV, and that one counts.

##### Charge 0, from the atoms of charge +1

VASP printed this energy after each step of the relaxation, in eV, and then these last iterations.

```
   1 F= -.99027688E+03 E0= -.99027513E+03  d E =-.350262E-02  mag=     3.1270
   1 F= -.99049663E+03 E0= -.99049663E+03  d E =-.990497E+03  mag=     2.9999
   2 F= -.99056762E+03 E0= -.99056762E+03  d E =-.990568E+03  mag=     2.9993
   3 F= -.99059996E+03 E0= -.99059996E+03  d E =-.990600E+03  mag=     3.0007
   4 F= -.99062641E+03 E0= -.99062641E+03  d E =-.990626E+03  mag=     2.9999
   5 F= -.99063552E+03 E0= -.99063552E+03  d E =-.990636E+03  mag=     2.9997
   6 F= -.99063858E+03 E0= -.99063858E+03  d E =-.990639E+03  mag=     2.9998
   7 F= -.99064024E+03 E0= -.99064024E+03  d E =-.990640E+03  mag=     3.0000
   8 F= -.99064061E+03 E0= -.99064061E+03  d E =-.990641E+03  mag=     3.0000
   1 F= -.99063887E+03 E0= -.99063887E+03  d E =-.868007E-26  mag=     3.0000
   1 F= -.99064046E+03 E0= -.99064046E+03  d E =-.320580E-25  mag=     3.0000

       N       E                     dE             d eps       ncg     rms          rms(c)
...
DAV:   3    -0.990656794976E+03    0.13749E+00   -0.17991E-01  1936   0.305E+00    0.108E+00
DAV:   4    -0.990636792369E+03    0.20003E-01   -0.12769E-01  1784   0.171E+00    0.446E-01
DAV:   5    -0.990640581148E+03   -0.37888E-02   -0.40259E-02  2024   0.564E-01    0.321E-01
DAV:   6    -0.990640790562E+03   -0.20941E-03   -0.46292E-03  1968   0.224E-01    0.215E-01
DAV:   7    -0.990640583856E+03    0.20671E-03   -0.18779E-03  1256   0.168E-01    0.117E-01
DAV:   8    -0.990640460712E+03    0.12314E-03   -0.95400E-04  1176   0.924E-02
   1 F= -.99064046E+03 E0= -.99064046E+03  d E =-.320580E-25  mag=     3.0000

  free  energy   TOTEN  =      -990.64046071 eV
  energy  without entropy=     -990.64046071  energy(sigma->0) =     -990.64046071
```

It has 2 electrons more than the nominal charges would give. It started from an earlier relaxed structure of charge +1, whose atoms had ended in other places. In 11 steps F fell by 0.36 eV, E0 ended at −990.6405 eV, and the largest force ended at 0.029 eV/Å. The cell's moment is 3.00 μB, against 0.00 without the defect. The relaxation and the second sampling of k took 21 min of wall time on 16 CPU cores.

Its atoms are Li 1 to 15, Cr 16 to 32, As 33 to 40 and Br 41 to 80. These are the relaxed atoms nearest to the defect, and any others that moved far, with the moments that VASP found in their spheres.

| Atom | From the defect (Å) | Offset x, y, z (Å) | Moved (Å) | Moment (μB) |
|---|---|---|---|---|
| Cr16 (the defect's) | 0.00 | 0.00 0.00 0.00 | 0.22 | 3.55 |
| Br56 | 2.56 | 2.06 0.03 −1.52 | 0.02 | −0.01 |
| Br41 | 2.59 | −2.14 0.05 1.46 | 0.07 | 0.04 |
| As34 | 2.64 | 0.93 2.06 1.37 | 0.16 | 0.10 |
| Br45 | 2.71 | −0.93 −2.04 −1.52 | 0.17 | −0.01 |
| Br49 | 2.85 | −1.13 2.04 −1.65 | 0.16 | 0.06 |
| Br62 | 2.92 | 1.05 −2.35 1.40 | 0.03 | −0.06 |
| Cr29 | 3.68 | −1.00 1.88 3.00 | 0.03 | −3.16 |
| Cr19 | 3.70 | −3.18 1.89 −0.02 | 0.05 | −3.21 |
| Cr31 | 3.74 | 3.18 1.97 0.08 | 0.10 | 3.23 |
| Cr24 | 3.89 | −0.12 3.89 −0.10 | 0.10 | −3.16 |
| Li2 | 3.97 | 1.21 1.87 −3.29 | 0.11 | 0.00 |
| Cr28 | 4.15 | −0.10 −4.15 0.00 | 0.02 | 3.21 |
| Li12 | 4.32 | 2.99 −2.17 −2.25 | 0.05 | 0.00 |
| Cr18 | 5.26 | 2.13 3.85 2.88 | 0.05 | −3.57 |

VASP's levels round the last filled one were these, in eV.

```
 spin component 1
 k-point     1 :       0.2300   -0.2300   -0.2920
  band No.  band energies     occupation
    283       2.1157      1.00000
    284       2.1442      1.00000
    285       2.1758      1.00000
    286       2.2164      1.00000
    287       2.2404      1.00000
    288       2.3173      1.00000
    289       3.8269      0.00000
    290       3.8689      0.00000
    291       3.9784      0.00000
    292       4.0061      0.00000
    293       4.0420      0.00000
    294       4.1196      0.00000
 spin component 2
 k-point     1 :       0.2300   -0.2300   -0.2920
  band No.  band energies     occupation
    280       2.1014      1.00000
    281       2.1547      1.00000
    282       2.1916      1.00000
    283       2.2341      1.00000
    284       2.3994      1.00000
    285       3.0201      1.00000
    286       3.8453      0.00000
    287       3.8542      0.00000
    288       3.9901      0.00000
    289       4.0448      0.00000
    290       4.0779      0.00000
    291       4.1368      0.00000
```

The mean potential at the atoms differs from the perfect cell's so that −0.115 eV is added to each, and the perfect cell's highest filled level, 2.165 eV, is taken away. The shares are from VASP's projections on the atoms.

| Spin | Band | Level (eV) | Filling | Atoms spanned | Largest shares |
|---|---|---|---|---|---|
| up | 288 | 0.04 | 1.00 | 16.9 | As34 15%, As35 12%, Cr25 8% |
| up | 289 | 1.55 | 0.00 | 3 | Cr22 56%, Cr23 11%, Br47 5% |
| down | 284 | 0.12 | 1.00 | 6.6 | Cr18 28%, As33 23%, As36 12% |
| down | 285 | 0.74 | 1.00 | 2 | Cr18 70%, Br72 9%, Br77 8% |
| down | 286 | 1.57 | 0.00 | 3.2 | Cr26 51%, Cr27 20%, Br57 4% |

E_defect − E_perfect = −990.6405 − (−981.3977) = −9.243 eV.

With the second sampling of k the same atoms gave this.

```
   1 F= -.99060900E+03 E0= -.99060900E+03  d E =-.484291E-13  mag=     3.0002
```

There the difference is −990.6090 − (−981.3577) = −9.251 eV. The error bar is √(0.009² + 0.001²), which is rounded to 0.01 eV.

Against the pure elements, with E_F = 0, E_f = −9.243 + (−2.320) − (−12.067) = 0.50 ± 0.01 eV. It becomes 0.50 + (−2.01) − (−1.87) = 0.36 eV when fixed by the rival phases.

##### Charge 0, another start

VASP printed this energy after each step of the relaxation, in eV, and then these last iterations.

```
   1 F= -.98805047E+03 E0= -.98805047E+03  d E =-.357816E-38  mag=     2.9985
   1 F= -.98948764E+03 E0= -.98948764E+03  d E =-.989488E+03  mag=     2.9987
   2 F= -.99012520E+03 E0= -.99012520E+03  d E =-.990125E+03  mag=     2.9989
   3 F= -.99044293E+03 E0= -.99044293E+03  d E =-.990443E+03  mag=     3.0007
   4 F= -.99053561E+03 E0= -.99053561E+03  d E =-.990536E+03  mag=     3.0002
   5 F= -.99055829E+03 E0= -.99055829E+03  d E =-.990558E+03  mag=     2.9999
   6 F= -.99057607E+03 E0= -.99057607E+03  d E =-.990576E+03  mag=     3.0002
   7 F= -.99058960E+03 E0= -.99058960E+03  d E =-.990590E+03  mag=     3.0004
   8 F= -.99059412E+03 E0= -.99059412E+03  d E =-.990594E+03  mag=     2.9999
   9 F= -.99059643E+03 E0= -.99059643E+03  d E =-.990596E+03  mag=     3.0001
   1 F= -.99059800E+03 E0= -.99059800E+03  d E =-.122976E-17  mag=     3.0000

       N       E                     dE             d eps       ncg     rms          rms(c)
...
DAV:   4    -0.990586810991E+03    0.86893E-01   -0.36280E-01  1856   0.303E+00    0.923E-01
DAV:   5    -0.990594874081E+03   -0.80631E-02   -0.10470E-01  1936   0.928E-01    0.791E-01
DAV:   6    -0.990597175396E+03   -0.23013E-02   -0.21553E-02  2264   0.458E-01    0.494E-01
DAV:   7    -0.990597735812E+03   -0.56042E-03   -0.84470E-03  2024   0.395E-01    0.347E-01
DAV:   8    -0.990597933437E+03   -0.19763E-03   -0.24263E-03  1608   0.153E-01    0.132E-01
DAV:   9    -0.990598000349E+03   -0.66912E-04   -0.68648E-04   912   0.126E-01
   1 F= -.99059800E+03 E0= -.99059800E+03  d E =-.122976E-17  mag=     3.0000

  free  energy   TOTEN  =      -990.59800035 eV
  energy  without entropy=     -990.59800035  energy(sigma->0) =     -990.59800035
```

It has 2 electrons more than the nominal charges would give. It started from PET-MAD's structure, with the bonds round one or two ions bent to hold the extra charge, slightly shaken. In 11 steps F fell by 2.55 eV, E0 ended at −990.5980 eV, and the largest force ended at 0.030 eV/Å. The cell's moment is 3.00 μB, against 0.00 without the defect. The relaxation and the second sampling of k took 52 min of wall time on 16 CPU cores.

Its atoms are Li 1 to 15, Cr 16 to 32, As 33 to 40 and Br 41 to 80. These are the relaxed atoms nearest to the defect, and any others that moved far, with the moments that VASP found in their spheres.

| Atom | From the defect (Å) | Offset x, y, z (Å) | Moved (Å) | Moment (μB) |
|---|---|---|---|---|
| Cr16 (the defect's) | 0.00 | 0.00 0.00 0.00 | 0.24 | 3.54 |
| Br41 | 2.54 | −2.02 −0.08 1.54 | 0.25 | 0.01 |
| Br56 | 2.57 | 2.08 0.03 −1.51 | 0.05 | −0.01 |
| Br45 | 2.64 | −0.86 −2.03 −1.45 | 0.27 | −0.02 |
| As34 | 2.67 | 0.98 2.07 1.38 | 0.10 | 0.13 |
| Br49 | 2.85 | −1.06 2.03 −1.69 | 0.13 | 0.05 |
| Br62 | 2.97 | 1.10 −2.37 1.42 | 0.11 | −0.06 |
| Cr29 | 3.65 | −1.00 1.86 2.97 | 0.07 | −3.18 |
| Cr19 | 3.67 | −3.20 1.81 0.00 | 0.10 | −3.55 |
| Cr31 | 3.75 | 3.21 1.94 0.06 | 0.09 | 3.22 |
| Cr24 | 3.84 | −0.09 3.84 −0.11 | 0.05 | −3.17 |
| Li2 | 3.92 | 1.15 1.84 −3.27 | 0.07 | 0.00 |
| Cr28 | 4.11 | −0.09 −4.11 0.00 | 0.08 | 3.17 |
| Li12 | 4.34 | 2.97 −2.15 −2.31 | 0.06 | 0.00 |
| Li3 | 6.45 | −0.98 −2.47 −5.88 | 1.65 | 0.00 |

VASP's levels round the last filled one were these, in eV.

```
 spin component 1
 k-point     1 :       0.2300   -0.2300   -0.2920
  band No.  band energies     occupation
    283       2.1038      1.00000
    284       2.1411      1.00000
    285       2.1643      1.00000
    286       2.2317      1.00000
    287       2.3345      1.00000
    288       2.4904      1.00000
    289       3.8401      0.00000
    290       3.8775      0.00000
    291       3.9522      0.00000
    292       3.9952      0.00000
    293       4.0339      0.00000
    294       4.1142      0.00000
 spin component 2
 k-point     1 :       0.2300   -0.2300   -0.2920
  band No.  band energies     occupation
    280       2.1172      1.00000
    281       2.1585      1.00000
    282       2.1923      1.00000
    283       2.3671      1.00000
    284       2.4595      1.00000
    285       3.1996      1.00000
    286       3.7393      0.00000
    287       3.7935      0.00000
    288       3.9271      0.00000
    289       4.0178      0.00000
    290       4.0461      0.00000
    291       4.0725      0.00000
```

The mean potential at the atoms differs from the perfect cell's so that −0.106 eV is added to each, and the perfect cell's highest filled level, 2.165 eV, is taken away. The shares are from VASP's projections on the atoms.

| Spin | Band | Level (eV) | Filling | Atoms spanned | Largest shares |
|---|---|---|---|---|---|
| up | 288 | 0.22 | 1.00 | 5.1 | As35 41%, Cr30 12%, Cr19 8% |
| up | 289 | 1.57 | 0.00 | 4 | Cr22 42%, Cr23 25%, Br47 4% |
| down | 284 | 0.19 | 1.00 | 6.7 | Cr19 31%, As35 19%, As36 10% |
| down | 285 | 0.93 | 1.00 | 2.8 | Cr19 58%, Cr18 13%, Br60 5% |
| down | 286 | 1.47 | 0.00 | 3.7 | Cr18 49%, Cr19 10%, As33 9% |

E_defect − E_perfect = −990.5980 − (−981.3977) = −9.200 eV.

With the second sampling of k the same atoms gave this.

```
   1 F= -.99057188E+03 E0= -.99057188E+03  d E =-.132043E-19  mag=     3.0000
```

There the difference is −990.5719 − (−981.3577) = −9.214 eV. The error bar is √(0.014² + 0.001²), which is rounded to 0.02 eV.

Against the pure elements, with E_F = 0, E_f = −9.200 + (−2.320) − (−12.067) = 0.55 ± 0.02 eV. It becomes 0.55 + (−2.01) − (−1.87) = 0.40 eV when fixed by the rival phases. The first start shown for this charge has a formation energy lower by 0.042 eV, and that one counts.

##### Charge −1

VASP printed this energy after each step of the relaxation, in eV, and then these last iterations.

```
   1 F= -.98590443E+03 E0= -.98590443E+03  d E =-.280232E-11  mag=     3.9998
   1 F= -.98674832E+03 E0= -.98674832E+03  d E =-.986748E+03  mag=     3.9830
   2 F= -.98695992E+03 E0= -.98695992E+03  d E =-.986960E+03  mag=     3.9745
   3 F= -.98702158E+03 E0= -.98702158E+03  d E =-.987022E+03  mag=     3.9995
   4 F= -.98704211E+03 E0= -.98704211E+03  d E =-.987042E+03  mag=     4.0069
   5 F= -.98705291E+03 E0= -.98705291E+03  d E =-.987053E+03  mag=     4.0000
   6 F= -.98705653E+03 E0= -.98705653E+03  d E =-.987057E+03  mag=     3.9997
   7 F= -.98705987E+03 E0= -.98705987E+03  d E =-.987060E+03  mag=     3.9997
   8 F= -.98706104E+03 E0= -.98706104E+03  d E =-.987061E+03  mag=     3.9997
   1 F= -.98706069E+03 E0= -.98706069E+03  d E =-.916671E-28  mag=     4.0000

       N       E                     dE             d eps       ncg     rms          rms(c)
...
DAV:   5    -0.987063154521E+03   -0.83718E-02   -0.13815E-01  1968   0.108E+00    0.604E-01
DAV:   6    -0.987062946054E+03    0.20847E-03   -0.14923E-02  2184   0.425E-01    0.402E-01
DAV:   7    -0.987062022342E+03    0.92371E-03   -0.61976E-03  2056   0.282E-01    0.268E-01
DAV:   8    -0.987060921041E+03    0.11013E-02   -0.29930E-03  1600   0.164E-01    0.120E-01
DAV:   9    -0.987060736733E+03    0.18431E-03   -0.17603E-03  1472   0.110E-01    0.822E-02
DAV:  10    -0.987060687982E+03    0.48752E-04   -0.24976E-04   696   0.675E-02
   1 F= -.98706069E+03 E0= -.98706069E+03  d E =-.916671E-28  mag=     4.0000

  free  energy   TOTEN  =      -987.06068798 eV
  energy  without entropy=     -987.06068798  energy(sigma->0) =     -987.06068798
```

It has 3 electrons more than the nominal charges would give. It started from the perfect crystal's positions, with the bonds round one or two ions bent to hold the extra charge, slightly shaken. In 10 steps F fell by 1.16 eV, E0 ended at −987.0607 eV, and the largest force ended at 0.046 eV/Å. The cell's moment is 4.00 μB, against 0.00 without the defect. The relaxation and the second sampling of k took 30 min of wall time on 16 CPU cores.

Its atoms are Li 1 to 15, Cr 16 to 32, As 33 to 40 and Br 41 to 80. These are the relaxed atoms nearest to the defect, and any others that moved far, with the moments that VASP found in their spheres.

| Atom | From the defect (Å) | Offset x, y, z (Å) | Moved (Å) | Moment (μB) |
|---|---|---|---|---|
| Cr16 (the defect's) | 0.00 | 0.00 0.00 0.00 | 0.20 | 3.56 |
| Br41 | 2.54 | −2.01 −0.03 1.54 | 0.26 | 0.01 |
| Br56 | 2.56 | 2.07 0.05 −1.51 | 0.05 | −0.01 |
| Br62 | 2.60 | 0.91 −2.11 1.22 | 0.27 | −0.04 |
| Br49 | 2.72 | −1.03 1.97 −1.57 | 0.11 | 0.03 |
| As34 | 2.83 | 1.02 2.20 1.46 | 0.02 | 0.20 |
| Br45 | 2.92 | −1.05 −2.13 −1.69 | 0.11 | 0.01 |
| Cr29 | 3.67 | −0.98 1.91 2.97 | 0.06 | −3.18 |
| Cr19 | 3.73 | −3.22 1.89 0.02 | 0.07 | −3.58 |
| Cr31 | 3.74 | 3.18 1.97 0.06 | 0.04 | 3.21 |
| Cr24 | 3.91 | −0.08 3.91 −0.05 | 0.01 | −3.18 |
| Li2 | 3.95 | 1.10 1.81 −3.33 | 0.09 | 0.00 |
| Cr28 | 4.06 | −0.16 −4.05 −0.08 | 0.06 | 3.21 |
| Li12 | 4.35 | 2.98 −2.11 −2.37 | 0.13 | 0.00 |

VASP's levels round the last filled one were these, in eV.

```
 spin component 1
 k-point     1 :       0.2300   -0.2300   -0.2920
  band No.  band energies     occupation
    284       2.2515      1.00000
    285       2.3228      1.00000
    286       2.3993      1.00000
    287       2.4536      1.00000
    288       2.5057      1.00000
    289       3.0699      1.00000
    290       3.8731      0.00000
    291       3.9616      0.00000
    292       3.9994      0.00000
    293       4.0623      0.00000
    294       4.1060      0.00000
    295       4.1594      0.00000
 spin component 2
 k-point     1 :       0.2300   -0.2300   -0.2920
  band No.  band energies     occupation
    280       2.1911      1.00000
    281       2.2559      1.00000
    282       2.2667      1.00000
    283       2.3791      1.00000
    284       2.4466      1.00000
    285       3.1628      1.00000
    286       3.7984      0.00000
    287       3.8439      0.00000
    288       3.9923      0.00000
    289       4.0476      0.00000
    290       4.1198      0.00000
    291       4.1589      0.00000
```

The mean potential at the atoms differs from the perfect cell's so that −0.153 eV is added to each, and the perfect cell's highest filled level, 2.165 eV, is taken away. The shares are from VASP's projections on the atoms.

| Spin | Band | Level (eV) | Filling | Atoms spanned | Largest shares |
|---|---|---|---|---|---|
| up | 287 | 0.14 | 1.00 | 8.1 | As35 30%, Cr16 10%, Cr30 9% |
| up | 288 | 0.19 | 1.00 | 5.4 | Cr16 38%, Cr22 12%, As34 11% |
| up | 289 | 0.75 | 1.00 | 3 | Cr22 55%, Cr16 14%, Br47 7% |
| up | 290 | 1.56 | 0.00 | 4.4 | Cr31 36%, Cr30 30%, Cr16 4% |
| down | 284 | 0.13 | 1.00 | 6.3 | Cr19 34%, As35 15%, As36 12% |
| down | 285 | 0.85 | 1.00 | 2.3 | Cr19 65%, Br41 6%, Br60 6% |
| down | 286 | 1.48 | 0.00 | 2.6 | Cr18 61%, As33 7%, Br72 5% |

VASP's potentials at the atoms were these, in eV.

```
       1 -28.8876       2 -29.1597       3 -28.6725       4 -28.6774       5 -29.3535
       6 -29.0481       7 -28.7626       8 -28.8295       9 -29.3358      10 -29.1436
      11 -28.8145      12 -29.0086      13 -29.2403      14 -29.1918      15 -28.8075
      16-157.5645      17-158.3315      18-158.6457      19-156.5654      20-158.3525
      21-158.3346      22-156.7328      23-158.3909      24-158.3985      25-158.2905
      26-158.6617      27-158.3189      28-158.3170      29-158.3136      30-158.5602
      31-158.3973      32-158.2847      33 -55.1127      34 -55.0857      35 -54.7173
      36 -54.9407      37 -55.0562      38 -55.0219      39 -54.9236      40 -54.7697
      41 -67.9571      42 -67.7750      43 -67.2394      44 -67.1800      45 -67.6177
      46 -67.5409      47 -67.5529      48 -67.6766      49 -68.1072      50 -68.1001
      51 -67.9222      52 -67.8160      53 -67.0329      54 -67.0481      55 -67.5693
      56 -68.0730      57 -68.0688      58 -67.5011      59 -68.0132      60 -67.6166
      61 -67.9407      62 -67.6962      63 -67.1037      64 -67.1762      65 -67.5507
      66 -67.4799      67 -68.1014      68 -67.5758      69 -67.9751      70 -68.0893
      71 -67.9597      72 -67.8170      73 -67.0350      74 -67.1006      75 -67.6109
      76 -67.5462      77 -68.0602      78 -67.6335      79 -67.9710      80 -68.1568
```

Cr22, 5.4 Å away, lies 1.8 V from the far atoms' median, and its moment has gone from 3.12 to 3.55 μB, so it holds a carrier. So the alignment leaves out Br53, Br58, As39 and As40. Cr19, 3.7 Å away, lies 1.7 V from the far atoms' median, and its moment has gone from −3.18 to −3.58 μB, so it holds a carrier. So the alignment leaves out As36 and Br60.

The point-charge model gives +0.188 eV for the images. Beyond 5.63 Å the 47 remaining far atoms' potentials differ from the model's by −0.155 V, with a scatter of 0.075 V. So E_corr = 0.188 − (−1)(−0.155) = +0.033 eV.

E_defect − E_perfect = −987.0607 − (−981.3977) = −5.663 eV.

With the second sampling of k the same atoms gave this.

```
   1 F= -.98704181E+03 E0= -.98704181E+03  d E =-.468128E-30  mag=     4.0000
```

There the difference is −987.0418 − (−981.3577) = −5.684 eV. The error bar is √(0.021² + 0.075² + 0.001²), which is rounded to 0.08 eV.

Against the pure elements, with E_F = 0, E_f = −5.663 + (0.033) + (−2.320) − (−12.067) + (−1)(2.191) = 1.93 ± 0.08 eV. It becomes 1.93 + (−2.01) − (−1.87) = 1.78 eV when fixed by the rival phases.

##### Its transition levels

Its lowest states cross where E_F = (0.50 − (−0.48))/1 = 0.99 eV, from +1 to 0 and E_F = (1.93 − (0.50))/1 = 1.42 eV, from 0 to −1.

#### The Cr-on-As antisite, on site As2

##### Charge +1

VASP printed this energy after each step of the relaxation, in eV, and then these last iterations.

```
   1 F= -.97944449E+03 E0= -.97944087E+03  d E =-.724160E-02  mag=     3.8907
   1 F= -.98010432E+03 E0= -.98010281E+03  d E =-.980104E+03  mag=     3.9364
   2 F= -.98025081E+03 E0= -.98025080E+03  d E =-.980251E+03  mag=     4.0019
   3 F= -.98032483E+03 E0= -.98032483E+03  d E =-.980325E+03  mag=     4.0013
   4 F= -.98035832E+03 E0= -.98035832E+03  d E =-.980358E+03  mag=     4.0005
   5 F= -.98039313E+03 E0= -.98039313E+03  d E =-.980393E+03  mag=     3.9998
   6 F= -.98041366E+03 E0= -.98041366E+03  d E =-.980414E+03  mag=     4.0006
   7 F= -.98043980E+03 E0= -.98043980E+03  d E =-.980440E+03  mag=     3.9999
   8 F= -.98044998E+03 E0= -.98044998E+03  d E =-.980450E+03  mag=     4.0003
   9 F= -.98045724E+03 E0= -.98045724E+03  d E =-.980457E+03  mag=     4.0002
  10 F= -.98046003E+03 E0= -.98046003E+03  d E =-.980460E+03  mag=     3.9994
  11 F= -.98046158E+03 E0= -.98046158E+03  d E =-.980462E+03  mag=     4.0005
   1 F= -.98046233E+03 E0= -.98046233E+03  d E =-.551762E-28  mag=     4.0000

       N       E                     dE             d eps       ncg     rms          rms(c)
...
DAV:   3    -0.980523259026E+03    0.44902E+00   -0.56617E-01  1992   0.469E+00    0.202E+00
DAV:   4    -0.980446278584E+03    0.76980E-01   -0.45176E-01  1776   0.287E+00    0.800E-01
DAV:   5    -0.980460963904E+03   -0.14685E-01   -0.14235E-01  2024   0.981E-01    0.641E-01
DAV:   6    -0.980462355470E+03   -0.13916E-02   -0.17224E-02  2176   0.358E-01    0.455E-01
DAV:   7    -0.980462379355E+03   -0.23884E-04   -0.60503E-03  2040   0.228E-01    0.271E-01
DAV:   8    -0.980462327286E+03    0.52069E-04   -0.15660E-03  1400   0.119E-01
   1 F= -.98046233E+03 E0= -.98046233E+03  d E =-.551762E-28  mag=     4.0000

  free  energy   TOTEN  =      -980.46232729 eV
  energy  without entropy=     -980.46232729  energy(sigma->0) =     -980.46232729
```

It started from the perfect crystal's positions, slightly shaken. In 13 steps F fell by 1.02 eV, E0 ended at −980.4623 eV, and the largest force ended at 0.046 eV/Å. The cell's moment is 4.00 μB, against 0.00 without the defect. The relaxation and the second sampling of k took 29 min of wall time on 16 CPU cores.

Its atoms are Li 1 to 16, Cr 17 to 33, As 34 to 40 and Br 41 to 80. These are the relaxed atoms nearest to the defect, and any others that moved far, with the moments that VASP found in their spheres.

| Atom | From the defect (Å) | Offset x, y, z (Å) | Moved (Å) | Moment (μB) |
|---|---|---|---|---|
| Cr21 (the defect's) | 0.00 | 0.00 0.00 0.00 | 0.46 | 3.91 |
| Cr18 | 2.62 | 1.42 1.88 1.15 | 0.41 | −3.40 |
| Cr30 | 2.71 | −2.27 −0.57 1.37 | 0.46 | −3.30 |
| Cr25 | 2.82 | −1.04 1.62 −2.07 | 0.23 | −3.35 |
| Br68 | 2.87 | −0.83 1.25 2.45 | 0.18 | 0.03 |
| Cr32 | 3.01 | 2.30 −0.48 −1.88 | 0.08 | 3.34 |
| As35 | 3.05 | −2.82 1.06 −0.44 | 0.26 | 0.38 |
| Br72 | 3.34 | 0.15 3.30 −0.54 | 0.07 | 0.06 |
| Br77 | 3.49 | 2.31 −0.09 2.61 | 0.15 | 0.00 |
| Br54 | 3.57 | −0.95 −2.43 2.44 | 0.27 | 0.02 |
| Li2 | 3.61 | −1.20 −2.68 −2.11 | 0.29 | 0.00 |
| As34 | 3.62 | 3.36 1.28 −0.44 | 0.07 | −0.29 |
| Br50 | 3.81 | 1.15 1.24 −3.41 | 0.05 | −0.01 |
| Br41 | 3.90 | −3.14 −2.29 −0.37 | 0.10 | 0.08 |
| Br43 | 5.13 | 2.43 3.61 2.71 | 0.34 | −0.02 |
| Br67 | 5.21 | −4.33 −0.25 2.87 | 0.39 | −0.05 |

These pairs are much closer than any of their kind in the perfect crystal: Cr–Cr at 2.62 Å, Cr–Cr at 2.71 Å, Cr–Cr at 2.82 Å and Cr–Cr at 3.01 Å.

VASP's levels round the last filled one were these, in eV.

```
 spin component 1
 k-point     1 :       0.2300   -0.2300   -0.2920
  band No.  band energies     occupation
    281       2.0307      1.00000
    282       2.0648      1.00000
    283       2.1401      1.00000
    284       2.2249      1.00000
    285       2.2517      1.00000
    286       2.2781      1.00000
    287       3.4496      0.00000
    288       3.8616      0.00000
    289       3.8951      0.00000
    290       3.9908      0.00000
    291       4.0422      0.00000
    292       4.0707      0.00000
 spin component 2
 k-point     1 :       0.2300   -0.2300   -0.2920
  band No.  band energies     occupation
    277       2.0599      1.00000
    278       2.1425      1.00000
    279       2.1829      1.00000
    280       2.2256      1.00000
    281       2.2617      1.00000
    282       2.3370      1.00000
    283       2.6727      0.00000
    284       3.6746      0.00000
    285       3.8530      0.00000
    286       3.9124      0.00000
    287       4.0141      0.00000
    288       4.0762      0.00000
```

The mean potential at the atoms differs from the perfect cell's so that −0.054 eV is added to each, and the perfect cell's highest filled level, 2.165 eV, is taken away. The shares are from VASP's projections on the atoms.

| Spin | Band | Level (eV) | Filling | Atoms spanned | Largest shares |
|---|---|---|---|---|---|
| up | 286 | 0.06 | 1.00 | 9.1 | As39 24%, As38 19%, Cr23 6% |
| up | 287 | 1.23 | 0.00 | 3.7 | Cr31 49%, Cr32 14%, Cr21 8% |
| down | 282 | 0.12 | 1.00 | 4.9 | Cr18 40%, As34 19%, Br43 10% |
| down | 283 | 0.45 | 0.00 | 6.1 | Cr30 27%, As35 22%, Cr25 15% |
| down | 284 | 1.46 | 0.00 | 2.7 | Cr19 60%, As36 6%, Cr18 5% |

VASP's potentials at the atoms were these, in eV.

```
       1 -28.8260       2 -29.4197       3 -29.1582       4 -28.5280       5 -29.0781
       6 -29.3901       7 -29.0817       8 -28.9947       9 -28.8614      10 -29.2995
      11 -29.1925      12 -28.7300      13 -28.8633      14 -29.2262      15 -29.1413
      16 -28.8293      17-158.3529      18-157.8239      19-158.9342      20-158.4597
      21-156.1087      22-158.3278      23-158.6482      24-158.3779      25-158.2744
      26-158.4703      27-158.6092      28-158.3867      29-158.3513      30-158.3061
      31-158.9463      32-158.2261      33-158.3247      34 -55.0592      35 -55.8069
      36 -55.1711      37 -55.0226      38 -55.0156      39 -54.9888      40 -55.0163
      41 -68.1781      42 -67.8461      43 -66.9824      44 -67.1017      45 -67.6029
      46 -67.6454      47 -68.0456      48 -67.5974      49 -68.1637      50 -68.3180
      51 -67.8605      52 -67.7270      53 -67.0671      54 -67.6438      55 -67.6272
      56 -67.7067      57 -68.0070      58 -67.5965      59 -67.9524      60 -68.1960
      61 -67.8462      62 -67.7357      63 -67.0782      64 -67.1041      65 -67.5892
      66 -67.4598      67 -68.1543      68 -68.0106      69 -67.9339      70 -68.0625
      71 -68.0459      72 -67.9036      73 -67.1921      74 -66.9946      75 -67.5181
      76 -67.4988      77 -68.2107      78 -67.7919      79 -67.9393      80 -68.0238
```

The point-charge model gives +0.188 eV for the images. Beyond 5.63 Å the 51 far atoms' potentials differ from the model's by −0.029 V, with a scatter of 0.055 V. So E_corr = 0.188 − (+1)(−0.029) = +0.217 eV.

E_defect − E_perfect = −980.4623 − (−981.3977) = 0.935 eV.

With the second sampling of k the same atoms gave this.

```
   1 F= -.98043471E+03 E0= -.98043471E+03  d E =-.208320E-30  mag=     4.0000
```

There the difference is −980.4347 − (−981.3577) = 0.923 eV. The error bar is √(0.012² + 0.055² + 0.001²), which is rounded to 0.06 eV.

Against the pure elements, with E_F = 0, E_f = 0.935 + (0.217) − (−12.067) + (−14.594) + (+1)(2.191) = 0.82 ± 0.06 eV. It becomes 0.82 − (−1.87) + (0.10) = 2.79 eV when fixed by the rival phases.

##### Charge 0

VASP printed this energy after each step of the relaxation, in eV, and then these last iterations.

```
   1 F= -.97573151E+03 E0= -.97573151E+03  d E =-.680493E-55  mag=     3.0000
   1 F= -.97725575E+03 E0= -.97725575E+03  d E =-.977256E+03  mag=     3.0019
   2 F= -.97775811E+03 E0= -.97775811E+03  d E =-.977758E+03  mag=     2.9996
   3 F= -.97791312E+03 E0= -.97791312E+03  d E =-.977913E+03  mag=     3.0000
   4 F= -.97808349E+03 E0= -.97808349E+03  d E =-.978083E+03  mag=     2.9998
   5 F= -.97819706E+03 E0= -.97819706E+03  d E =-.978197E+03  mag=     3.0000
   6 F= -.97832414E+03 E0= -.97832414E+03  d E =-.978324E+03  mag=     3.0002
   7 F= -.97842281E+03 E0= -.97842281E+03  d E =-.978423E+03  mag=     3.0001
   8 F= -.97851625E+03 E0= -.97851625E+03  d E =-.978516E+03  mag=     3.0001
   9 F= -.97860136E+03 E0= -.97860136E+03  d E =-.978601E+03  mag=     3.0001
  10 F= -.97864978E+03 E0= -.97864978E+03  d E =-.978650E+03  mag=     3.0001
  11 F= -.97867580E+03 E0= -.97867580E+03  d E =-.978676E+03  mag=     3.0000
  12 F= -.97869368E+03 E0= -.97869368E+03  d E =-.978694E+03  mag=     3.0000
  13 F= -.97870138E+03 E0= -.97870138E+03  d E =-.978701E+03  mag=     3.0000
  14 F= -.97870731E+03 E0= -.97870731E+03  d E =-.978707E+03  mag=     3.0000
  15 F= -.97871115E+03 E0= -.97871115E+03  d E =-.978711E+03  mag=     3.0000
  16 F= -.97871405E+03 E0= -.97871405E+03  d E =-.978714E+03  mag=     2.9999
  17 F= -.97871287E+03 E0= -.97871287E+03  d E =-.978713E+03  mag=     3.0000
  18 F= -.97871957E+03 E0= -.97871957E+03  d E =-.978720E+03  mag=     3.0000
  19 F= -.97872522E+03 E0= -.97872522E+03  d E =-.978725E+03  mag=     3.0000
   1 F= -.97872723E+03 E0= -.97872723E+03  d E =-.373538E-14  mag=     3.0000
   1 F= -.97870391E+03 E0= -.97870391E+03  d E =-.164239E-32  mag=     2.9978
   1 F= -.97872188E+03 E0= -.97872188E+03  d E =-.348178E-15  mag=     2.9997

       N       E                     dE             d eps       ncg     rms          rms(c)
...
DAV:   9    -0.978713819938E+03    0.23156E-01   -0.11301E-01  2064   0.126E+00    0.937E-01
DAV:  10    -0.978721463730E+03   -0.76438E-02   -0.37963E-02  2016   0.557E-01    0.592E-01
DAV:  11    -0.978721964752E+03   -0.50102E-03   -0.13236E-02  2104   0.424E-01    0.325E-01
DAV:  12    -0.978721880771E+03    0.83981E-04   -0.50125E-03  1832   0.205E-01    0.230E-01
DAV:  13    -0.978721929277E+03   -0.48506E-04   -0.20904E-03  1592   0.119E-01    0.133E-01
DAV:  14    -0.978721876296E+03    0.52981E-04   -0.87252E-04   984   0.957E-02
   1 F= -.97872188E+03 E0= -.97872188E+03  d E =-.348178E-15  mag=     2.9997

  free  energy   TOTEN  =      -978.72187630 eV
  energy  without entropy=     -978.72187630  energy(sigma->0) =     -978.72187630
```

It started from PET-MAD's structure, slightly shaken. In 23 steps F fell by 2.99 eV, E0 ended at −978.7219 eV, and the largest force ended at 0.058 eV/Å. The cell's moment is 3.00 μB, against 0.00 without the defect. The relaxation and the second sampling of k took 83 min of wall time on 16 CPU cores.

Its atoms are Li 1 to 16, Cr 17 to 33, As 34 to 40 and Br 41 to 80. These are the relaxed atoms nearest to the defect, and any others that moved far, with the moments that VASP found in their spheres.

| Atom | From the defect (Å) | Offset x, y, z (Å) | Moved (Å) | Moment (μB) |
|---|---|---|---|---|
| Cr21 (the defect's) | 0.00 | 0.00 0.00 0.00 | 1.71 | 3.93 |
| Br54 | 2.56 | −1.65 −0.80 1.79 | 0.50 | −0.02 |
| Br71 | 2.76 | 2.55 −0.70 −0.80 | 0.10 | −0.07 |
| Br77 | 2.96 | 1.58 1.25 2.17 | 0.15 | 0.02 |
| Cr30 | 3.02 | −2.73 1.19 0.55 | 0.20 | −3.47 |
| Cr32 | 3.05 | 1.61 1.13 −2.32 | 0.13 | 3.43 |
| Cr18 | 3.22 | 0.57 3.11 0.63 | 0.09 | −3.47 |
| Li8 | 3.26 | 0.42 −0.96 3.08 | 0.34 | 0.00 |
| Br62 | 3.27 | −0.61 −3.07 −0.94 | 0.08 | −0.06 |
| Li2 | 3.55 | −2.03 −0.92 −2.77 | 0.48 | 0.00 |
| Br56 | 3.79 | 0.34 −0.70 −3.71 | 0.11 | 0.01 |
| Br53 | 3.87 | 1.51 −2.91 2.06 | 0.10 | 0.01 |
| Br68 | 3.88 | −1.55 2.91 2.04 | 0.15 | 0.04 |
| Br41 | 3.97 | −3.81 −0.62 −0.96 | 0.21 | 0.06 |
| Li5 | 7.02 | −1.74 −0.62 6.77 | 2.07 | 0.01 |

These pairs are much closer than any of their kind in the perfect crystal: Cr–Cr at 3.02 Å and Cr–Cr at 3.05 Å.

VASP's levels round the last filled one were these, in eV.

```
 spin component 1
 k-point     1 :       0.2300   -0.2300   -0.2920
  band No.  band energies     occupation
    281       2.1033      1.00000
    282       2.1331      1.00000
    283       2.1666      1.00000
    284       2.2561      1.00000
    285       2.4025      1.00000
    286       2.5976      1.00000
    287       3.7661      0.00000
    288       3.8924      0.00000
    289       3.9001      0.00000
    290       3.9434      0.00000
    291       3.9611      0.00000
    292       4.0393      0.00000
 spin component 2
 k-point     1 :       0.2300   -0.2300   -0.2920
  band No.  band energies     occupation
    278       2.0966      1.00000
    279       2.1365      1.00000
    280       2.1764      1.00000
    281       2.3461      1.00000
    282       2.5679      1.00000
    283       2.7074      1.00000
    284       3.7965      0.00000
    285       3.9535      0.00000
    286       4.0130      0.00000
    287       4.0538      0.00000
    288       4.0911      0.00000
    289       4.2074      0.00000
```

The mean potential at the atoms differs from the perfect cell's so that −0.094 eV is added to each, and the perfect cell's highest filled level, 2.165 eV, is taken away. The shares are from VASP's projections on the atoms.

| Spin | Band | Level (eV) | Filling | Atoms spanned | Largest shares |
|---|---|---|---|---|---|
| up | 285 | 0.14 | 1.00 | 3.7 | Cr21 46%, Cr32 23%, As34 5% |
| up | 286 | 0.34 | 1.00 | 1.6 | Cr21 80%, Br77 6% |
| up | 287 | 1.51 | 0.00 | 3.1 | Cr23 54%, Cr24 15%, Br47 5% |
| down | 282 | 0.31 | 1.00 | 4.1 | Cr18 45%, Br43 12%, Cr25 12% |
| down | 283 | 0.45 | 1.00 | 4.1 | Cr30 39%, Cr25 28%, Br67 8% |
| down | 284 | 1.54 | 0.00 | 3.2 | Cr27 51%, Cr28 20%, Br57 4% |

E_defect − E_perfect = −978.7219 − (−981.3977) = 2.676 eV.

With the second sampling of k the same atoms gave this.

```
   1 F= -.97869063E+03 E0= -.97869063E+03  d E =-.778515E-40  mag=     3.0000
```

There the difference is −978.6906 − (−981.3577) = 2.667 eV. The error bar is √(0.009² + 0.007²), which is rounded to 0.01 eV.

Against the pure elements, with E_F = 0, E_f = 2.676 − (−12.067) + (−14.594) = 0.15 ± 0.01 eV. It becomes 0.15 − (−1.87) + (0.10) = 2.12 eV when fixed by the rival phases.

##### Charge 0, another start, from As1

VASP printed this energy after each step of the relaxation, in eV, and then these last iterations.

```
   1 F= -.97853700E+03 E0= -.97853700E+03  d E =-.581343E-25  mag=     7.0000
   1 F= -.97874187E+03 E0= -.97874187E+03  d E =-.978742E+03  mag=     6.9998
   2 F= -.97879646E+03 E0= -.97879646E+03  d E =-.978796E+03  mag=     6.9980
   3 F= -.97881897E+03 E0= -.97881897E+03  d E =-.978819E+03  mag=     6.9992
   4 F= -.97885035E+03 E0= -.97885035E+03  d E =-.978850E+03  mag=     7.0009
   5 F= -.97888203E+03 E0= -.97888203E+03  d E =-.978882E+03  mag=     7.0000
   6 F= -.97892569E+03 E0= -.97892569E+03  d E =-.978926E+03  mag=     7.0001
   7 F= -.97895649E+03 E0= -.97895649E+03  d E =-.978956E+03  mag=     7.0004
   8 F= -.97899530E+03 E0= -.97899530E+03  d E =-.978995E+03  mag=     6.9998
   9 F= -.97900799E+03 E0= -.97900799E+03  d E =-.979008E+03  mag=     6.9995
  10 F= -.97901205E+03 E0= -.97901205E+03  d E =-.979012E+03  mag=     7.0001
  11 F= -.97901553E+03 E0= -.97901553E+03  d E =-.979016E+03  mag=     6.9999
  12 F= -.97901981E+03 E0= -.97901981E+03  d E =-.979020E+03  mag=     6.9997
  13 F= -.97902470E+03 E0= -.97902470E+03  d E =-.979025E+03  mag=     7.0002
  14 F= -.97902740E+03 E0= -.97902740E+03  d E =-.979027E+03  mag=     7.0001
  15 F= -.97902895E+03 E0= -.97902895E+03  d E =-.979029E+03  mag=     7.0000
  16 F= -.97902763E+03 E0= -.97902763E+03  d E =-.979028E+03  mag=     7.0001
  17 F= -.97902987E+03 E0= -.97902987E+03  d E =-.979030E+03  mag=     6.9998
  18 F= -.97902859E+03 E0= -.97902859E+03  d E =-.979029E+03  mag=     7.0001
  19 F= -.97903060E+03 E0= -.97903060E+03  d E =-.979031E+03  mag=     7.0000
   1 F= -.97903233E+03 E0= -.97903233E+03  d E =-.102342E-14  mag=     7.0000

       N       E                     dE             d eps       ncg     rms          rms(c)
...
DAV:   5    -0.979019548213E+03    0.23860E-01   -0.19082E-01  1880   0.194E+00    0.818E-01
DAV:   6    -0.979032370826E+03   -0.12823E-01   -0.66720E-02  2080   0.720E-01    0.520E-01
DAV:   7    -0.979032870396E+03   -0.49957E-03   -0.10280E-02  2144   0.353E-01    0.323E-01
DAV:   8    -0.979032606794E+03    0.26360E-03   -0.49249E-03  1976   0.215E-01    0.187E-01
DAV:   9    -0.979032426769E+03    0.18003E-03   -0.93960E-04  1080   0.119E-01    0.912E-02
DAV:  10    -0.979032334615E+03    0.92154E-04   -0.51560E-04   832   0.105E-01
   1 F= -.97903233E+03 E0= -.97903233E+03  d E =-.102342E-14  mag=     7.0000

  free  energy   TOTEN  =      -979.03233461 eV
  energy  without entropy=     -979.03233461  energy(sigma->0) =     -979.03233461
```

It started from PET-OMat's structure, slightly shaken. In 21 steps F fell by 0.50 eV, E0 ended at −979.0323 eV, and the largest force ended at 0.038 eV/Å. The cell's moment is 7.00 μB, against 0.00 without the defect. The relaxation and the second sampling of k took 58 min of wall time on 16 CPU cores.

Its atoms are Li 1 to 16, Cr 17 to 33, As 34 to 40 and Br 41 to 80. These are the relaxed atoms nearest to the defect, and any others that moved far, with the moments that VASP found in their spheres.

| Atom | From the defect (Å) | Offset x, y, z (Å) | Moved (Å) | Moment (μB) |
|---|---|---|---|---|
| Cr21 (the defect's) | 0.00 | 0.00 0.00 0.00 | 3.02 | 3.84 |
| Br42 | 2.54 | 1.87 −0.03 −1.73 | 0.16 | −0.05 |
| Br43 | 2.60 | −2.31 −0.07 1.18 | 0.03 | −0.01 |
| Br78 | 2.64 | 0.86 −2.06 1.40 | 0.12 | −0.03 |
| Br74 | 2.71 | 0.75 2.19 1.41 | 0.12 | 0.01 |
| Br61 | 3.11 | −1.30 2.32 −1.62 | 0.05 | 0.06 |
| Cr31 | 3.56 | 2.98 −1.93 −0.21 | 0.05 | 3.36 |
| Li15 | 3.72 | −1.40 −1.85 2.91 | 0.23 | 0.00 |
| Cr20 | 3.84 | 0.83 −1.93 −3.22 | 0.11 | 3.57 |
| Cr18 | 3.98 | −3.44 −1.97 −0.30 | 0.08 | −3.50 |
| Li10 | 4.01 | 0.74 2.11 −3.33 | 0.10 | 0.00 |
| Cr26 | 4.04 | −0.03 −4.04 −0.08 | 0.21 | 3.53 |
| Cr22 | 4.17 | −0.14 4.17 −0.19 | 0.10 | −3.19 |
| Br73 | 4.22 | 4.02 −0.09 1.28 | 0.06 | 0.00 |

VASP's levels round the last filled one were these, in eV.

```
 spin component 1
 k-point     1 :       0.2300   -0.2300   -0.2920
  band No.  band energies     occupation
    283       2.3479      1.00000
    284       2.4052      1.00000
    285       2.4556      1.00000
    286       2.5733      1.00000
    287       2.7681      1.00000
    288       3.3577      1.00000
    289       3.6018      0.00000
    290       3.7832      0.00000
    291       3.9268      0.00000
    292       4.0041      0.00000
    293       4.1061      0.00000
    294       4.2068      0.00000
 spin component 2
 k-point     1 :       0.2300   -0.2300   -0.2920
  band No.  band energies     occupation
    276       2.0740      1.00000
    277       2.1349      1.00000
    278       2.1665      1.00000
    279       2.2200      1.00000
    280       2.3013      1.00000
    281       2.4125      1.00000
    282       3.7085      0.00000
    283       3.8703      0.00000
    284       3.9436      0.00000
    285       4.0161      0.00000
    286       4.1197      0.00000
    287       4.1598      0.00000
```

The mean potential at the atoms differs from the perfect cell's so that −0.136 eV is added to each, and the perfect cell's highest filled level, 2.165 eV, is taken away. The shares are from VASP's projections on the atoms.

| Spin | Band | Level (eV) | Filling | Atoms spanned | Largest shares |
|---|---|---|---|---|---|
| up | 284 | 0.10 | 1.00 | 8.9 | Cr32 25%, Cr21 13%, As34 12% |
| up | 285 | 0.15 | 1.00 | 9.4 | Cr21 19%, As35 17%, As34 15% |
| up | 286 | 0.27 | 1.00 | 6.6 | Cr21 30%, Cr32 15%, Cr26 13% |
| up | 287 | 0.47 | 1.00 | 4.1 | Cr26 37%, Cr20 30%, As36 7% |
| up | 288 | 1.06 | 1.00 | 3.3 | Cr21 49%, Cr31 25%, Br42 4% |
| up | 289 | 1.30 | 0.00 | 3.3 | Cr31 45%, Cr21 31%, Br42 6% |
| up | 290 | 1.48 | 0.00 | 3.7 | Cr23 42%, Cr24 30%, Br47 3% |
| down | 281 | 0.11 | 1.00 | 3.6 | Cr18 50%, Br68 12%, As34 8% |
| down | 282 | 1.41 | 0.00 | 2.5 | Cr28 61%, Cr27 12%, Br80 5% |

The orbital that holds the electron, or part of it, spans 3.3 atoms and lies near the conduction band's edge, so the electron has gone to the band. Another start for this charge left no carrier in a band, and that one counts as the defect's own state. Its cell's energy is 0.31 eV higher than this, so in this functional it is only metastable.

##### Charge −1

VASP printed this energy after each step of the relaxation, in eV, and then these last iterations.

```
   1 F= -.97366159E+03 E0= -.97366159E+03  d E =-.361066E-05  mag=     4.0000
   1 F= -.97189550E+03 E0= -.97189550E+03  d E =-.971895E+03  mag=     0.0000
   1 F= -.97213178E+03 E0= -.97213178E+03  d E =-.105912E-20  mag=    -0.0005
   1 F= -.97227210E+03 E0= -.97227210E+03  d E =-.516894E-40  mag=    -0.0004
   1 F= -.97234247E+03 E0= -.97234247E+03  d E =-.167565E-12  mag=     0.0000
   1 F= -.97240070E+03 E0= -.97240070E+03  d E =-.349274E-14  mag=     0.0000
   1 F= -.97244643E+03 E0= -.97244643E+03  d E =-.731533E-13  mag=     0.0000
   1 F= -.97248716E+03 E0= -.97248716E+03  d E =-.808016E-60  mag=    -0.0007
   1 F= -.97253870E+03 E0= -.97253870E+03  d E =-.550936E-34  mag=    -0.0011
   1 F= -.97246113E+03 E0= -.97246113E+03  d E =-.147241E-61  mag=     0.0003
   1 F= -.97436256E+03 E0= -.97436256E+03  d E =-.837923E-30  mag=     4.0000
   1 F= -.97442974E+03 E0= -.97442974E+03  d E =-.117800E-53  mag=     4.0000
   1 F= -.97452233E+03 E0= -.97452233E+03  d E =-.655743E-13  mag=     4.0000
   1 F= -.97457816E+03 E0= -.97457816E+03  d E =-.218452E-17  mag=     3.9997
   1 F= -.97460193E+03 E0= -.97460193E+03  d E =-.321764E-14  mag=     4.0000
   1 F= -.97461238E+03 E0= -.97461238E+03  d E =-.110800E-18  mag=     4.0000
   1 F= -.97461931E+03 E0= -.97461931E+03  d E =-.239610E-59  mag=     4.0000
   1 F= -.97462078E+03 E0= -.97462078E+03  d E =-.370180E-52  mag=     4.0000

       N       E                     dE             d eps       ncg     rms          rms(c)
...
DAV:  10    -0.974623036400E+03    0.51578E-02   -0.36956E-02  1960   0.545E-01    0.319E-01
DAV:  11    -0.974622111309E+03    0.92509E-03   -0.86911E-03  2016   0.274E-01    0.248E-01
DAV:  12    -0.974621484747E+03    0.62656E-03   -0.19918E-03  1608   0.145E-01    0.171E-01
DAV:  13    -0.974620755922E+03    0.72882E-03   -0.21358E-03  1360   0.177E-01    0.837E-02
DAV:  14    -0.974620813045E+03   -0.57123E-04   -0.22147E-03  1440   0.107E-01    0.593E-02
DAV:  15    -0.974620778277E+03    0.34769E-04   -0.21005E-04   696   0.605E-02
   1 F= -.97462078E+03 E0= -.97462078E+03  d E =-.370180E-52  mag=     4.0000

  free  energy   TOTEN  =      -974.62077828 eV
  energy  without entropy=     -974.62077828  energy(sigma->0) =     -974.62077828
```

It started from the perfect crystal's positions, slightly shaken. In 18 steps F fell by 0.96 eV, E0 ended at −974.6208 eV, and the largest force ended at 0.095 eV/Å. The cell's moment is 4.00 μB, against 0.00 without the defect. The relaxation and the second sampling of k took 101 min of wall time on 16 CPU cores.

Its atoms are Li 1 to 16, Cr 17 to 33, As 34 to 40 and Br 41 to 80. These are the relaxed atoms nearest to the defect, and any others that moved far, with the moments that VASP found in their spheres.

| Atom | From the defect (Å) | Offset x, y, z (Å) | Moved (Å) | Moment (μB) |
|---|---|---|---|---|
| Cr21 (the defect's) | 0.00 | 0.00 0.00 0.00 | 0.51 | 3.83 |
| Cr25 | 2.54 | −0.90 1.45 −1.88 | 0.35 | −3.40 |
| Cr30 | 2.62 | −1.94 −0.79 1.57 | 0.31 | −3.42 |
| Cr18 | 2.67 | 1.57 1.58 1.47 | 0.29 | −3.42 |
| As35 | 2.79 | −2.60 1.00 −0.12 | 0.21 | 0.21 |
| Cr32 | 3.02 | 2.50 −0.63 −1.56 | 0.09 | 3.41 |
| Br68 | 3.09 | −0.61 1.06 2.84 | 0.16 | 0.05 |
| Br72 | 3.10 | 0.38 3.06 −0.26 | 0.11 | 0.06 |
| Li2 | 3.47 | −1.03 −2.76 −1.83 | 0.28 | 0.00 |
| Br50 | 3.62 | 1.37 1.06 −3.17 | 0.08 | −0.01 |
| As34 | 3.71 | 3.54 1.11 −0.09 | 0.05 | −0.29 |
| Br49 | 3.71 | −1.83 −0.61 −3.17 | 0.14 | 0.05 |
| Br41 | 3.85 | −2.90 −2.52 −0.09 | 0.13 | 0.07 |
| Br77 | 3.86 | 2.51 −0.36 2.91 | 0.07 | 0.01 |
| Br67 | 5.12 | −3.96 −0.51 3.22 | 0.33 | −0.01 |

These pairs are much closer than any of their kind in the perfect crystal: Cr–Cr at 2.54 Å, Cr–Cr at 2.62 Å, Cr–Cr at 2.67 Å and Cr–Cr at 3.02 Å.

VASP's levels round the last filled one were these, in eV.

```
 spin component 1
 k-point     1 :       0.2300   -0.2300   -0.2920
  band No.  band energies     occupation
    282       2.1884      1.00000
    283       2.2363      1.00000
    284       2.3549      1.00000
    285       2.4903      1.00000
    286       2.5525      1.00000
    287       3.1434      1.00000
    288       3.6912      0.00000
    289       3.8575      0.00000
    290       3.9364      0.00000
    291       3.9935      0.00000
    292       4.0299      0.00000
    293       4.1222      0.00000
 spin component 2
 k-point     1 :       0.2300   -0.2300   -0.2920
  band No.  band energies     occupation
    278       2.0555      1.00000
    279       2.2423      1.00000
    280       2.3217      1.00000
    281       2.3892      1.00000
    282       2.4548      1.00000
    283       2.5304      1.00000
    284       3.7367      0.00000
    285       3.9019      0.00000
    286       3.9691      0.00000
    287       4.0192      0.00000
    288       4.0387      0.00000
    289       4.1587      0.00000
```

The mean potential at the atoms differs from the perfect cell's so that −0.118 eV is added to each, and the perfect cell's highest filled level, 2.165 eV, is taken away. The shares are from VASP's projections on the atoms.

| Spin | Band | Level (eV) | Filling | Atoms spanned | Largest shares |
|---|---|---|---|---|---|
| up | 285 | 0.21 | 1.00 | 4.7 | Cr31 34%, Cr21 26%, As35 17% |
| up | 286 | 0.27 | 1.00 | 5.5 | Cr21 36%, As35 16%, Cr31 12% |
| up | 287 | 0.86 | 1.00 | 2.3 | Cr31 64%, Br67 7%, Br42 5% |
| up | 288 | 1.41 | 0.00 | 3 | Cr23 55%, Cr24 17%, Br47 5% |
| down | 281 | 0.11 | 1.00 | 11.7 | As36 16%, As34 15%, Cr18 10% |
| down | 282 | 0.17 | 1.00 | 10 | Cr30 18%, Cr18 17%, As34 14% |
| down | 283 | 0.25 | 1.00 | 9.9 | Cr18 17%, Cr30 15%, As35 13% |
| down | 284 | 1.45 | 0.00 | 3.2 | Cr27 52%, Cr28 20%, Br57 4% |

VASP's potentials at the atoms were these, in eV.

```
       1 -28.9808       2 -29.4651       3 -29.3217       4 -28.7544       5 -28.9422
       6 -29.2656       7 -29.2113       8 -28.8927       9 -28.8797      10 -29.2012
      11 -29.0916      12 -28.5429      13 -29.0576      14 -29.4200      15 -29.0887
      16 -28.9191      17-158.5603      18-157.6728      19-158.2367      20-158.1719
      21-156.0048      22-158.5423      23-158.8396      24-158.6169      25-157.5261
      26-158.1935      27-158.7788      28-158.5949      29-158.5559      30-157.3323
      31-156.6904      32-157.8613      33-158.5225      34 -54.8116      35 -54.7094
      36 -54.6169      37 -55.2175      38 -55.2133      39 -55.2140      40 -55.2356
      41 -67.9812      42 -67.2415      43 -67.0073      44 -67.3091      45 -67.8374
      46 -67.5113      47 -68.2954      48 -67.8234      49 -68.0732      50 -68.2015
      51 -68.0773      52 -67.9058      53 -67.2514      54 -67.2578      55 -67.6210
      56 -67.8061      57 -68.2026      58 -67.8147      59 -67.8426      60 -68.0537
      61 -68.0395      62 -67.9548      63 -67.1896      64 -67.0786      65 -67.4763
      66 -67.6136      67 -67.3174      68 -67.6992      69 -68.0444      70 -68.2398
      71 -67.9207      72 -67.8319      73 -67.0361      74 -67.2254      75 -67.6422
      76 -67.5554      77 -68.0814      78 -67.2140      79 -68.1179      80 -68.2415
```

Cr31, 5.2 Å away, lies 2.0 V from the far atoms' median, and its moment has gone from 3.12 to 3.52 μB, so it holds a carrier. So the alignment leaves out Br42, As36, Br73 and Br78.

The point-charge model gives +0.188 eV for the images. Beyond 5.63 Å the 47 remaining far atoms' potentials differ from the model's by −0.058 V, with a scatter of 0.090 V. So E_corr = 0.188 − (−1)(−0.058) = +0.129 eV.

E_defect − E_perfect = −974.6208 − (−981.3977) = 6.777 eV.

With the second sampling of k the same atoms gave this.

```
   1 F= -.97458029E+03 E0= -.97458029E+03  d E =-.287780E-17  mag=     4.0000
```

There the difference is −974.5803 − (−981.3577) = 6.777 eV. The error bar is √(0.000² + 0.090² + 0.019²), which is rounded to 0.09 eV.

Against the pure elements, with E_F = 0, E_f = 6.777 + (0.129) − (−12.067) + (−14.594) + (−1)(2.191) = 2.19 ± 0.09 eV. It becomes 2.19 − (−1.87) + (0.10) = 4.16 eV when fixed by the rival phases.

##### Charge −2, from As1

VASP printed this energy after each step of the relaxation, in eV, and then these last iterations.

```
   1 F= -.96819904E+03 E0= -.96819796E+03  d E =-.215627E-02  mag=     3.0000
   1 F= -.96972036E+03 E0= -.96971585E+03  d E =-.969720E+03  mag=     3.0000
   2 F= -.97021035E+03 E0= -.97021020E+03  d E =-.970210E+03  mag=     3.0000
   3 F= -.97051964E+03 E0= -.97051964E+03  d E =-.970520E+03  mag=     3.0000
   4 F= -.97072560E+03 E0= -.97072560E+03  d E =-.970726E+03  mag=     3.0000
   5 F= -.97094498E+03 E0= -.97094498E+03  d E =-.970945E+03  mag=     3.0000
   6 F= -.97119248E+03 E0= -.97119248E+03  d E =-.971192E+03  mag=     3.0000
   7 F= -.97136917E+03 E0= -.97136917E+03  d E =-.971369E+03  mag=     3.0000
   8 F= -.97143750E+03 E0= -.97143750E+03  d E =-.971437E+03  mag=     3.0000
   9 F= -.97149818E+03 E0= -.97149818E+03  d E =-.971498E+03  mag=     3.0000
  10 F= -.97153205E+03 E0= -.97153205E+03  d E =-.971532E+03  mag=     3.0000
  11 F= -.97155036E+03 E0= -.97155036E+03  d E =-.971550E+03  mag=     3.0000
  12 F= -.97156378E+03 E0= -.97156378E+03  d E =-.971564E+03  mag=     3.0000
  13 F= -.97157484E+03 E0= -.97157484E+03  d E =-.971575E+03  mag=     3.0000
  14 F= -.97160642E+03 E0= -.97160642E+03  d E =-.971606E+03  mag=     3.0000
  15 F= -.97169727E+03 E0= -.97169727E+03  d E =-.971697E+03  mag=     3.0000
  16 F= -.97174515E+03 E0= -.97174515E+03  d E =-.971745E+03  mag=     3.0000
  17 F= -.97185052E+03 E0= -.97185052E+03  d E =-.971851E+03  mag=     3.0000
  18 F= -.97196891E+03 E0= -.97196891E+03  d E =-.971969E+03  mag=     3.0000
  19 F= -.97202603E+03 E0= -.97202603E+03  d E =-.972026E+03  mag=     3.0000
  20 F= -.97208986E+03 E0= -.97208986E+03  d E =-.972090E+03  mag=     3.0000
  21 F= -.97210989E+03 E0= -.97210989E+03  d E =-.972110E+03  mag=     3.0000
  22 F= -.97214088E+03 E0= -.97214088E+03  d E =-.972141E+03  mag=     3.0000
  23 F= -.97213912E+03 E0= -.97213912E+03  d E =-.972139E+03  mag=     3.0000
  24 F= -.97215633E+03 E0= -.97215633E+03  d E =-.972156E+03  mag=     3.0000
  25 F= -.97215931E+03 E0= -.97215931E+03  d E =-.972159E+03  mag=     3.0000
  26 F= -.97216210E+03 E0= -.97216210E+03  d E =-.972162E+03  mag=     3.0000
  27 F= -.97216213E+03 E0= -.97216213E+03  d E =-.972162E+03  mag=     3.0000
   1 F= -.97216304E+03 E0= -.97216304E+03  d E =-.212052E-25  mag=     3.0000

       N       E                     dE             d eps       ncg     rms          rms(c)
...
DAV:   4    -0.972161973483E+03    0.37449E-01   -0.18709E-01  1736   0.183E+00    0.537E-01
DAV:   5    -0.972164484734E+03   -0.25113E-02   -0.53884E-02  1968   0.665E-01    0.406E-01
DAV:   6    -0.972164163239E+03    0.32150E-03   -0.75644E-03  2040   0.257E-01    0.273E-01
DAV:   7    -0.972163600870E+03    0.56237E-03   -0.36053E-03  1680   0.189E-01    0.166E-01
DAV:   8    -0.972163165801E+03    0.43507E-03   -0.13989E-03  1288   0.109E-01    0.859E-02
DAV:   9    -0.972163041075E+03    0.12473E-03   -0.68442E-04   944   0.934E-02
   1 F= -.97216304E+03 E0= -.97216304E+03  d E =-.212052E-25  mag=     3.0000

  free  energy   TOTEN  =      -972.16304108 eV
  energy  without entropy=     -972.16304108  energy(sigma->0) =     -972.16304108
```

It started from the perfect crystal's positions, slightly shaken. In 29 steps F fell by 3.96 eV, E0 ended at −972.1630 eV, and the largest force ended at 0.020 eV/Å. The cell's moment is 3.00 μB, against 0.00 without the defect. The relaxation and the second sampling of k took 60 min of wall time on 16 CPU cores.

Its atoms are Li 1 to 16, Cr 17 to 33, As 34 to 40 and Br 41 to 80. These are the relaxed atoms nearest to the defect, and any others that moved far, with the moments that VASP found in their spheres.

| Atom | From the defect (Å) | Offset x, y, z (Å) | Moved (Å) | Moment (μB) |
|---|---|---|---|---|
| Cr21 (the defect's) | 0.00 | 0.00 0.00 0.00 | 3.00 | 3.50 |
| Br61 | 2.55 | −0.99 1.88 −1.40 | 0.38 | −0.01 |
| Br43 | 2.56 | −2.23 −0.16 1.24 | 0.10 | −0.01 |
| Br78 | 2.56 | 0.88 −1.95 1.41 | 0.25 | −0.05 |
| Br42 | 2.57 | 2.03 −0.22 −1.56 | 0.12 | −0.07 |
| Br74 | 2.71 | 0.97 2.01 1.54 | 0.21 | 0.02 |
| Cr31 | 3.77 | 3.12 −2.10 −0.14 | 0.12 | 3.21 |
| Li15 | 3.86 | −1.37 −1.88 3.09 | 0.26 | 0.00 |
| Cr20 | 3.89 | 1.01 −2.07 −3.13 | 0.20 | 3.56 |
| Cr22 | 3.95 | 0.01 3.95 −0.04 | 0.05 | −3.21 |
| Cr18 | 4.00 | −3.43 −2.06 −0.19 | 0.13 | −3.50 |
| Li10 | 4.01 | 0.90 2.26 −3.19 | 0.35 | 0.00 |
| Cr26 | 4.05 | −0.03 −4.05 0.07 | 0.12 | 3.52 |
| Li4 | 4.36 | −3.18 2.01 2.22 | 0.22 | 0.00 |
| Br80 | 4.40 | −0.45 0.17 4.38 | 0.37 | −0.02 |
| Br52 | 8.29 | 1.81 7.91 −1.70 | 0.31 | 0.02 |

VASP's levels round the last filled one were these, in eV.

```
 spin component 1
 k-point     1 :       0.2300   -0.2300   -0.2920
  band No.  band energies     occupation
    282       2.3335      1.00000
    283       2.3945      1.00000
    284       2.4382      1.00000
    285       2.4692      1.00000
    286       2.5879      1.00000
    287       2.7041      1.00000
    288       3.5913      0.00000
    289       3.7654      0.00000
    290       3.9128      0.00000
    291       4.0667      0.00000
    292       4.1823      0.00000
    293       4.2115      0.00000
 spin component 2
 k-point     1 :       0.2300   -0.2300   -0.2920
  band No.  band energies     occupation
    279       2.4691      1.00000
    280       2.5517      1.00000
    281       2.5678      1.00000
    282       2.7695      1.00000
    283       3.1902      1.00000
    284       3.3371      1.00000
    285       4.0182      0.00000
    286       4.1312      0.00000
    287       4.2157      0.00000
    288       4.2722      0.00000
    289       4.3760      0.00000
    290       4.4259      0.00000
```

The mean potential at the atoms differs from the perfect cell's so that −0.241 eV is added to each, and the perfect cell's highest filled level, 2.165 eV, is taken away. The shares are from VASP's projections on the atoms.

| Spin | Band | Level (eV) | Filling | Atoms spanned | Largest shares |
|---|---|---|---|---|---|
| up | 286 | 0.18 | 1.00 | 4.7 | As35 42%, Cr31 16%, Cr19 8% |
| up | 287 | 0.30 | 1.00 | 3.6 | Cr20 44%, Cr26 26%, Br60 8% |
| up | 288 | 1.19 | 0.00 | 1.7 | Cr21 76%, Br78 5%, Br42 4% |
| up | 289 | 1.36 | 0.00 | 2.3 | Cr31 65%, As35 7%, Br67 5% |
| up | 290 | 1.51 | 0.00 | 3.7 | Cr24 39%, Cr23 33%, As38 3% |
| down | 280 | 0.15 | 1.00 | 9 | Cr19 23%, Cr27 17%, Cr28 10% |
| down | 281 | 0.16 | 1.00 | 3.2 | Cr19 54%, As36 11%, Cr27 7% |
| down | 282 | 0.36 | 1.00 | 2.3 | Cr28 64%, Br80 8%, As39 7% |
| down | 283 | 0.78 | 1.00 | 2 | Cr27 69%, Br52 8%, Br57 6% |
| down | 284 | 0.93 | 1.00 | 1.9 | Cr19 71%, Br41 8%, Br60 6% |
| down | 285 | 1.61 | 0.00 | 2.9 | Cr22 57%, Cr33 13%, Br48 7% |

VASP's potentials at the atoms were these, in eV.

```
       1 -28.9402       2 -29.0015       3 -29.0688       4 -29.1677       5 -28.6025
       6 -29.0151       7 -28.9357       8 -28.9147       9 -28.8954      10 -29.2443
      11 -29.1356      12 -28.8551      13 -28.8120      14 -29.4775      15 -29.5869
      16 -28.7858      17-158.1888      18-157.4895      19-156.3533      20-157.0218
      21-158.3715      22-158.2468      23-158.5270      24-158.2682      25-158.2504
      26-157.2728      27-156.5010      28-156.6186      29-158.2312      30-158.2043
      31-158.3848      32-157.5139      33-158.2300      34 -54.8533      35 -54.6356
      36 -54.5030      37 -54.8670      38 -54.7299      39 -54.7772      40 -54.8506
      41 -67.2300      42 -68.7930      43 -68.5548      44 -67.1823      45 -67.5742
      46 -67.4285      47 -68.1854      48 -67.4551      49 -67.6533      50 -68.1543
      51 -67.9711      52 -67.1925      53 -67.0373      54 -67.0672      55 -67.6031
      56 -67.3647      57 -67.4332      58 -67.6116      59 -67.8597      60 -67.2461
      61 -68.3571      62 -67.7537      63 -66.9565      64 -67.0924      65 -67.6815
      66 -67.7849      67 -68.1174      68 -67.3723      69 -67.9738      70 -68.1061
      71 -67.8270      72 -67.8835      73 -67.1640      74 -67.9808      75 -67.6042
      76 -67.5551      77 -68.2655      78 -68.7270      79 -68.1502      80 -67.8187
```

Cr27, 6.8 Å away, lies 2.1 V from the far atoms' median, and its moment has gone from −3.12 to −3.57 μB, so it holds a carrier. So the alignment leaves out Br48, Br52, Br57, Cr27, As37 and Br63. Cr19, 6.5 Å away, lies 2.0 V from the far atoms' median, and its moment has gone from −3.18 to −3.56 μB, so it holds a carrier. So the alignment leaves out Cr19, Br41, Br46, Br49, As35 and Br60. Cr28, 5.6 Å away, lies 1.6 V from the far atoms' median, and its moment has gone from −3.18 to −3.60 μB, so it holds a carrier. So the alignment leaves out Br66, Br69, As39 and As40.

The point-charge model gives +0.751 eV for the images. Beyond 5.63 Å the 38 remaining far atoms' potentials differ from the model's by −0.254 V, with a scatter of 0.166 V. So E_corr = 0.751 − (−2)(−0.254) = +0.242 eV.

E_defect − E_perfect = −972.1630 − (−981.3977) = 9.235 eV.

With the second sampling of k the same atoms gave this.

```
   1 F= -.97214197E+03 E0= -.97214197E+03  d E =-.914468E-13  mag=     3.0000
```

There the difference is −972.1420 − (−981.3577) = 9.216 eV. The error bar is √(0.019² + 0.332² + 0.001²), which is rounded to 0.33 eV.

Against the pure elements, with E_F = 0, E_f = 9.235 + (0.242) − (−12.067) + (−14.594) + (−2)(2.191) = 2.57 ± 0.33 eV. It becomes 2.57 − (−1.87) + (0.10) = 4.54 eV when fixed by the rival phases.

##### Charge −2, another start

VASP printed this energy after each step of the relaxation, in eV, and then these last iterations.

```
   1 F= -.97002818E+03 E0= -.97002818E+03  d E =-.166992E-16  mag=     3.0000
   1 F= -.97083214E+03 E0= -.97083214E+03  d E =-.970832E+03  mag=     3.0000
   2 F= -.97101341E+03 E0= -.97101341E+03  d E =-.971013E+03  mag=     3.0000
   3 F= -.97112630E+03 E0= -.97112630E+03  d E =-.971126E+03  mag=     3.0000
   4 F= -.97117935E+03 E0= -.97117935E+03  d E =-.971179E+03  mag=     3.0000
   5 F= -.97121586E+03 E0= -.97121586E+03  d E =-.971216E+03  mag=     3.0000
   6 F= -.97123193E+03 E0= -.97123193E+03  d E =-.971232E+03  mag=     3.0000
   7 F= -.97124089E+03 E0= -.97124089E+03  d E =-.971241E+03  mag=     3.0000
   8 F= -.97124518E+03 E0= -.97124518E+03  d E =-.971245E+03  mag=     3.0000
   9 F= -.97124772E+03 E0= -.97124772E+03  d E =-.971248E+03  mag=     3.0000
  10 F= -.97124923E+03 E0= -.97124923E+03  d E =-.971249E+03  mag=     3.0000
  11 F= -.97124754E+03 E0= -.97124754E+03  d E =-.971248E+03  mag=     3.0000
  12 F= -.97124952E+03 E0= -.97124952E+03  d E =-.971250E+03  mag=     3.0000
   1 F= -.97125047E+03 E0= -.97125047E+03  d E =-.126029E-20  mag=     3.0000

       N       E                     dE             d eps       ncg     rms          rms(c)
...
DAV:   3    -0.971280846256E+03    0.25141E+00   -0.32942E-01  1712   0.397E+00    0.150E+00
DAV:   4    -0.971244918592E+03    0.35928E-01   -0.22190E-01  1680   0.216E+00    0.611E-01
DAV:   5    -0.971249988348E+03   -0.50698E-02   -0.70837E-02  2016   0.748E-01    0.402E-01
DAV:   6    -0.971250537286E+03   -0.54894E-03   -0.10368E-02  2176   0.300E-01    0.272E-01
DAV:   7    -0.971250599011E+03   -0.61725E-04   -0.39654E-03  1544   0.199E-01    0.170E-01
DAV:   8    -0.971250465893E+03    0.13312E-03   -0.11914E-03  1248   0.102E-01
   1 F= -.97125047E+03 E0= -.97125047E+03  d E =-.126029E-20  mag=     3.0000

  free  energy   TOTEN  =      -971.25046589 eV
  energy  without entropy=     -971.25046589  energy(sigma->0) =     -971.25046589
```

It started from the perfect crystal's positions, slightly shaken. In 14 steps F fell by 1.22 eV, E0 ended at −971.2505 eV, and the largest force ended at 0.055 eV/Å. The cell's moment is 3.00 μB, against 0.00 without the defect. The relaxation and the second sampling of k took 59 min of wall time on 16 CPU cores.

Its atoms are Li 1 to 16, Cr 17 to 33, As 34 to 40 and Br 41 to 80. These are the relaxed atoms nearest to the defect, and any others that moved far, with the moments that VASP found in their spheres.

| Atom | From the defect (Å) | Offset x, y, z (Å) | Moved (Å) | Moment (μB) |
|---|---|---|---|---|
| Cr21 (the defect's) | 0.00 | 0.00 0.00 0.00 | 0.38 | 3.86 |
| Cr25 | 2.56 | −0.81 1.68 −1.75 | 0.30 | −3.40 |
| Cr30 | 2.61 | −1.90 −0.53 1.71 | 0.31 | −3.41 |
| Cr18 | 2.76 | 1.53 1.73 1.50 | 0.17 | −3.42 |
| As35 | 2.81 | −2.53 1.23 0.00 | 0.25 | 0.21 |
| Cr32 | 2.98 | 2.56 −0.40 −1.47 | 0.11 | 3.41 |
| Br68 | 3.29 | −0.60 1.32 2.96 | 0.12 | 0.05 |
| Li2 | 3.33 | −1.05 −2.60 −1.81 | 0.39 | 0.00 |
| Br72 | 3.35 | 0.42 3.32 −0.17 | 0.11 | 0.06 |
| Br49 | 3.55 | −1.77 −0.35 −3.06 | 0.10 | 0.05 |
| Br41 | 3.63 | −2.82 −2.28 0.03 | 0.10 | 0.07 |
| Br50 | 3.64 | 1.43 1.30 −3.08 | 0.08 | −0.01 |
| As34 | 3.83 | 3.59 1.34 0.00 | 0.04 | −0.29 |
| Br56 | 3.84 | 1.26 −2.28 −2.82 | 0.16 | 0.01 |
| Br67 | 5.16 | −3.95 −0.26 3.30 | 0.32 | −0.01 |

These pairs are much closer than any of their kind in the perfect crystal: Cr–Cr at 2.56 Å, Cr–Cr at 2.61 Å, Cr–Cr at 2.76 Å and Cr–Cr at 2.98 Å.

VASP's levels round the last filled one were these, in eV.

```
 spin component 1
 k-point     1 :       0.2300   -0.2300   -0.2920
  band No.  band energies     occupation
    282       2.1924      1.00000
    283       2.2360      1.00000
    284       2.2646      1.00000
    285       2.3343      1.00000
    286       2.4326      1.00000
    287       3.0440      1.00000
    288       3.7398      0.00000
    289       3.9435      0.00000
    290       3.9552      0.00000
    291       4.0696      0.00000
    292       4.1108      0.00000
    293       4.1955      0.00000
 spin component 2
 k-point     1 :       0.2300   -0.2300   -0.2920
  band No.  band energies     occupation
    279       2.2775      1.00000
    280       2.3135      1.00000
    281       2.3585      1.00000
    282       2.3794      1.00000
    283       2.4527      1.00000
    284       3.0854      1.00000
    285       3.9239      0.00000
    286       3.9323      0.00000
    287       4.0817      0.00000
    288       4.1472      0.00000
    289       4.1791      0.00000
    290       4.2729      0.00000
```

The mean potential at the atoms differs from the perfect cell's so that −0.162 eV is added to each, and the perfect cell's highest filled level, 2.165 eV, is taken away. The shares are from VASP's projections on the atoms.

| Spin | Band | Level (eV) | Filling | Atoms spanned | Largest shares |
|---|---|---|---|---|---|
| up | 286 | 0.11 | 1.00 | 7.7 | As35 24%, Cr31 18%, Cr21 15% |
| up | 287 | 0.72 | 1.00 | 2.4 | Cr31 63%, Br67 6%, Cr32 6% |
| up | 288 | 1.41 | 0.00 | 2.5 | Cr23 62%, Cr24 10%, Br47 5% |
| down | 283 | 0.13 | 1.00 | 11 | Cr18 16%, Cr30 14%, As35 13% |
| down | 284 | 0.76 | 1.00 | 2 | Cr27 70%, Br52 8%, Br57 7% |
| down | 285 | 1.60 | 0.00 | 3.4 | Cr28 52%, Cr19 13%, Br61 5% |

VASP's potentials at the atoms were these, in eV.

```
       1 -29.0131       2 -29.5589       3 -29.3136       4 -28.7398       5 -29.0247
       6 -29.1087       7 -29.1741       8 -28.9798       9 -28.9597      10 -29.2176
      11 -29.1615      12 -28.6378      13 -29.0619      14 -29.4632      15 -29.1072
      16 -28.6846      17-158.4181      18-157.7728      19-158.3333      20-158.2673
      21-156.0880      22-158.4008      23-158.7561      24-158.3892      25-157.6196
      26-158.2732      27-156.6032      28-158.4572      29-158.3600      30-157.4308
      31-156.8498      32-157.8920      33-158.3125      34 -54.9026      35 -54.8182
      36 -54.7154      37 -54.9728      38 -54.8100      39 -55.1249      40 -55.1301
      41 -68.1210      42 -67.3978      43 -67.0167      44 -67.2233      45 -67.8812
      46 -67.5108      47 -68.2636      48 -67.5660      49 -68.2046      50 -68.3045
      51 -68.0270      52 -67.3035      53 -67.3055      54 -67.3897      55 -67.6996
      56 -67.9034      57 -67.5538      58 -67.7815      59 -67.9115      60 -68.1169
      61 -68.0113      62 -67.9507      63 -67.1094      64 -67.1700      65 -67.5060
      66 -67.6525      67 -67.4592      68 -67.7324      69 -67.9387      70 -68.1759
      71 -67.9776      72 -67.8723      73 -67.1084      74 -67.2406      75 -67.5076
      76 -67.5197      77 -68.1676      78 -67.2766      79 -68.0570      80 -68.1769
```

Cr27, 8.2 Å away, lies 2.1 V from the far atoms' median, and its moment has gone from −3.12 to −3.57 μB, so it holds a carrier. So the alignment leaves out Br48, Br52, Br57, Cr27, As37, As38 and Br63. Cr31, 5.2 Å away, lies 1.6 V from the far atoms' median, and its moment has gone from 3.12 to 3.51 μB, so it holds a carrier. So the alignment leaves out Br42, As36, Br73 and Br78.

The point-charge model gives +0.751 eV for the images. Beyond 5.63 Å the 41 remaining far atoms' potentials differ from the model's by −0.172 V, with a scatter of 0.133 V. So E_corr = 0.751 − (−2)(−0.172) = +0.407 eV.

E_defect − E_perfect = −971.2505 − (−981.3977) = 10.147 eV.

With the second sampling of k the same atoms gave this.

```
   1 F= -.97121768E+03 E0= -.97121768E+03  d E =-.255126E-57  mag=     3.0000
```

There the difference is −971.2177 − (−981.3577) = 10.140 eV. The error bar is √(0.007² + 0.265² + 0.001²), which is rounded to 0.27 eV.

Against the pure elements, with E_F = 0, E_f = 10.147 + (0.407) − (−12.067) + (−14.594) + (−2)(2.191) = 3.64 ± 0.27 eV. It becomes 3.64 − (−1.87) + (0.10) = 5.61 eV when fixed by the rival phases. The first start shown for this charge has a formation energy lower by 1.077 eV, and that one counts.

##### Its transition levels

Its lowest states cross where E_F = (2.57 − (0.15))/2 = 1.21 eV, from 0 to −2.

#### The As vacancy, on site As2

##### Charge +3, from As1

VASP printed this energy after each step of the relaxation, in eV, and then these last iterations.

```
   1 F= -.97206549E+03 E0= -.97206313E+03  d E =-.472095E-02  mag=     0.0000
   1 F= -.97266773E+03 E0= -.97266624E+03  d E =-.972668E+03  mag=    -0.0000
   2 F= -.97274910E+03 E0= -.97274838E+03  d E =-.972749E+03  mag=    -0.0000
   3 F= -.97279226E+03 E0= -.97279218E+03  d E =-.972792E+03  mag=    -0.0000
   4 F= -.97283610E+03 E0= -.97283610E+03  d E =-.972836E+03  mag=     0.0000
   5 F= -.97286400E+03 E0= -.97286400E+03  d E =-.972864E+03  mag=    -0.0000
   6 F= -.97289145E+03 E0= -.97289145E+03  d E =-.972891E+03  mag=    -0.0000
   7 F= -.97290177E+03 E0= -.97290177E+03  d E =-.972902E+03  mag=    -0.0000
   8 F= -.97291063E+03 E0= -.97291063E+03  d E =-.972911E+03  mag=    -0.0000
   9 F= -.97291399E+03 E0= -.97291399E+03  d E =-.972914E+03  mag=    -0.0000
  10 F= -.97291712E+03 E0= -.97291712E+03  d E =-.972917E+03  mag=    -0.0000
  11 F= -.97291840E+03 E0= -.97291840E+03  d E =-.972918E+03  mag=    -0.0000
   1 F= -.97291836E+03 E0= -.97291836E+03  d E =-.150463E-16  mag=    -0.0000
   1 F= -.97272524E+03 E0= -.97272524E+03  d E =-.639804E-18  mag=     0.0000
   1 F= -.97291679E+03 E0= -.97291679E+03  d E =-.546758E-15  mag=    -0.0000

       N       E                     dE             d eps       ncg     rms          rms(c)
...
DAV:  11    -0.972890673088E+03   -0.23124E-01   -0.95981E-02  1952   0.103E+00    0.858E-01
DAV:  12    -0.972905183923E+03   -0.14511E-01   -0.37283E-02  2112   0.501E-01    0.508E-01
DAV:  13    -0.972913527149E+03   -0.83432E-02   -0.16142E-02  1752   0.357E-01    0.303E-01
DAV:  14    -0.972916114070E+03   -0.25869E-02   -0.88966E-03  1960   0.247E-01    0.188E-01
DAV:  15    -0.972916637097E+03   -0.52303E-03   -0.18198E-03  1272   0.120E-01    0.120E-01
DAV:  16    -0.972916787433E+03   -0.15034E-03   -0.10738E-03  1056   0.942E-02
   1 F= -.97291679E+03 E0= -.97291679E+03  d E =-.546758E-15  mag=    -0.0000

  free  energy   TOTEN  =      -972.91678743 eV
  energy  without entropy=     -972.91678743  energy(sigma->0) =     -972.91678743
```

At this charge every ion could keep its nominal one. It started from the perfect crystal's positions, slightly shaken. In 15 steps F fell by 0.85 eV, E0 ended at −972.9168 eV, and the largest force ended at 0.082 eV/Å. The cell's moment is 0.00 μB, against 0.00 without the defect. The relaxation and the second sampling of k took 29 min of wall time on 16 CPU cores.

Its atoms are Li 1 to 16, Cr 17 to 32, As 33 to 39 and Br 40 to 79. These are the relaxed atoms nearest to the defect, and any others that moved far, with the moments that VASP found in their spheres.

| Atom | From the defect (Å) | Offset x, y, z (Å) | Moved (Å) | Moment (μB) |
|---|---|---|---|---|
| Cr31 | 2.66 | −1.27 −1.75 −1.55 | 0.18 | 3.49 |
| Cr25 | 2.66 | 1.27 −1.78 1.52 | 0.21 | 3.34 |
| Cr20 | 2.71 | 2.27 0.18 −1.47 | 0.29 | 3.32 |
| Cr18 | 3.01 | −2.51 0.44 1.60 | 0.43 | −3.09 |
| Br76 | 3.25 | −1.07 −1.34 2.76 | 0.29 | 0.02 |
| Br58 | 3.36 | 0.98 −1.55 −2.82 | 0.21 | −0.04 |
| Br70 | 3.37 | −0.12 −3.37 0.04 | 0.17 | −0.05 |
| Br77 | 3.57 | 2.18 0.17 2.83 | 0.16 | −0.06 |
| Br42 | 3.59 | −1.01 2.14 2.70 | 0.19 | 0.01 |
| As35 | 3.65 | 3.28 −1.60 0.07 | 0.23 | −0.30 |
| Br64 | 3.71 | 1.09 2.12 −2.84 | 0.27 | 0.00 |
| As33 | 3.79 | −3.54 −1.36 0.10 | 0.33 | 0.20 |
| Br49 | 3.80 | −2.16 0.02 −3.13 | 0.10 | −0.01 |
| Br71 | 3.82 | −3.21 2.06 −0.16 | 0.09 | 0.08 |
| Br41 | 3.93 | 3.43 1.90 −0.07 | 0.32 | −0.07 |
| Br67 | 5.34 | −4.30 −0.12 3.16 | 0.32 | 0.08 |

These pairs are much closer than any of their kind in the perfect crystal: As–As at 2.86 Å.

VASP's levels round the last filled one were these, in eV.

```
 spin component 1
 k-point     1 :       0.2300   -0.2300   -0.2920
  band No.  band energies     occupation
    271       1.7438      1.00000
    272       1.8091      1.00000
    273       1.9018      1.00000
    274       1.9756      1.00000
    275       2.0179      1.00000
    276       2.1302      1.00000
    277       2.4883      0.00000
    278       2.7023      0.00000
    279       2.9293      0.00000
    280       3.6282      0.00000
    281       3.7535      0.00000
    282       3.7887      0.00000
 spin component 2
 k-point     1 :       0.2300   -0.2300   -0.2920
  band No.  band energies     occupation
    271       1.6776      1.00000
    272       1.7491      1.00000
    273       1.8417      1.00000
    274       1.9642      1.00000
    275       2.0594      1.00000
    276       2.2024      1.00000
    277       2.6675      0.00000
    278       3.5916      0.00000
    279       3.6519      0.00000
    280       3.6780      0.00000
    281       3.7043      0.00000
    282       3.7739      0.00000
```

The mean potential at the atoms differs from the perfect cell's so that +0.123 eV is added to each, and the perfect cell's highest filled level, 2.165 eV, is taken away. The shares are from VASP's projections on the atoms.

| Spin | Band | Level (eV) | Filling | Atoms spanned | Largest shares |
|---|---|---|---|---|---|
| up | 276 | 0.09 | 1.00 | 10 | Cr17 20%, Cr28 15%, As36 11% |
| up | 277 | 0.45 | 0.00 | 7.9 | As38 24%, As37 20%, Cr22 10% |
| up | 278 | 0.66 | 0.00 | 7.4 | Cr30 26%, Cr31 16%, As34 14% |
| up | 279 | 0.89 | 0.00 | 3.8 | Cr20 41%, Cr25 27%, As35 8% |
| down | 276 | 0.16 | 1.00 | 7.4 | As36 25%, As39 24%, Cr28 6% |
| down | 277 | 0.63 | 0.00 | 2 | Cr18 70%, Br67 11%, As33 4% |

VASP's potentials at the atoms were these, in eV.

```
       1 -28.7562       2 -29.3154       3 -29.0794       4 -28.7882       5 -28.9365
       6 -29.4183       7 -29.1946       8 -28.9538       9 -28.9763      10 -29.3074
      11 -29.1137      12 -28.9330      13 -28.8494      14 -29.3096      15 -29.3999
      16 -28.9240      17-158.4427      18-159.4474      19-158.9875      20-158.5277
      21-158.8430      22-158.9321      23-158.6462      24-158.7856      25-158.5476
      26-158.8782      27-158.6777      28-158.4595      29-158.8201      30-159.1906
      31-158.2714      32-158.8416      33 -56.0597      34 -55.9735      35 -55.4542
      36 -55.1693      37 -55.7010      38 -55.7886      39 -55.1189      40 -68.1600
      41 -67.9657      42 -67.4963      43 -67.0595      44 -67.5388      45 -67.6421
      46 -68.2057      47 -67.7361      48 -68.1759      49 -68.3973      50 -67.9232
      51 -67.8860      52 -67.0304      53 -67.3160      54 -67.7065      55 -67.5782
      56 -68.1152      57 -67.7029      58 -68.1891      59 -68.4229      60 -68.0747
      61 -67.8014      62 -67.1750      63 -67.3770      64 -67.7149      65 -67.6152
      66 -68.3141      67 -68.3102      68 -68.0973      69 -68.2310      70 -68.1554
      71 -68.2400      72 -67.1800      73 -67.3059      74 -67.7122      75 -67.5312
      76 -68.3562      77 -67.9591      78 -68.0492      79 -68.1656
```

The point-charge model gives +1.690 eV for the images. Beyond 5.63 Å the 51 far atoms' potentials differ from the model's by +0.280 V, with a scatter of 0.199 V. So E_corr = 1.690 − (+3)(0.280) = +0.850 eV.

E_defect − E_perfect = −972.9168 − (−981.3977) = 8.481 eV.

With the second sampling of k the same atoms gave this.

```
   1 F= -.97286576E+03 E0= -.97286576E+03  d E =-.107534E-15  mag=     0.0000
```

There the difference is −972.8658 − (−981.3577) = 8.492 eV. The error bar is √(0.011² + 0.596² + 0.004²), which is rounded to 0.60 eV.

Against the pure elements, with E_F = 0, E_f = 8.481 + (0.850) + (−14.594) + (+3)(2.191) = 1.31 ± 0.60 eV. It becomes 1.31 + (0.10) = 1.41 eV when fixed by the rival phases.

##### Charge +3, another start

VASP printed this energy after each step of the relaxation, in eV, and then these last iterations.

```
   1 F= -.97194443E+03 E0= -.97194137E+03  d E =-.611303E-02  mag=     0.0000
   1 F= -.97248590E+03 E0= -.97248428E+03  d E =-.972486E+03  mag=     0.0000
   2 F= -.97259378E+03 E0= -.97259378E+03  d E =-.972594E+03  mag=     0.0000
   3 F= -.97264054E+03 E0= -.97264054E+03  d E =-.972641E+03  mag=     0.0000
   4 F= -.97265832E+03 E0= -.97265832E+03  d E =-.972658E+03  mag=     0.0000
   5 F= -.97266868E+03 E0= -.97266868E+03  d E =-.972669E+03  mag=     0.0000
   6 F= -.97267253E+03 E0= -.97267253E+03  d E =-.972673E+03  mag=     0.0000
   7 F= -.97267567E+03 E0= -.97267567E+03  d E =-.972676E+03  mag=     0.0000
   8 F= -.97267579E+03 E0= -.97267579E+03  d E =-.972676E+03  mag=    -0.0000
   1 F= -.97267729E+03 E0= -.97267729E+03  d E =-.385736E-14  mag=     0.0000

       N       E                     dE             d eps       ncg     rms          rms(c)
...
DAV:   3    -0.972686473443E+03    0.76198E-01   -0.89206E-02  1864   0.225E+00    0.789E-01
DAV:   4    -0.972675013473E+03    0.11460E-01   -0.78102E-02  1624   0.135E+00    0.290E-01
DAV:   5    -0.972677627706E+03   -0.26142E-02   -0.23279E-02  1832   0.415E-01    0.250E-01
DAV:   6    -0.972677564886E+03    0.62820E-04   -0.17827E-03  1224   0.167E-01    0.175E-01
DAV:   7    -0.972677352807E+03    0.21208E-03   -0.12978E-03  1272   0.142E-01    0.761E-02
DAV:   8    -0.972677286023E+03    0.66783E-04   -0.32177E-04   664   0.735E-02
   1 F= -.97267729E+03 E0= -.97267729E+03  d E =-.385736E-14  mag=     0.0000

  free  energy   TOTEN  =      -972.67728602 eV
  energy  without entropy=     -972.67728602  energy(sigma->0) =     -972.67728602
```

At this charge every ion could keep its nominal one. It started from the perfect crystal's positions, slightly shaken. In 10 steps F fell by 0.73 eV, E0 ended at −972.6773 eV, and the largest force ended at 0.026 eV/Å. The cell's moment is 0.00 μB, against 0.00 without the defect. The relaxation and the second sampling of k took 39 min of wall time on 16 CPU cores.

Its atoms are Li 1 to 16, Cr 17 to 32, As 33 to 39 and Br 40 to 79. These are the relaxed atoms nearest to the defect, and any others that moved far, with the moments that VASP found in their spheres.

| Atom | From the defect (Å) | Offset x, y, z (Å) | Moved (Å) | Moment (μB) |
|---|---|---|---|---|
| Cr29 | 2.63 | −2.14 −0.18 1.52 | 0.14 | −3.28 |
| Cr24 | 2.64 | −1.24 1.78 −1.51 | 0.17 | −3.33 |
| Cr18 | 2.69 | 1.22 1.86 1.51 | 0.16 | −3.18 |
| Cr31 | 2.78 | 2.30 −0.31 −1.54 | 0.20 | 3.16 |
| Li2 | 3.31 | −1.36 −2.46 −1.75 | 0.34 | 0.00 |
| Br49 | 3.39 | 1.03 1.44 −2.90 | 0.16 | −0.02 |
| Br67 | 3.40 | −0.93 1.58 2.86 | 0.10 | 0.03 |
| Br71 | 3.41 | 0.07 3.40 −0.07 | 0.11 | 0.06 |
| As34 | 3.56 | −3.19 1.58 −0.02 | 0.13 | 0.35 |
| As33 | 3.59 | 3.30 1.42 0.02 | 0.09 | −0.24 |
| Br55 | 3.62 | 0.92 −2.08 −2.82 | 0.19 | 0.00 |
| Br48 | 3.64 | −2.13 −0.13 −2.94 | 0.05 | 0.04 |
| Br76 | 3.69 | 2.16 0.00 2.98 | 0.02 | 0.01 |
| Br40 | 3.73 | −3.17 −1.97 0.02 | 0.05 | 0.06 |

VASP's levels round the last filled one were these, in eV.

```
 spin component 1
 k-point     1 :       0.2300   -0.2300   -0.2920
  band No.  band energies     occupation
    271       1.7341      1.00000
    272       1.7998      1.00000
    273       1.8578      1.00000
    274       1.9626      1.00000
    275       2.0427      1.00000
    276       2.1607      1.00000
    277       2.5349      0.00000
    278       3.6772      0.00000
    279       3.7061      0.00000
    280       3.7616      0.00000
    281       3.7897      0.00000
    282       3.8028      0.00000
 spin component 2
 k-point     1 :       0.2300   -0.2300   -0.2920
  band No.  band energies     occupation
    271       1.7131      1.00000
    272       1.8085      1.00000
    273       1.9009      1.00000
    274       1.9575      1.00000
    275       2.0123      1.00000
    276       2.1225      1.00000
    277       2.4766      0.00000
    278       2.5001      0.00000
    279       2.8499      0.00000
    280       3.3495      0.00000
    281       3.7163      0.00000
    282       3.7596      0.00000
```

The mean potential at the atoms differs from the perfect cell's so that +0.134 eV is added to each, and the perfect cell's highest filled level, 2.165 eV, is taken away. The shares are from VASP's projections on the atoms.

| Spin | Band | Level (eV) | Filling | Atoms spanned | Largest shares |
|---|---|---|---|---|---|
| up | 276 | 0.13 | 1.00 | 7.2 | As38 26%, As37 23%, Cr21 6% |
| up | 277 | 0.50 | 0.00 | 2.4 | Cr31 63%, Br58 12%, As33 7% |
| down | 276 | 0.09 | 1.00 | 10.5 | Cr21 20%, Cr32 15%, As38 11% |
| down | 277 | 0.45 | 0.00 | 9.8 | Cr18 25%, As36 12%, As39 10% |
| down | 278 | 0.47 | 0.00 | 8.6 | Cr18 29%, As36 9%, Cr24 7% |
| down | 279 | 0.82 | 0.00 | 3.8 | Cr29 44%, Cr24 23%, Br66 8% |
| down | 280 | 1.32 | 0.00 | 2.7 | Cr18 60%, As33 6%, Br71 6% |

VASP's potentials at the atoms were these, in eV.

```
       1 -28.9621       2 -29.5006       3 -29.3137       4 -29.0396       5 -29.0157
       6 -29.4204       7 -29.1087       8 -28.9106       9 -28.8879      10 -29.2699
      11 -29.2047      12 -28.8161      13 -28.9045      14 -29.3230      15 -29.2932
      16 -28.7007      17-158.8434      18-159.4460      19-158.7300      20-158.7326
      21-158.4843      22-158.9146      23-158.7032      24-158.7244      25-158.7241
      26-158.9588      27-158.6608      28-158.8465      29-158.6785      30-158.9505
      31-159.2665      32-158.4692      33 -55.6860      34 -55.4828      35 -55.3099
      36 -55.7940      37 -55.1599      38 -55.2016      39 -55.7314      40 -68.2121
      41 -67.8779      42 -67.8375      43 -67.3382      44 -67.8382      45 -67.5943
      46 -68.1742      47 -67.7377      48 -68.2213      49 -68.3938      50 -68.0395
      51 -67.8142      52 -67.1951      53 -67.2660      54 -67.8604      55 -67.9087
      56 -68.1798      57 -67.7812      58 -68.4755      59 -68.2608      60 -67.9505
      61 -67.9214      62 -67.0942      63 -67.1866      64 -67.5731      65 -67.5000
      66 -68.3594      67 -67.9946      68 -68.0237      69 -68.1768      70 -68.2923
      71 -68.1909      72 -67.1032      73 -67.1066      74 -67.5253      75 -67.5614
      76 -68.3864      77 -67.8216      78 -68.1137      79 -68.2651
```

The point-charge model gives +1.690 eV for the images. Beyond 5.63 Å the 53 far atoms' potentials differ from the model's by +0.268 V, with a scatter of 0.197 V. So E_corr = 1.690 − (+3)(0.268) = +0.885 eV.

E_defect − E_perfect = −972.6773 − (−981.3977) = 8.720 eV.

With the second sampling of k the same atoms gave this.

```
   1 F= -.97264181E+03 E0= -.97264181E+03  d E =-.538154E-13  mag=     0.0000
```

There the difference is −972.6418 − (−981.3577) = 8.716 eV. The error bar is √(0.005² + 0.591² + 0.002²), which is rounded to 0.59 eV.

Against the pure elements, with E_F = 0, E_f = 8.720 + (0.885) + (−14.594) + (+3)(2.191) = 1.58 ± 0.59 eV. It becomes 1.58 + (0.10) = 1.69 eV when fixed by the rival phases. The first start shown for this charge has a formation energy lower by 0.274 eV, and that one counts.

##### Charge +2

VASP printed this energy after each step of the relaxation, in eV, and then these last iterations.

```
   1 F= -.96957771E+03 E0= -.96957221E+03  d E =-.110007E-01  mag=    -1.8317
   1 F= -.97016426E+03 E0= -.97015904E+03  d E =-.970164E+03  mag=    -1.6713
   2 F= -.97024860E+03 E0= -.97024376E+03  d E =-.970249E+03  mag=    -1.5303
   3 F= -.97028858E+03 E0= -.97028498E+03  d E =-.970289E+03  mag=    -1.2508
   4 F= -.97031252E+03 E0= -.97031064E+03  d E =-.970313E+03  mag=    -0.9906
   5 F= -.97032131E+03 E0= -.97031973E+03  d E =-.970321E+03  mag=    -1.0163
   6 F= -.97033546E+03 E0= -.97033423E+03  d E =-.970335E+03  mag=    -1.0018
   7 F= -.97035034E+03 E0= -.97035026E+03  d E =-.970350E+03  mag=    -1.0085
   8 F= -.97034918E+03 E0= -.97034918E+03  d E =-.970349E+03  mag=    -0.9999
   9 F= -.97035999E+03 E0= -.97035999E+03  d E =-.970360E+03  mag=    -0.9993
  10 F= -.97036258E+03 E0= -.97036258E+03  d E =-.970363E+03  mag=    -1.0002
  11 F= -.97036682E+03 E0= -.97036682E+03  d E =-.970367E+03  mag=    -0.9994
  12 F= -.97036884E+03 E0= -.97036884E+03  d E =-.970369E+03  mag=    -0.9999
   1 F= -.97036904E+03 E0= -.97036904E+03  d E =-.904635E-09  mag=    -1.0000

       N       E                     dE             d eps       ncg     rms          rms(c)
...
DAV:   2    -0.970451328286E+03    0.25742E-01   -0.43920E-01  1552   0.332E+00    0.177E+00
DAV:   3    -0.970398005713E+03    0.53323E-01   -0.55484E-02  1904   0.148E+00    0.112E+00
DAV:   4    -0.970369301117E+03    0.28705E-01   -0.72108E-02  1792   0.154E+00    0.514E-01
DAV:   5    -0.970368597340E+03    0.70378E-03   -0.33141E-02  1928   0.657E-01    0.376E-01
DAV:   6    -0.970368996659E+03   -0.39932E-03   -0.81285E-03  2024   0.255E-01    0.232E-01
DAV:   7    -0.970369035729E+03   -0.39070E-04   -0.12349E-03  1128   0.171E-01
   1 F= -.97036904E+03 E0= -.97036904E+03  d E =-.904635E-09  mag=    -1.0000

  free  energy   TOTEN  =      -970.36903573 eV
  energy  without entropy=     -970.36903573  energy(sigma->0) =     -970.36903573
```

It has 1 electron more than the nominal charges would give. It started from the perfect crystal's positions, with the bonds round one or two ions bent to hold the extra charge, slightly shaken. In 14 steps F fell by 0.79 eV, E0 ended at −970.3690 eV, and the largest force ended at 0.040 eV/Å. The cell's moment is −1.00 μB, against 0.00 without the defect. The relaxation and the second sampling of k took 73 min of wall time on 16 CPU cores.

Its atoms are Li 1 to 16, Cr 17 to 32, As 33 to 39 and Br 40 to 79. These are the relaxed atoms nearest to the defect, and any others that moved far, with the moments that VASP found in their spheres.

| Atom | From the defect (Å) | Offset x, y, z (Å) | Moved (Å) | Moment (μB) |
|---|---|---|---|---|
| Cr29 | 2.63 | −2.14 −0.17 1.52 | 0.14 | −3.28 |
| Cr24 | 2.64 | −1.24 1.78 −1.51 | 0.17 | −3.33 |
| Cr18 | 2.70 | 1.22 1.87 1.52 | 0.17 | −3.18 |
| Cr31 | 2.78 | 2.29 −0.31 −1.54 | 0.20 | 3.15 |
| Li2 | 3.33 | −1.34 −2.52 −1.73 | 0.36 | 0.00 |
| Br49 | 3.39 | 1.02 1.43 −2.90 | 0.16 | −0.02 |
| Br67 | 3.40 | −0.94 1.59 2.85 | 0.10 | 0.03 |
| Br71 | 3.41 | 0.07 3.40 −0.07 | 0.11 | 0.06 |
| As34 | 3.56 | −3.19 1.57 −0.03 | 0.14 | 0.35 |
| As33 | 3.59 | 3.29 1.43 0.01 | 0.08 | −0.24 |
| Br55 | 3.62 | 0.93 −2.09 −2.81 | 0.19 | 0.00 |
| Br48 | 3.63 | −2.13 −0.15 −2.93 | 0.06 | 0.04 |
| Br76 | 3.70 | 2.17 0.01 3.00 | 0.01 | 0.01 |
| Br40 | 3.74 | −3.18 −1.97 0.03 | 0.05 | 0.06 |

VASP's levels round the last filled one were these, in eV.

```
 spin component 1
 k-point     1 :       0.2300   -0.2300   -0.2920
  band No.  band energies     occupation
    271       1.7939      1.00000
    272       1.8369      1.00000
    273       1.9943      1.00000
    274       2.0887      1.00000
    275       2.1875      1.00000
    276       2.2271      1.00000
    277       2.4411      0.00000
    278       3.6172      0.00000
    279       3.6967      0.00000
    280       3.7362      0.00000
    281       3.8072      0.00000
    282       3.8554      0.00000
 spin component 2
 k-point     1 :       0.2300   -0.2300   -0.2920
  band No.  band energies     occupation
    272       1.8227      1.00000
    273       1.8968      1.00000
    274       2.0016      1.00000
    275       2.0965      1.00000
    276       2.1827      1.00000
    277       2.2306      1.00000
    278       2.3928      0.00000
    279       2.7393      0.00000
    280       3.2640      0.00000
    281       3.6592      0.00000
    282       3.7361      0.00000
    283       3.8573      0.00000
```

The mean potential at the atoms differs from the perfect cell's so that +0.104 eV is added to each, and the perfect cell's highest filled level, 2.165 eV, is taken away. The shares are from VASP's projections on the atoms.

| Spin | Band | Level (eV) | Filling | Atoms spanned | Largest shares |
|---|---|---|---|---|---|
| up | 275 | 0.13 | 1.00 | 9 | As38 27%, Cr22 10%, Cr17 8% |
| up | 276 | 0.17 | 1.00 | 8.4 | As38 24%, As37 20%, Cr22 6% |
| up | 277 | 0.38 | 0.00 | 2.4 | Cr31 63%, Br58 12%, As33 7% |
| down | 276 | 0.12 | 1.00 | 10.2 | As36 25%, Cr21 8%, Cr26 7% |
| down | 277 | 0.17 | 1.00 | 10.6 | As36 22%, As39 16%, Cr26 7% |
| down | 278 | 0.33 | 0.00 | 3.7 | Cr18 49%, Br42 12%, Cr24 11% |
| down | 279 | 0.68 | 0.00 | 3.9 | Cr29 43%, Cr24 24%, Br66 8% |
| down | 280 | 1.20 | 0.00 | 2.7 | Cr18 59%, Br71 6%, As33 6% |

VASP's potentials at the atoms were these, in eV.

```
       1 -28.8656       2 -29.5183       3 -29.2563       4 -28.9401       5 -29.0831
       6 -29.4933       7 -29.1651       8 -28.9647       9 -28.9771      10 -29.2440
      11 -29.2257      12 -28.8956      13 -28.9326      14 -29.2965      15 -29.3704
      16 -28.7462      17-158.3890      18-159.5188      19-158.8329      20-158.8361
      21-158.3829      22-158.6830      23-158.4191      24-158.8289      25-158.8174
      26-158.6705      27-158.4115      28-158.3925      29-158.7627      30-159.0427
      31-159.3724      32-158.3831      33 -55.7741      34 -55.5898      35 -55.3976
      36 -55.0541      37 -55.0561      38 -55.0459      39 -55.0593      40 -68.3087
      41 -67.9831      42 -67.8960      43 -67.1041      44 -67.6634      45 -67.6563
      46 -68.0746      47 -67.6339      48 -68.3072      49 -68.5007      50 -67.8926
      51 -67.7914      52 -67.1149      53 -67.3763      54 -67.9260      55 -67.9578
      56 -68.0386      57 -67.6516      58 -68.5589      59 -68.3643      60 -67.8987
      61 -67.7746      62 -67.1100      63 -67.2946      64 -67.6741      65 -67.5257
      66 -68.4651      67 -68.0963      68 -67.9634      69 -68.0611      70 -68.3997
      71 -68.2908      72 -67.1716      73 -67.1119      74 -67.5483      75 -67.5212
      76 -68.4868      77 -67.9218      78 -68.0274      79 -68.1003
```

The point-charge model gives +0.751 eV for the images. Beyond 5.63 Å the 53 far atoms' potentials differ from the model's by +0.121 V, with a scatter of 0.067 V. So E_corr = 0.751 − (+2)(0.121) = +0.510 eV.

E_defect − E_perfect = −970.3690 − (−981.3977) = 11.029 eV.

With the second sampling of k the same atoms gave this.

```
   1 F= -.97033658E+03 E0= -.97033658E+03  d E =-.179721E-06  mag=    -0.9997
```

There the difference is −970.3366 − (−981.3577) = 11.021 eV. The error bar is √(0.008² + 0.133² + 0.001²), which is rounded to 0.14 eV.

Against the pure elements, with E_F = 0, E_f = 11.029 + (0.510) + (−14.594) + (+2)(2.191) = 1.33 ± 0.14 eV. It becomes 1.33 + (0.10) = 1.43 eV when fixed by the rival phases.

##### Charge +1

VASP printed this energy after each step of the relaxation, in eV, and then these last iterations.

```
   1 F= -.96712932E+03 E0= -.96712844E+03  d E =-.176153E-02  mag=    -1.9582
   1 F= -.96784311E+03 E0= -.96783751E+03  d E =-.967843E+03  mag=    -0.8534
   2 F= -.96794864E+03 E0= -.96794365E+03  d E =-.967949E+03  mag=    -1.4440
   3 F= -.96796633E+03 E0= -.96796476E+03  d E =-.967966E+03  mag=    -1.3466
   4 F= -.96777351E+03 E0= -.96777351E+03  d E =-.967774E+03  mag=    -0.0290
   5 F= -.96803491E+03 E0= -.96803491E+03  d E =-.968035E+03  mag=    -0.0013
   6 F= -.96805695E+03 E0= -.96805695E+03  d E =-.968057E+03  mag=    -0.0006
   7 F= -.96809577E+03 E0= -.96809577E+03  d E =-.968096E+03  mag=    -0.0002
   8 F= -.96813975E+03 E0= -.96813975E+03  d E =-.968140E+03  mag=    -0.0002
   9 F= -.96817939E+03 E0= -.96817939E+03  d E =-.968179E+03  mag=     0.0008
  10 F= -.96820110E+03 E0= -.96820110E+03  d E =-.968201E+03  mag=    -0.0003
  11 F= -.96821497E+03 E0= -.96821497E+03  d E =-.968215E+03  mag=     0.0004
  12 F= -.96821913E+03 E0= -.96821913E+03  d E =-.968219E+03  mag=    -0.0001
  13 F= -.96822317E+03 E0= -.96822317E+03  d E =-.968223E+03  mag=    -0.0003
   1 F= -.96822385E+03 E0= -.96822385E+03  d E =-.150264E-31  mag=     0.0000

       N       E                     dE             d eps       ncg     rms          rms(c)
...
DAV:   4    -0.968217618327E+03    0.48049E-01   -0.19476E-01  1640   0.228E+00    0.582E-01
DAV:   5    -0.968223761499E+03   -0.61432E-02   -0.67362E-02  1840   0.725E-01    0.490E-01
DAV:   6    -0.968224138605E+03   -0.37711E-03   -0.69556E-03  2040   0.295E-01    0.318E-01
DAV:   7    -0.968224109301E+03    0.29303E-04   -0.26368E-03  1448   0.208E-01    0.212E-01
DAV:   8    -0.968223916332E+03    0.19297E-03   -0.13048E-03  1240   0.124E-01    0.904E-02
DAV:   9    -0.968223845916E+03    0.70416E-04   -0.77184E-04  1000   0.966E-02
   1 F= -.96822385E+03 E0= -.96822385E+03  d E =-.150264E-31  mag=     0.0000

  free  energy   TOTEN  =      -968.22384592 eV
  energy  without entropy=     -968.22384592  energy(sigma->0) =     -968.22384592
```

It has 2 electrons more than the nominal charges would give. It started from the perfect crystal's positions, with the bonds round one or two ions bent to hold the extra charge, slightly shaken. In 15 steps F fell by 1.09 eV, E0 ended at −968.2238 eV, and the largest force ended at 0.028 eV/Å. The cell's moment is 0.00 μB, against 0.00 without the defect. The relaxation and the second sampling of k took 87 min of wall time on 16 CPU cores.

Its atoms are Li 1 to 16, Cr 17 to 32, As 33 to 39 and Br 40 to 79. These are the relaxed atoms nearest to the defect, and any others that moved far, with the moments that VASP found in their spheres.

| Atom | From the defect (Å) | Offset x, y, z (Å) | Moved (Å) | Moment (μB) |
|---|---|---|---|---|
| Cr31 | 2.56 | 2.11 −0.27 −1.42 | 0.05 | 3.52 |
| Cr29 | 2.59 | −2.12 −0.19 1.48 | 0.12 | −3.29 |
| Cr24 | 2.64 | −1.22 1.77 −1.53 | 0.15 | −3.36 |
| Cr18 | 2.74 | 1.32 1.89 1.49 | 0.25 | −3.20 |
| Li2 | 3.30 | −1.30 −2.48 −1.75 | 0.32 | 0.00 |
| Br67 | 3.33 | −0.91 1.56 2.80 | 0.17 | 0.03 |
| Br71 | 3.40 | 0.09 3.40 −0.09 | 0.11 | 0.06 |
| Br49 | 3.44 | 0.98 1.46 −2.95 | 0.13 | −0.02 |
| As34 | 3.55 | −3.19 1.56 −0.05 | 0.13 | 0.34 |
| As33 | 3.61 | 3.29 1.48 0.04 | 0.05 | −0.05 |
| Br48 | 3.64 | −2.12 −0.17 −2.95 | 0.04 | 0.04 |
| Br55 | 3.65 | 0.96 −2.08 −2.84 | 0.16 | −0.01 |
| Br53 | 3.73 | −1.08 −2.14 2.86 | 0.24 | 0.00 |
| Br40 | 3.73 | −3.16 −1.99 0.00 | 0.04 | 0.06 |

VASP's levels round the last filled one were these, in eV.

```
 spin component 1
 k-point     1 :       0.2300   -0.2300   -0.2920
  band No.  band energies     occupation
    272       1.8290      1.00000
    273       1.9001      1.00000
    274       1.9348      1.00000
    275       2.0095      1.00000
    276       2.1035      1.00000
    277       2.1478      1.00000
    278       3.6758      0.00000
    279       3.7679      0.00000
    280       3.8606      0.00000
    281       3.8838      0.00000
    282       3.9441      0.00000
    283       4.0040      0.00000
 spin component 2
 k-point     1 :       0.2300   -0.2300   -0.2920
  band No.  band energies     occupation
    272       1.8203      1.00000
    273       1.9228      1.00000
    274       2.0054      1.00000
    275       2.0487      1.00000
    276       2.1031      1.00000
    277       2.1451      1.00000
    278       2.6787      0.00000
    279       2.7861      0.00000
    280       3.4848      0.00000
    281       3.7463      0.00000
    282       3.7940      0.00000
    283       3.8402      0.00000
```

The mean potential at the atoms differs from the perfect cell's so that +0.077 eV is added to each, and the perfect cell's highest filled level, 2.165 eV, is taken away. The shares are from VASP's projections on the atoms.

| Spin | Band | Level (eV) | Filling | Atoms spanned | Largest shares |
|---|---|---|---|---|---|
| up | 277 | 0.06 | 1.00 | 8.9 | As38 23%, As37 20%, Cr22 6% |
| up | 278 | 1.59 | 0.00 | 2 | Cr30 71%, Br66 6%, Br41 5% |
| down | 277 | 0.06 | 1.00 | 14.5 | As36 18%, As39 11%, Cr26 7% |
| down | 278 | 0.59 | 0.00 | 5 | Cr18 39%, As33 16%, Cr24 11% |
| down | 279 | 0.70 | 0.00 | 4.8 | Cr29 38%, Cr24 18%, Cr18 13% |
| down | 280 | 1.40 | 0.00 | 3.2 | Cr18 53%, Cr19 13%, As33 5% |

VASP's potentials at the atoms were these, in eV.

```
       1 -28.9324       2 -29.5292       3 -29.2826       4 -28.9345       5 -29.0870
       6 -29.4237       7 -29.1477       8 -28.9961       9 -28.9781      10 -29.3638
      11 -29.3258      12 -28.9063      13 -29.0134      14 -29.3915      15 -29.3740
      16 -28.8433      17-158.4763      18-159.1451      19-158.7678      20-158.6935
      21-158.4594      22-158.7605      23-158.5010      24-158.5881      25-158.7183
      26-158.7321      27-158.5086      28-158.4769      29-158.6744      30-158.9864
      31-157.7619      32-158.4496      33 -55.5154      34 -55.5046      35 -55.3252
      36 -55.1458      37 -55.1342      38 -55.1319      39 -55.1453      40 -68.3127
      41 -67.9718      42 -67.7013      43 -67.2077      44 -67.7593      45 -67.6206
      46 -68.1736      47 -67.7137      48 -68.2798      49 -68.3008      50 -67.9834
      51 -67.7982      52 -67.1695      53 -67.3888      54 -67.8444      55 -67.8956
      56 -68.1099      57 -67.6770      58 -67.8470      59 -68.2862      60 -67.9949
      61 -67.8609      62 -67.1214      63 -67.2939      64 -67.6791      65 -67.6018
      66 -68.4623      67 -67.9735      68 -68.0293      69 -68.1660      70 -68.0775
      71 -68.1376      72 -67.2122      73 -67.1855      74 -67.6244      75 -67.5983
      76 -68.3971      77 -67.9231      78 -68.1045      79 -68.1934
```

The point-charge model gives +0.188 eV for the images. Beyond 5.63 Å the 53 far atoms' potentials differ from the model's by +0.100 V, with a scatter of 0.054 V. So E_corr = 0.188 − (+1)(0.100) = +0.088 eV.

E_defect − E_perfect = −968.2238 − (−981.3977) = 13.174 eV.

With the second sampling of k the same atoms gave this.

```
   1 F= -.96819434E+03 E0= -.96819434E+03  d E =-.154183E-16  mag=    -0.0000
```

There the difference is −968.1943 − (−981.3577) = 13.163 eV. The error bar is √(0.011² + 0.054² + 0.001²), which is rounded to 0.06 eV.

Against the pure elements, with E_F = 0, E_f = 13.174 + (0.088) + (−14.594) + (+1)(2.191) = 0.86 ± 0.06 eV. It becomes 0.86 + (0.10) = 0.96 eV when fixed by the rival phases.

##### Charge 0, from As1

VASP printed this energy after each step of the relaxation, in eV, and then these last iterations.

```
   1 F= -.96501489E+03 E0= -.96500954E+03  d E =-.106887E-01  mag=     1.8751
   1 F= -.96568519E+03 E0= -.96568200E+03  d E =-.965685E+03  mag=     1.2855
   2 F= -.96573951E+03 E0= -.96573951E+03  d E =-.965740E+03  mag=     1.0000
   3 F= -.96580395E+03 E0= -.96580395E+03  d E =-.965804E+03  mag=     1.0000
   4 F= -.96583716E+03 E0= -.96583716E+03  d E =-.965837E+03  mag=     1.0000
   5 F= -.96584155E+03 E0= -.96584155E+03  d E =-.965842E+03  mag=     1.0000
   6 F= -.96584478E+03 E0= -.96584478E+03  d E =-.965845E+03  mag=     1.0000
   7 F= -.96583902E+03 E0= -.96583902E+03  d E =-.965839E+03  mag=     1.0000
   8 F= -.96586179E+03 E0= -.96586179E+03  d E =-.965862E+03  mag=     1.0000
   9 F= -.96586618E+03 E0= -.96586618E+03  d E =-.965866E+03  mag=     1.0000
  10 F= -.96587627E+03 E0= -.96587627E+03  d E =-.965876E+03  mag=     1.0000
  11 F= -.96587833E+03 E0= -.96587833E+03  d E =-.965878E+03  mag=     1.0000
  12 F= -.96588586E+03 E0= -.96588586E+03  d E =-.965886E+03  mag=     1.0000
  13 F= -.96588801E+03 E0= -.96588801E+03  d E =-.965888E+03  mag=     1.0000
  14 F= -.96588951E+03 E0= -.96588951E+03  d E =-.965890E+03  mag=     1.0000
  15 F= -.96588855E+03 E0= -.96588855E+03  d E =-.965889E+03  mag=     1.0000
  16 F= -.96588843E+03 E0= -.96588843E+03  d E =-.965888E+03  mag=     1.0000
  17 F= -.96588877E+03 E0= -.96588877E+03  d E =-.965889E+03  mag=     1.0000
  18 F= -.96588808E+03 E0= -.96588808E+03  d E =-.965888E+03  mag=     1.0000
  19 F= -.96589077E+03 E0= -.96589077E+03  d E =-.965891E+03  mag=     1.0000
   1 F= -.96589227E+03 E0= -.96589227E+03  d E =-.351427E-59  mag=     1.0000

       N       E                     dE             d eps       ncg     rms          rms(c)
DAV:   1    -0.965892259037E+03   -0.96589E+03   -0.12335E-04   584   0.262E-02    0.137E-02
DAV:   2    -0.965892263711E+03   -0.46734E-05   -0.34883E-05   584   0.361E-02    0.114E-02
DAV:   3    -0.965892265213E+03   -0.15020E-05   -0.19927E-05   584   0.158E-02
   1 F= -.96589227E+03 E0= -.96589227E+03  d E =-.351427E-59  mag=     1.0000

  free  energy   TOTEN  =      -965.89226521 eV
  energy  without entropy=     -965.89226521  energy(sigma->0) =     -965.89226521
```

It has 3 electrons more than the nominal charges would give. It started from PET-OMat's structure, with the bonds round one or two ions bent to hold the extra charge, slightly shaken. In 21 steps F fell by 0.88 eV, E0 ended at −965.8923 eV, and the largest force ended at 0.044 eV/Å. The cell's moment is 1.00 μB, against 0.00 without the defect. The relaxation and the second sampling of k took 69 min of wall time on 16 CPU cores.

Its atoms are Li 1 to 16, Cr 17 to 32, As 33 to 39 and Br 40 to 79. These are the relaxed atoms nearest to the defect, and any others that moved far, with the moments that VASP found in their spheres.

| Atom | From the defect (Å) | Offset x, y, z (Å) | Moved (Å) | Moment (μB) |
|---|---|---|---|---|
| Cr20 | 2.58 | 2.11 0.19 −1.47 | 0.13 | 3.36 |
| Cr31 | 2.59 | −1.22 −1.76 −1.47 | 0.10 | 3.52 |
| Cr18 | 2.61 | −2.20 0.29 1.37 | 0.06 | −3.49 |
| Cr25 | 2.69 | 1.24 −1.79 1.57 | 0.19 | 3.29 |
| Br76 | 3.38 | −1.00 −1.46 2.88 | 0.14 | 0.02 |
| Br58 | 3.42 | 0.95 −1.58 −2.88 | 0.13 | −0.04 |
| Br70 | 3.42 | −0.03 −3.42 0.06 | 0.12 | −0.05 |
| As35 | 3.54 | 3.18 −1.55 0.06 | 0.12 | −0.28 |
| Br42 | 3.59 | −1.00 2.11 2.73 | 0.15 | 0.01 |
| As33 | 3.65 | −3.32 −1.52 −0.01 | 0.05 | 0.24 |
| Br77 | 3.65 | 2.13 0.12 2.96 | 0.03 | −0.04 |
| Br41 | 3.68 | 3.11 1.98 −0.01 | 0.09 | −0.05 |
| Br64 | 3.78 | 1.06 2.14 −2.93 | 0.20 | 0.00 |
| Br49 | 3.79 | −2.22 0.00 −3.07 | 0.04 | −0.01 |

VASP's levels round the last filled one were these, in eV.

```
 spin component 1
 k-point     1 :       0.2300   -0.2300   -0.2920
  band No.  band energies     occupation
    273       1.9156      1.00000
    274       2.0012      1.00000
    275       2.0111      1.00000
    276       2.0529      1.00000
    277       2.2020      1.00000
    278       2.2393      1.00000
    279       2.7999      0.00000
    280       3.6972      0.00000
    281       3.7114      0.00000
    282       3.8270      0.00000
    283       3.8800      0.00000
    284       3.9528      0.00000
 spin component 2
 k-point     1 :       0.2300   -0.2300   -0.2920
  band No.  band energies     occupation
    272       1.8658      1.00000
    273       1.9196      1.00000
    274       1.9783      1.00000
    275       2.0214      1.00000
    276       2.0851      1.00000
    277       2.2707      1.00000
    278       3.6867      0.00000
    279       3.7929      0.00000
    280       3.8398      0.00000
    281       3.9065      0.00000
    282       3.9470      0.00000
    283       4.0497      0.00000
```

The mean potential at the atoms differs from the perfect cell's so that +0.046 eV is added to each, and the perfect cell's highest filled level, 2.165 eV, is taken away. The shares are from VASP's projections on the atoms.

| Spin | Band | Level (eV) | Filling | Atoms spanned | Largest shares |
|---|---|---|---|---|---|
| up | 278 | 0.12 | 1.00 | 7.1 | Cr31 30%, As33 17%, As34 10% |
| up | 279 | 0.68 | 0.00 | 3.7 | Cr20 36%, Cr25 35%, As35 8% |
| down | 277 | 0.15 | 1.00 | 2.5 | Cr18 61%, Br67 14%, As33 6% |
| down | 278 | 1.57 | 0.00 | 3.1 | Cr26 52%, Cr27 19%, Br56 4% |

E_defect − E_perfect = −965.8923 − (−981.3977) = 15.505 eV.

With the second sampling of k the same atoms gave this.

```
   1 F= -.96586425E+03 E0= -.96586425E+03  d E =-.936227E-18  mag=     1.0000
```

There the difference is −965.8642 − (−981.3577) = 15.493 eV. The error bar is √(0.012² + 0.001²), which is rounded to 0.01 eV.

Against the pure elements, with E_F = 0, E_f = 15.505 + (−14.594) = 0.91 ± 0.01 eV. It becomes 0.91 + (0.10) = 1.01 eV when fixed by the rival phases.

##### Charge 0, another start

VASP printed this energy after each step of the relaxation, in eV, and then these last iterations.

```
   1 F= -.96130843E+03 E0= -.96130837E+03  d E =-.106777E-03  mag=    -1.0002
   1 F= -.96335660E+03 E0= -.96335659E+03  d E =-.963357E+03  mag=    -0.9992
   2 F= -.96439564E+03 E0= -.96439563E+03  d E =-.964396E+03  mag=    -1.0005
   3 F= -.96492852E+03 E0= -.96492852E+03  d E =-.964929E+03  mag=    -0.9996
   4 F= -.96521837E+03 E0= -.96521837E+03  d E =-.965218E+03  mag=    -0.9997
   5 F= -.96533383E+03 E0= -.96533383E+03  d E =-.965334E+03  mag=    -0.9999
   6 F= -.96538887E+03 E0= -.96538887E+03  d E =-.965389E+03  mag=    -0.9997
   7 F= -.96542255E+03 E0= -.96542255E+03  d E =-.965423E+03  mag=    -0.9999
   8 F= -.96543884E+03 E0= -.96543884E+03  d E =-.965439E+03  mag=    -1.0001
   9 F= -.96544645E+03 E0= -.96544645E+03  d E =-.965446E+03  mag=    -1.0000
  10 F= -.96545136E+03 E0= -.96545136E+03  d E =-.965451E+03  mag=    -1.0000
  11 F= -.96545296E+03 E0= -.96545296E+03  d E =-.965453E+03  mag=    -1.0000
  12 F= -.96545383E+03 E0= -.96545383E+03  d E =-.965454E+03  mag=    -1.0000
  13 F= -.96545572E+03 E0= -.96545572E+03  d E =-.965456E+03  mag=    -1.0002
   1 F= -.96545727E+03 E0= -.96545727E+03  d E =-.720532E-13  mag=    -1.0000

       N       E                     dE             d eps       ncg     rms          rms(c)
...
DAV:   5    -0.965460509482E+03   -0.10772E-01   -0.15134E-01  1936   0.104E+00    0.599E-01
DAV:   6    -0.965459909938E+03    0.59954E-03   -0.15745E-02  2096   0.413E-01    0.395E-01
DAV:   7    -0.965458560060E+03    0.13499E-02   -0.78998E-03  2008   0.294E-01    0.240E-01
DAV:   8    -0.965457366222E+03    0.11938E-02   -0.35405E-03  1648   0.176E-01    0.106E-01
DAV:   9    -0.965457331269E+03    0.34953E-04   -0.19259E-03  1488   0.113E-01    0.890E-02
DAV:  10    -0.965457265862E+03    0.65407E-04   -0.11878E-04   656   0.545E-02
   1 F= -.96545727E+03 E0= -.96545727E+03  d E =-.720532E-13  mag=    -1.0000

  free  energy   TOTEN  =      -965.45726586 eV
  energy  without entropy=     -965.45726586  energy(sigma->0) =     -965.45726586
```

It has 3 electrons more than the nominal charges would give. It started from PET-MAD's structure, with the bonds round one or two ions bent to hold the extra charge, slightly shaken. In 15 steps F fell by 4.15 eV, E0 ended at −965.4573 eV, and the largest force ended at 0.033 eV/Å. The cell's moment is −1.00 μB, against 0.00 without the defect. The relaxation and the second sampling of k took 63 min of wall time on 16 CPU cores.

Its atoms are Li 1 to 16, Cr 17 to 32, As 33 to 39 and Br 40 to 79. These are the relaxed atoms nearest to the defect, and any others that moved far, with the moments that VASP found in their spheres.

| Atom | From the defect (Å) | Offset x, y, z (Å) | Moved (Å) | Moment (μB) |
|---|---|---|---|---|
| Cr29 | 2.56 | −2.13 −0.22 1.40 | 0.16 | −3.30 |
| Cr31 | 2.60 | 2.16 −0.27 −1.43 | 0.02 | 3.52 |
| Cr18 | 2.64 | 1.26 1.83 1.42 | 0.17 | −3.50 |
| Cr24 | 2.71 | −1.24 1.77 −1.62 | 0.21 | −3.42 |
| Li2 | 3.30 | −1.30 −2.42 −1.84 | 0.31 | 0.00 |
| Br67 | 3.35 | −0.95 1.53 2.83 | 0.11 | 0.04 |
| Br71 | 3.41 | −0.01 3.41 −0.13 | 0.10 | 0.04 |
| Br49 | 3.46 | 0.99 1.45 −2.98 | 0.12 | −0.02 |
| As34 | 3.55 | −3.19 1.55 −0.11 | 0.17 | 0.33 |
| Br53 | 3.59 | −0.97 −2.13 2.72 | 0.40 | 0.00 |
| As33 | 3.63 | 3.32 1.48 −0.06 | 0.07 | −0.27 |
| Br55 | 3.70 | 0.98 −2.13 −2.87 | 0.14 | 0.00 |
| Br76 | 3.71 | 2.21 −0.02 2.98 | 0.03 | 0.01 |
| Br48 | 3.71 | −2.12 −0.19 −3.05 | 0.05 | 0.03 |
| Li5 | 4.64 | −0.56 −0.52 4.57 | 1.81 | 0.00 |

VASP's levels round the last filled one were these, in eV.

```
 spin component 1
 k-point     1 :       0.2300   -0.2300   -0.2920
  band No.  band energies     occupation
    272       1.8931      1.00000
    273       1.9277      1.00000
    274       2.0175      1.00000
    275       2.0495      1.00000
    276       2.0881      1.00000
    277       2.3418      1.00000
    278       3.7013      0.00000
    279       3.7270      0.00000
    280       3.8353      0.00000
    281       3.8814      0.00000
    282       3.9751      0.00000
    283       4.0455      0.00000
 spin component 2
 k-point     1 :       0.2300   -0.2300   -0.2920
  band No.  band energies     occupation
    273       1.9324      1.00000
    274       1.9959      1.00000
    275       2.0118      1.00000
    276       2.0546      1.00000
    277       2.3017      1.00000
    278       2.5242      1.00000
    279       2.7543      0.00000
    280       3.7154      0.00000
    281       3.8254      0.00000
    282       3.8651      0.00000
    283       3.9231      0.00000
    284       3.9500      0.00000
```

The mean potential at the atoms differs from the perfect cell's so that +0.046 eV is added to each, and the perfect cell's highest filled level, 2.165 eV, is taken away. The shares are from VASP's projections on the atoms.

| Spin | Band | Level (eV) | Filling | Atoms spanned | Largest shares |
|---|---|---|---|---|---|
| up | 277 | 0.22 | 1.00 | 3.7 | Cr31 46%, As33 20%, Br58 8% |
| up | 278 | 1.58 | 0.00 | 3.6 | Cr22 46%, Cr23 25%, Br46 4% |
| down | 277 | 0.18 | 1.00 | 7.4 | As33 28%, As35 17%, Cr18 9% |
| down | 278 | 0.41 | 1.00 | 4.3 | Cr18 39%, As33 26%, Br42 9% |
| down | 279 | 0.64 | 0.00 | 3.7 | Cr29 46%, Cr24 20%, As34 9% |

E_defect − E_perfect = −965.4573 − (−981.3977) = 15.940 eV.

With the second sampling of k the same atoms gave this.

```
   1 F= -.96543348E+03 E0= -.96543348E+03  d E =-.771185E-15  mag=    -0.9999
```

There the difference is −965.4335 − (−981.3577) = 15.924 eV. The error bar is √(0.016² + 0.002²), which is rounded to 0.02 eV.

Against the pure elements, with E_F = 0, E_f = 15.940 + (−14.594) = 1.35 ± 0.02 eV. It becomes 1.35 + (0.10) = 1.45 eV when fixed by the rival phases. The first start shown for this charge has a formation energy lower by 0.435 eV, and that one counts.

##### Charge −1

VASP printed this energy after each step of the relaxation, in eV, and then these last iterations.

```
   1 F= -.96192837E+03 E0= -.96192837E+03  d E =-.811968E-12  mag=    -1.9999
   1 F= -.96279758E+03 E0= -.96279758E+03  d E =-.962798E+03  mag=    -1.9981
   2 F= -.96288014E+03 E0= -.96288014E+03  d E =-.962880E+03  mag=    -2.0000
   3 F= -.96290668E+03 E0= -.96290668E+03  d E =-.962907E+03  mag=    -2.0000
   4 F= -.96292172E+03 E0= -.96292172E+03  d E =-.962922E+03  mag=    -2.0001
   5 F= -.96292580E+03 E0= -.96292580E+03  d E =-.962926E+03  mag=    -2.0000
   6 F= -.96292781E+03 E0= -.96292781E+03  d E =-.962928E+03  mag=    -1.9998
   7 F= -.96292981E+03 E0= -.96292981E+03  d E =-.962930E+03  mag=    -1.9997
   8 F= -.96293098E+03 E0= -.96293098E+03  d E =-.962931E+03  mag=    -1.9999
   9 F= -.96293170E+03 E0= -.96293170E+03  d E =-.962932E+03  mag=    -2.0000
  10 F= -.96293278E+03 E0= -.96293278E+03  d E =-.962933E+03  mag=    -2.0001
   1 F= -.96293281E+03 E0= -.96293281E+03  d E =-.294096E-32  mag=    -2.0000

       N       E                     dE             d eps       ncg     rms          rms(c)
...
DAV:   3    -0.962948084857E+03    0.15374E+00   -0.20945E-01  1756   0.315E+00    0.110E+00
DAV:   4    -0.962928280915E+03    0.19804E-01   -0.14294E-01  1580   0.173E+00    0.452E-01
DAV:   5    -0.962933148722E+03   -0.48678E-02   -0.48133E-02  1960   0.572E-01    0.315E-01
DAV:   6    -0.962933086476E+03    0.62246E-04   -0.41360E-03  1752   0.225E-01    0.210E-01
DAV:   7    -0.962932930193E+03    0.15628E-03   -0.21442E-03  1256   0.152E-01    0.118E-01
DAV:   8    -0.962932805214E+03    0.12498E-03   -0.12664E-03  1280   0.970E-02
   1 F= -.96293281E+03 E0= -.96293281E+03  d E =-.294096E-32  mag=    -2.0000

  free  energy   TOTEN  =      -962.93280521 eV
  energy  without entropy=     -962.93280521  energy(sigma->0) =     -962.93280521
```

It has 4 electrons more than the nominal charges would give. It started from the perfect crystal's positions, with the bonds round one or two ions bent to hold the extra charge, slightly shaken. In 12 steps F fell by 1.00 eV, E0 ended at −962.9328 eV, and the largest force ended at 0.030 eV/Å. The cell's moment is −2.00 μB, against 0.00 without the defect. The relaxation and the second sampling of k took 18 min of wall time on 16 CPU cores.

Its atoms are Li 1 to 16, Cr 17 to 32, As 33 to 39 and Br 40 to 79. These are the relaxed atoms nearest to the defect, and any others that moved far, with the moments that VASP found in their spheres.

| Atom | From the defect (Å) | Offset x, y, z (Å) | Moved (Å) | Moment (μB) |
|---|---|---|---|---|
| Cr31 | 2.58 | 2.15 −0.21 −1.41 | 0.04 | 3.53 |
| Cr29 | 2.60 | −2.11 −0.28 1.50 | 0.11 | −3.55 |
| Cr18 | 2.68 | 1.21 1.89 1.45 | 0.16 | −3.52 |
| Cr24 | 2.71 | −1.24 1.81 −1.60 | 0.20 | −3.54 |
| Li2 | 3.24 | −1.30 −2.38 −1.77 | 0.28 | 0.00 |
| Br67 | 3.38 | −0.91 1.54 2.87 | 0.12 | 0.03 |
| As34 | 3.46 | −3.12 1.49 −0.01 | 0.05 | 0.23 |
| Br49 | 3.48 | 1.00 1.49 −2.98 | 0.10 | −0.02 |
| Br71 | 3.51 | 0.00 3.51 −0.12 | 0.06 | 0.04 |
| As33 | 3.62 | 3.28 1.54 −0.03 | 0.07 | −0.29 |
| Br55 | 3.66 | 0.98 −2.09 −2.84 | 0.14 | 0.00 |
| Br48 | 3.68 | −2.11 −0.20 −3.00 | 0.05 | 0.03 |
| Br76 | 3.70 | 2.21 0.03 2.97 | 0.06 | 0.00 |
| Br70 | 3.76 | 3.17 −2.02 0.08 | 0.03 | −0.07 |

VASP's levels round the last filled one were these, in eV.

```
 spin component 1
 k-point     1 :       0.2300   -0.2300   -0.2920
  band No.  band energies     occupation
    272       1.9067      1.00000
    273       1.9464      1.00000
    274       2.0794      1.00000
    275       2.1445      1.00000
    276       2.2048      1.00000
    277       2.3482      1.00000
    278       3.5951      0.00000
    279       3.7485      0.00000
    280       3.8286      0.00000
    281       3.8784      0.00000
    282       3.9182      0.00000
    283       3.9973      0.00000
 spin component 2
 k-point     1 :       0.2300   -0.2300   -0.2920
  band No.  band energies     occupation
    274       1.9907      1.00000
    275       2.1067      1.00000
    276       2.1805      1.00000
    277       2.3123      1.00000
    278       2.5563      1.00000
    279       2.6605      1.00000
    280       3.6165      0.00000
    281       3.7733      0.00000
    282       3.8408      0.00000
    283       3.8968      0.00000
    284       3.9527      0.00000
    285       4.0303      0.00000
```

The mean potential at the atoms differs from the perfect cell's so that +0.005 eV is added to each, and the perfect cell's highest filled level, 2.165 eV, is taken away. The shares are from VASP's projections on the atoms.

| Spin | Band | Level (eV) | Filling | Atoms spanned | Largest shares |
|---|---|---|---|---|---|
| up | 277 | 0.19 | 1.00 | 4.2 | Cr31 43%, As33 19%, Br58 7% |
| up | 278 | 1.44 | 0.00 | 3.2 | Cr22 51%, Cr23 21%, Br46 4% |
| down | 277 | 0.15 | 1.00 | 10.9 | As33 20%, Cr18 11%, As35 11% |
| down | 278 | 0.40 | 1.00 | 4.3 | Cr18 42%, As33 18%, Br42 10% |
| down | 279 | 0.50 | 1.00 | 4 | Cr29 42%, Cr24 23%, As34 9% |
| down | 280 | 1.46 | 0.00 | 3.3 | Cr26 50%, Cr27 21%, Br56 4% |

VASP's potentials at the atoms were these, in eV.

```
       1 -29.0892       2 -29.4943       3 -29.4470       4 -28.8291       5 -29.0099
       6 -29.4574       7 -29.2472       8 -28.9170       9 -29.0137      10 -29.5566
      11 -29.3036      12 -28.8762      13 -29.1985      14 -29.5000      15 -29.2997
      16 -29.0264      17-158.6769      18-157.4671      19-158.3549      20-158.3890
      21-158.6659      22-158.9397      23-158.7167      24-157.3928      25-158.3087
      26-158.9145      27-158.7175      28-158.6691      29-157.0141      30-158.7062
      31-157.2280      32-158.6460      33 -54.7221      34 -54.7010      35 -55.0712
      36 -55.3404      37 -55.3382      38 -55.3399      39 -55.3502      40 -68.0146
      41 -67.8126      42 -66.9303      43 -67.4051      44 -67.9167      45 -67.6320
      46 -68.3778      47 -67.9226      48 -68.1414      49 -68.2193      50 -68.1780
      51 -68.0114      52 -67.3305      53 -67.3083      54 -67.5484      55 -67.8831
      56 -68.3314      57 -67.9043      58 -67.8143      59 -68.1392      60 -68.1849
      61 -68.0482      62 -67.2931      63 -67.1707      64 -67.7219      65 -67.7198
      66 -67.8711      67 -67.6299      68 -68.1895      69 -68.3644      70 -67.9348
      71 -67.7376      72 -67.2361      73 -67.3617      74 -67.8167      75 -67.7299
      76 -68.1377      77 -67.6803      78 -68.2168      79 -68.3543
```

The point-charge model gives +0.188 eV for the images. Beyond 5.63 Å the 53 far atoms' potentials differ from the model's by +0.060 V, with a scatter of 0.069 V. So E_corr = 0.188 − (−1)(0.060) = +0.248 eV.

E_defect − E_perfect = −962.9328 − (−981.3977) = 18.465 eV.

With the second sampling of k the same atoms gave this.

```
   1 F= -.96289856E+03 E0= -.96289856E+03  d E =-.488079E-14  mag=    -2.0001
```

There the difference is −962.8986 − (−981.3577) = 18.459 eV. The error bar is √(0.006² + 0.069² + 0.001²), which is rounded to 0.07 eV.

Against the pure elements, with E_F = 0, E_f = 18.465 + (0.248) + (−14.594) + (−1)(2.191) = 1.93 ± 0.07 eV. It becomes 1.93 + (0.10) = 2.03 eV when fixed by the rival phases.

##### Its transition levels

Its lowest states cross where E_F = (0.91 − (0.86))/1 = 0.05 eV, from +1 to 0 and E_F = (1.93 − (0.91))/1 = 1.02 eV, from 0 to −1.

#### The As interstitial, from void 8

##### Charge +1

VASP printed this energy after each step of the relaxation, in eV, and then these last iterations.

```
   1 F= -.99272538E+03 E0= -.99272538E+03  d E =-.106142E-58  mag=     2.0002
   1 F= -.99556445E+03 E0= -.99556445E+03  d E =-.995564E+03  mag=     2.0000
   2 F= -.99623655E+03 E0= -.99623655E+03  d E =-.996237E+03  mag=     2.0001
   3 F= -.99649130E+03 E0= -.99649130E+03  d E =-.996491E+03  mag=     2.0000
   4 F= -.99664452E+03 E0= -.99664452E+03  d E =-.996645E+03  mag=     2.0000
   5 F= -.99668982E+03 E0= -.99668982E+03  d E =-.996690E+03  mag=     2.0000
   6 F= -.99674982E+03 E0= -.99674982E+03  d E =-.996750E+03  mag=     2.0000
   7 F= -.99677487E+03 E0= -.99677487E+03  d E =-.996775E+03  mag=     2.0000
   8 F= -.99679392E+03 E0= -.99679392E+03  d E =-.996794E+03  mag=     2.0000
   9 F= -.99680249E+03 E0= -.99680249E+03  d E =-.996802E+03  mag=     1.9999
  10 F= -.99680779E+03 E0= -.99680779E+03  d E =-.996808E+03  mag=     2.0000
  11 F= -.99681363E+03 E0= -.99681363E+03  d E =-.996814E+03  mag=     2.0000
  12 F= -.99681964E+03 E0= -.99681964E+03  d E =-.996820E+03  mag=     2.0000
  13 F= -.99682396E+03 E0= -.99682396E+03  d E =-.996824E+03  mag=     2.0000
  14 F= -.99682636E+03 E0= -.99682636E+03  d E =-.996826E+03  mag=     2.0000
   1 F= -.99682797E+03 E0= -.99682797E+03  d E =-.381950E-89  mag=     2.0000

       N       E                     dE             d eps       ncg     rms          rms(c)
...
DAV:   4    -0.996820578863E+03    0.48530E-01   -0.25074E-01  1704   0.245E+00    0.512E-01
DAV:   5    -0.996828780628E+03   -0.82018E-02   -0.80900E-02  1792   0.769E-01    0.521E-01
DAV:   6    -0.996829018519E+03   -0.23789E-03   -0.79748E-03  2080   0.304E-01    0.362E-01
DAV:   7    -0.996828406590E+03    0.61193E-03   -0.24077E-03  1544   0.230E-01    0.208E-01
DAV:   8    -0.996828048724E+03    0.35787E-03   -0.14572E-03  1272   0.115E-01    0.814E-02
DAV:   9    -0.996827971290E+03    0.77435E-04   -0.46497E-04   752   0.793E-02
   1 F= -.99682797E+03 E0= -.99682797E+03  d E =-.381950E-89  mag=     2.0000

  free  energy   TOTEN  =      -996.82797129 eV
  energy  without entropy=     -996.82797129  energy(sigma->0) =     -996.82797129
```

It has 4 holes more than the nominal charges would give. It started from PET-MAD's structure, with the bonds round one or two ions bent to hold the extra charge, slightly shaken. In 16 steps F fell by 4.10 eV, E0 ended at −996.8280 eV, and the largest force ended at 0.031 eV/Å. The cell's moment is 2.00 μB, against 0.00 without the defect. The relaxation and the second sampling of k took 42 min of wall time on 16 CPU cores.

Its atoms are Li 1 to 16, Cr 17 to 32, As 33 to 41 and Br 42 to 81. These are the relaxed atoms nearest to the defect, and any others that moved far, with the moments that VASP found in their spheres.

| Atom | From the defect (Å) | Offset x, y, z (Å) | Moved (Å) | Moment (μB) |
|---|---|---|---|---|
| As41 (the defect's) | 0.00 | 0.00 0.00 0.00 |  | 0.60 |
| As34 | 2.33 | 0.21 2.08 −1.04 | 0.34 | 0.14 |
| Cr29 | 2.61 | −2.03 1.51 0.62 | 0.14 | −3.08 |
| Li8 | 2.91 | 0.92 −0.50 2.72 | 0.29 | 0.00 |
| Br55 | 3.04 | −1.59 −0.31 2.57 | 0.65 | 0.07 |
| Br63 | 3.06 | 0.00 −2.82 −1.17 | 0.18 | −0.04 |
| Li2 | 3.10 | −1.26 −0.60 −2.77 | 0.26 | 0.00 |
| Br42 | 3.36 | −3.23 −0.24 −0.90 | 0.10 | 0.10 |
| Br72 | 3.44 | 3.28 −0.18 −1.03 | 0.13 | −0.06 |
| Br78 | 3.52 | 2.21 1.83 2.05 | 0.06 | 0.03 |
| Br54 | 3.75 | 2.06 −2.51 1.88 | 0.11 | 0.01 |
| Cr31 | 3.77 | 2.25 1.60 −2.57 | 0.17 | 3.26 |
| Cr18 | 3.93 | 1.20 3.70 0.55 | 0.20 | −2.97 |
| Br69 | 4.02 | −0.94 3.38 1.97 | 0.07 | 0.05 |
| Li5 | 5.26 | −1.38 −0.06 5.08 | 0.58 | 0.00 |

These pairs are much closer than any of their kind in the perfect crystal: As–As at 2.33 Å.

VASP's levels round the last filled one were these, in eV.

```
 spin component 1
 k-point     1 :       0.2300   -0.2300   -0.2920
  band No.  band energies     occupation
    278       2.1610      1.00000
    279       2.2232      1.00000
    280       2.2619      1.00000
    281       2.3154      1.00000
    282       2.3627      1.00000
    283       2.5301      1.00000
    284       3.7951      0.00000
    285       3.9441      0.00000
    286       3.9783      0.00000
    287       4.0267      0.00000
    288       4.1178      0.00000
    289       4.1600      0.00000
 spin component 2
 k-point     1 :       0.2300   -0.2300   -0.2920
  band No.  band energies     occupation
    276       2.0605      1.00000
    277       2.0964      1.00000
    278       2.1979      1.00000
    279       2.2309      1.00000
    280       2.3361      1.00000
    281       2.3536      1.00000
    282       3.2605      0.00000
    283       3.4625      0.00000
    284       3.6735      0.00000
    285       3.6983      0.00000
    286       3.8008      0.00000
    287       3.9792      0.00000
```

The mean potential at the atoms differs from the perfect cell's so that −0.090 eV is added to each, and the perfect cell's highest filled level, 2.165 eV, is taken away. The shares are from VASP's projections on the atoms.

| Spin | Band | Level (eV) | Filling | Atoms spanned | Largest shares |
|---|---|---|---|---|---|
| up | 282 | 0.11 | 1.00 | 12.6 | As39 18%, As38 15%, Cr22 7% |
| up | 283 | 0.27 | 1.00 | 8.2 | As41 30%, As34 12%, Cr18 7% |
| up | 284 | 1.54 | 0.00 | 4.4 | Cr30 36%, Cr31 30%, Br79 3% |
| down | 281 | 0.10 | 1.00 | 12.5 | As37 20%, As40 13%, Cr26 8% |
| down | 282 | 1.00 | 0.00 | 7.4 | Cr29 23%, Cr24 21%, As41 14% |
| down | 283 | 1.21 | 0.00 | 7.2 | Cr18 26%, As41 20%, Cr24 12% |
| down | 284 | 1.42 | 0.00 | 4.6 | Cr18 42%, Cr24 15%, Cr19 9% |
| down | 285 | 1.44 | 0.00 | 4.1 | Cr24 46%, As35 8%, Cr18 8% |

VASP's potentials at the atoms were these, in eV.

```
       1 -28.6724       2 -29.3869       3 -29.1097       4 -28.6794       5 -28.8600
       6 -29.1387       7 -29.0241       8 -29.0329       9 -28.6678      10 -29.1125
      11 -29.0526      12 -28.7042      13 -28.7474      14 -29.1911      15 -29.0685
      16 -28.5784      17-158.2817      18-159.0886      19-158.5709      20-158.4120
      21-158.2588      22-158.5230      23-158.3106      24-159.0830      25-158.4052
      26-158.5375      27-158.3346      28-158.2001      29-158.7959      30-158.7319
      31-158.3753      32-158.2644      33 -55.1535      34 -55.9929      35 -55.4163
      36 -55.0995      37 -54.8959      38 -54.9211      39 -54.9321      40 -54.9999
      41 -56.2650      42 -68.0791      43 -67.8243      44 -67.2697      45 -66.9883
      46 -67.5217      47 -67.4762      48 -67.9869      49 -67.5101      50 -68.1358
      51 -68.1169      52 -67.8007      53 -67.6154      54 -67.0259      55 -67.2898
      56 -67.8896      57 -67.4705      58 -67.9355      59 -67.5352      60 -67.9564
      61 -68.1350      62 -67.8045      63 -67.9260      64 -66.9167      65 -67.0009
      66 -67.4583      67 -67.4036      68 -68.1865      69 -67.7601      70 -67.8435
      71 -67.9636      72 -67.9006      73 -67.9357      74 -67.0115      75 -66.9562
      76 -67.4212      77 -67.4091      78 -68.1102      79 -67.6381      80 -67.8663
      81 -67.9803
```

The point-charge model gives +0.188 eV for the images. Beyond 5.63 Å the 48 far atoms' potentials differ from the model's by −0.107 V, with a scatter of 0.071 V. So E_corr = 0.188 − (+1)(−0.107) = +0.295 eV.

E_defect − E_perfect = −996.8280 − (−981.3977) = −15.430 eV.

With the second sampling of k the same atoms gave this.

```
   1 F= -.99679127E+03 E0= -.99679127E+03  d E =-.182107E-17  mag=     2.0000
```

There the difference is −996.7913 − (−981.3577) = −15.434 eV. The error bar is √(0.003² + 0.071² + 0.001²), which is rounded to 0.07 eV.

Against the pure elements, with E_F = 0, E_f = −15.430 + (0.295) − (−14.594) + (+1)(2.191) = 1.65 ± 0.07 eV. It becomes 1.65 − (0.10) = 1.55 eV when fixed by the rival phases.

##### Charge 0, from void 4

VASP printed this energy after each step of the relaxation, in eV, and then these last iterations.

```
   1 F= -.99361917E+03 E0= -.99361917E+03  d E =-.660928E-30  mag=     1.0000
   1 F= -.99383278E+03 E0= -.99383278E+03  d E =-.993833E+03  mag=     1.0000
   2 F= -.99388450E+03 E0= -.99388450E+03  d E =-.993884E+03  mag=     1.0000
   3 F= -.99390825E+03 E0= -.99390825E+03  d E =-.993908E+03  mag=     0.9999
   4 F= -.99392225E+03 E0= -.99392225E+03  d E =-.993922E+03  mag=     1.0000
   5 F= -.99392792E+03 E0= -.99392792E+03  d E =-.993928E+03  mag=     1.0001
   6 F= -.99393076E+03 E0= -.99393076E+03  d E =-.993931E+03  mag=     1.0000
   1 F= -.99393209E+03 E0= -.99393209E+03  d E =-.137195E-16  mag=     1.0000

       N       E                     dE             d eps       ncg     rms          rms(c)
...
DAV:   3    -0.993974803660E+03    0.31685E+00   -0.41676E-01  1888   0.400E+00    0.173E+00
DAV:   4    -0.993920645187E+03    0.54158E-01   -0.36409E-01  1712   0.264E+00    0.632E-01
DAV:   5    -0.993931300057E+03   -0.10655E-01   -0.98495E-02  1976   0.840E-01    0.617E-01
DAV:   6    -0.993932247099E+03   -0.94704E-03   -0.91150E-03  2096   0.332E-01    0.408E-01
DAV:   7    -0.993931992694E+03    0.25440E-03   -0.47146E-03  1808   0.298E-01    0.226E-01
DAV:   8    -0.993932089400E+03   -0.96706E-04   -0.15222E-03  1400   0.101E-01
   1 F= -.99393209E+03 E0= -.99393209E+03  d E =-.137195E-16  mag=     1.0000

  free  energy   TOTEN  =      -993.93208940 eV
  energy  without entropy=     -993.93208940  energy(sigma->0) =     -993.93208940
```

It has 3 holes more than the nominal charges would give. It started from PET-OMat's structure, slightly shaken. In 8 steps F fell by 0.31 eV, E0 ended at −993.9321 eV, and the largest force ended at 0.036 eV/Å. The cell's moment is 1.00 μB, against 0.00 without the defect. The relaxation and the second sampling of k took 27 min of wall time on 16 CPU cores.

Its atoms are Li 1 to 16, Cr 17 to 32, As 33 to 41 and Br 42 to 81. These are the relaxed atoms nearest to the defect, and any others that moved far, with the moments that VASP found in their spheres.

| Atom | From the defect (Å) | Offset x, y, z (Å) | Moved (Å) | Moment (μB) |
|---|---|---|---|---|
| As41 (the defect's) | 0.00 | 0.00 0.00 0.00 |  | 0.47 |
| As34 | 2.32 | 0.58 1.86 −1.26 | 0.54 | 0.10 |
| Cr29 | 2.48 | −2.11 1.13 0.67 | 0.41 | −3.18 |
| Li8 | 2.79 | 0.96 −0.70 2.53 | 0.37 | 0.01 |
| Li2 | 2.99 | −1.06 −0.82 −2.68 | 0.16 | 0.01 |
| Br55 | 3.10 | −1.60 −0.59 2.59 | 0.82 | 0.04 |
| Br63 | 3.23 | 0.13 −3.00 −1.20 | 0.12 | −0.05 |
| Br42 | 3.42 | −3.24 −0.59 −0.92 | 0.30 | 0.09 |
| Br78 | 3.48 | 2.36 1.62 1.98 | 0.08 | 0.03 |
| Br72 | 3.63 | 3.42 −0.39 −1.13 | 0.15 | −0.07 |
| Br69 | 3.67 | −0.82 3.04 1.89 | 0.16 | 0.06 |
| Cr18 | 3.76 | 1.34 3.48 0.46 | 0.19 | −3.07 |
| Cr31 | 3.95 | 2.49 1.39 −2.73 | 0.30 | 3.16 |
| Br54 | 3.96 | 2.19 −2.74 1.84 | 0.13 | 0.01 |
| Li5 | 5.21 | −1.22 −0.31 5.05 | 0.63 | 0.00 |

These pairs are much closer than any of their kind in the perfect crystal: As–As at 2.32 Å.

VASP's levels round the last filled one were these, in eV.

```
 spin component 1
 k-point     1 :       0.2300   -0.2300   -0.2920
  band No.  band energies     occupation
    278       2.1699      1.00000
    279       2.1971      1.00000
    280       2.2503      1.00000
    281       2.2662      1.00000
    282       2.3823      1.00000
    283       2.7800      1.00000
    284       3.8732      0.00000
    285       3.9699      0.00000
    286       4.0094      0.00000
    287       4.0643      0.00000
    288       4.1472      0.00000
    289       4.2022      0.00000
 spin component 2
 k-point     1 :       0.2300   -0.2300   -0.2920
  band No.  band energies     occupation
    277       2.1146      1.00000
    278       2.1353      1.00000
    279       2.2306      1.00000
    280       2.2468      1.00000
    281       2.2978      1.00000
    282       2.6888      1.00000
    283       3.6222      0.00000
    284       3.7353      0.00000
    285       3.8855      0.00000
    286       3.9019      0.00000
    287       3.9634      0.00000
    288       4.0725      0.00000
```

The mean potential at the atoms differs from the perfect cell's so that −0.112 eV is added to each, and the perfect cell's highest filled level, 2.165 eV, is taken away. The shares are from VASP's projections on the atoms.

| Spin | Band | Level (eV) | Filling | Atoms spanned | Largest shares |
|---|---|---|---|---|---|
| up | 282 | 0.11 | 1.00 | 8.4 | As41 29%, Cr31 14%, Cr29 8% |
| up | 283 | 0.50 | 1.00 | 7.6 | As41 28%, As34 17%, Cr18 9% |
| up | 284 | 1.60 | 0.00 | 3.4 | Cr22 49%, Cr23 21%, Br48 4% |
| down | 282 | 0.41 | 1.00 | 10.1 | Cr29 18%, As33 15%, Cr24 10% |
| down | 283 | 1.35 | 0.00 | 6.2 | As41 28%, Cr18 27%, Cr29 5% |
| down | 284 | 1.46 | 0.00 | 3.9 | Cr18 48%, Cr24 12%, Cr19 6% |

E_defect − E_perfect = −993.9321 − (−981.3977) = −12.534 eV.

With the second sampling of k the same atoms gave this.

```
   1 F= -.99389546E+03 E0= -.99389546E+03  d E =-.331561E-25  mag=     1.0000
```

There the difference is −993.8955 − (−981.3577) = −12.538 eV. The error bar is √(0.003² + 0.002²), which is rounded to 0.01 eV.

Against the pure elements, with E_F = 0, E_f = −12.534 − (−14.594) = 2.06 ± 0.01 eV. It becomes 2.06 − (0.10) = 1.96 eV when fixed by the rival phases.

##### Charge 0, another start

VASP printed this energy after each step of the relaxation, in eV, and then these last iterations.

```
   1 F= -.99013148E+03 E0= -.99013148E+03  d E =-.119634E-16  mag=     1.0000
   1 F= -.99277040E+03 E0= -.99277040E+03  d E =-.992770E+03  mag=     1.0014
   2 F= -.99304357E+03 E0= -.99304357E+03  d E =-.993044E+03  mag=     1.0001
   3 F= -.99315600E+03 E0= -.99315600E+03  d E =-.993156E+03  mag=     0.9999
   4 F= -.99317803E+03 E0= -.99317803E+03  d E =-.993178E+03  mag=     1.0000
   5 F= -.99318531E+03 E0= -.99318531E+03  d E =-.993185E+03  mag=     1.0000
   6 F= -.99318915E+03 E0= -.99318915E+03  d E =-.993189E+03  mag=     1.0001
   7 F= -.99319052E+03 E0= -.99319052E+03  d E =-.993191E+03  mag=     0.9998
   8 F= -.99318981E+03 E0= -.99318981E+03  d E =-.993190E+03  mag=     0.9998
   9 F= -.99319055E+03 E0= -.99319055E+03  d E =-.993191E+03  mag=     1.0000
  10 F= -.99319225E+03 E0= -.99319225E+03  d E =-.993192E+03  mag=     0.9998
  11 F= -.99319239E+03 E0= -.99319239E+03  d E =-.993192E+03  mag=     0.9997
   1 F= -.99319237E+03 E0= -.99319237E+03  d E =-.414392E-80  mag=     1.0000

       N       E                     dE             d eps       ncg     rms          rms(c)
...
DAV:   2    -0.993259951072E+03    0.13345E-01   -0.35793E-01  1608   0.270E+00    0.158E+00
DAV:   3    -0.993206305032E+03    0.53646E-01   -0.55042E-02  1864   0.160E+00    0.806E-01
DAV:   4    -0.993189887093E+03    0.16418E-01   -0.76071E-02  1640   0.135E+00    0.288E-01
DAV:   5    -0.993192488358E+03   -0.26013E-02   -0.27942E-02  1856   0.476E-01    0.291E-01
DAV:   6    -0.993192524835E+03   -0.36477E-04   -0.23746E-03  1520   0.187E-01    0.192E-01
DAV:   7    -0.993192366206E+03    0.15863E-03   -0.55688E-04   848   0.115E-01
   1 F= -.99319237E+03 E0= -.99319237E+03  d E =-.414392E-80  mag=     1.0000

  free  energy   TOTEN  =      -993.19236621 eV
  energy  without entropy=     -993.19236621  energy(sigma->0) =     -993.19236621
```

It has 3 holes more than the nominal charges would give. It started from PET-MAD's structure, slightly shaken. In 13 steps F fell by 3.06 eV, E0 ended at −993.1924 eV, and the largest force ended at 0.060 eV/Å. The cell's moment is 1.00 μB, against 0.00 without the defect. The relaxation and the second sampling of k took 19 min of wall time on 16 CPU cores.

Its atoms are Li 1 to 16, Cr 17 to 32, As 33 to 41 and Br 42 to 81. These are the relaxed atoms nearest to the defect, and any others that moved far, with the moments that VASP found in their spheres.

| Atom | From the defect (Å) | Offset x, y, z (Å) | Moved (Å) | Moment (μB) |
|---|---|---|---|---|
| As41 (the defect's) | 0.00 | 0.00 0.00 0.00 |  | 0.49 |
| Cr29 | 2.47 | −1.77 1.68 −0.35 | 0.32 | −3.07 |
| As34 | 2.55 | 0.39 1.84 −1.72 | 0.22 | 0.17 |
| Br55 | 2.57 | −1.05 −0.99 2.13 | 0.87 | 0.08 |
| Li8 | 2.65 | 1.46 −0.70 2.10 | 0.19 | 0.01 |
| Br63 | 3.35 | 0.25 −2.86 −1.73 | 0.06 | −0.06 |
| Br42 | 3.36 | −2.91 −0.27 −1.65 | 0.09 | 0.07 |
| Br78 | 3.37 | 2.49 1.76 1.43 | 0.12 | 0.04 |
| Li2 | 3.57 | −0.97 −0.58 −3.39 | 0.19 | 0.00 |
| Br69 | 3.66 | −0.69 3.36 1.26 | 0.09 | 0.04 |
| Cr18 | 3.82 | 1.43 3.54 −0.16 | 0.12 | −3.06 |
| Br72 | 3.84 | 3.47 −0.33 −1.60 | 0.03 | −0.07 |
| Br54 | 3.88 | 2.47 −2.73 1.22 | 0.05 | 0.01 |
| Cr31 | 4.24 | 2.47 1.44 −3.14 | 0.07 | 3.19 |
| Li5 | 4.75 | −0.87 −0.34 4.66 | 0.81 | 0.00 |
| As35 | 4.87 | −2.93 3.42 −1.84 | 0.34 | 0.20 |

These pairs are much closer than any of their kind in the perfect crystal: As–As at 2.55 Å and Br–As at 2.57 Å.

VASP's levels round the last filled one were these, in eV.

```
 spin component 1
 k-point     1 :       0.2300   -0.2300   -0.2920
  band No.  band energies     occupation
    278       2.1528      1.00000
    279       2.2103      1.00000
    280       2.2451      1.00000
    281       2.2751      1.00000
    282       2.5235      1.00000
    283       2.8947      1.00000
    284       3.8648      0.00000
    285       3.9164      0.00000
    286       4.0181      0.00000
    287       4.0455      0.00000
    288       4.1144      0.00000
    289       4.1358      0.00000
 spin component 2
 k-point     1 :       0.2300   -0.2300   -0.2920
  band No.  band energies     occupation
    277       2.1255      1.00000
    278       2.1854      1.00000
    279       2.2262      1.00000
    280       2.2571      1.00000
    281       2.2892      1.00000
    282       3.0974      1.00000
    283       3.7640      0.00000
    284       3.8784      0.00000
    285       3.8875      0.00000
    286       3.9335      0.00000
    287       3.9854      0.00000
    288       4.0551      0.00000
```

The mean potential at the atoms differs from the perfect cell's so that −0.102 eV is added to each, and the perfect cell's highest filled level, 2.165 eV, is taken away. The shares are from VASP's projections on the atoms.

| Spin | Band | Level (eV) | Filling | Atoms spanned | Largest shares |
|---|---|---|---|---|---|
| up | 282 | 0.26 | 1.00 | 7.3 | As41 31%, As35 14%, Br55 9% |
| up | 283 | 0.63 | 1.00 | 5.4 | As41 39%, Br55 11%, As34 10% |
| up | 284 | 1.60 | 0.00 | 3.3 | Cr22 51%, Cr23 20%, Br48 4% |
| down | 282 | 0.83 | 1.00 | 6.8 | As35 29%, As41 17%, Cr24 12% |
| down | 283 | 1.50 | 0.00 | 8.7 | Cr24 23%, Cr29 15%, As41 12% |

E_defect − E_perfect = −993.1924 − (−981.3977) = −11.795 eV.

With the second sampling of k the same atoms gave this.

```
   1 F= -.99315876E+03 E0= -.99315876E+03  d E =-.879479E-23  mag=     1.0000
```

There the difference is −993.1588 − (−981.3577) = −11.801 eV. The error bar is √(0.006² + 0.001²), which is rounded to 0.01 eV.

Against the pure elements, with E_F = 0, E_f = −11.795 − (−14.594) = 2.80 ± 0.01 eV. It becomes 2.80 − (0.10) = 2.70 eV when fixed by the rival phases. The first start shown for this charge has a formation energy lower by 0.740 eV, and that one counts.

##### Charge −1

VASP printed this energy after each step of the relaxation, in eV, and then these last iterations.

```
   1 F= -.98646642E+03 E0= -.98646090E+03  d E =-.110454E-01  mag=     0.0000
   1 F= -.98898788E+03 E0= -.98898335E+03  d E =-.988988E+03  mag=     0.0000
   2 F= -.98893770E+03 E0= -.98893770E+03  d E =-.988938E+03  mag=    -0.0000
   3 F= -.98938842E+03 E0= -.98938842E+03  d E =-.989388E+03  mag=     0.0000
   4 F= -.98960827E+03 E0= -.98960827E+03  d E =-.989608E+03  mag=     0.0000
   5 F= -.98964706E+03 E0= -.98964706E+03  d E =-.989647E+03  mag=     0.0000
   6 F= -.98962321E+03 E0= -.98962321E+03  d E =-.989623E+03  mag=    -0.0000
   7 F= -.98969418E+03 E0= -.98969418E+03  d E =-.989694E+03  mag=     0.0000
   8 F= -.98971367E+03 E0= -.98971367E+03  d E =-.989714E+03  mag=    -0.0000
   9 F= -.98974385E+03 E0= -.98974385E+03  d E =-.989744E+03  mag=    -0.0000
  10 F= -.98974157E+03 E0= -.98974157E+03  d E =-.989742E+03  mag=    -0.0000
  11 F= -.98975777E+03 E0= -.98975777E+03  d E =-.989758E+03  mag=    -0.0000
  12 F= -.98975004E+03 E0= -.98975004E+03  d E =-.989750E+03  mag=    -0.0000
  13 F= -.98976208E+03 E0= -.98976208E+03  d E =-.989762E+03  mag=     0.0000
  14 F= -.98975136E+03 E0= -.98975136E+03  d E =-.989751E+03  mag=    -0.0000
  15 F= -.98976452E+03 E0= -.98976452E+03  d E =-.989765E+03  mag=    -0.0000
  16 F= -.98975899E+03 E0= -.98975899E+03  d E =-.989759E+03  mag=    -0.0000
  17 F= -.98976548E+03 E0= -.98976548E+03  d E =-.989765E+03  mag=    -0.0000
  18 F= -.98976630E+03 E0= -.98976630E+03  d E =-.989766E+03  mag=    -0.0000
  19 F= -.98976760E+03 E0= -.98976760E+03  d E =-.989768E+03  mag=     0.0000
  20 F= -.98976895E+03 E0= -.98976895E+03  d E =-.989769E+03  mag=    -0.0000
  21 F= -.98976882E+03 E0= -.98976882E+03  d E =-.989769E+03  mag=    -0.0000
  22 F= -.98977075E+03 E0= -.98977075E+03  d E =-.989771E+03  mag=     0.0000
  23 F= -.98976858E+03 E0= -.98976858E+03  d E =-.989769E+03  mag=    -0.0000
  24 F= -.98977514E+03 E0= -.98977514E+03  d E =-.989775E+03  mag=    -0.0000
  25 F= -.98976820E+03 E0= -.98976820E+03  d E =-.989768E+03  mag=     0.0000
  26 F= -.98977772E+03 E0= -.98977772E+03  d E =-.989778E+03  mag=     0.0000
  27 F= -.98976696E+03 E0= -.98976696E+03  d E =-.989767E+03  mag=     0.0000
  28 F= -.98977978E+03 E0= -.98977978E+03  d E =-.989780E+03  mag=     0.0000
  29 F= -.98977053E+03 E0= -.98977053E+03  d E =-.989771E+03  mag=     0.0000
  30 F= -.98978020E+03 E0= -.98978020E+03  d E =-.989780E+03  mag=     0.0000
  31 F= -.98976933E+03 E0= -.98976933E+03  d E =-.989769E+03  mag=    -0.0000
   1 F= -.98977073E+03 E0= -.98977073E+03  d E =-.274306E-18  mag=    -0.0000

       N       E                     dE             d eps       ncg     rms          rms(c)
DAV:   1    -0.989770720124E+03   -0.98977E+03   -0.21724E-04   640   0.482E-02    0.294E-02
DAV:   2    -0.989770727197E+03   -0.70736E-05   -0.63574E-05   640   0.447E-02    0.254E-02
DAV:   3    -0.989770729686E+03   -0.24893E-05   -0.34307E-05   640   0.233E-02
   1 F= -.98977073E+03 E0= -.98977073E+03  d E =-.274306E-18  mag=    -0.0000

  free  energy   TOTEN  =      -989.77072969 eV
  energy  without entropy=     -989.77072969  energy(sigma->0) =     -989.77072969
```

It has 2 holes more than the nominal charges would give. It started from PET-MAD's structure, with the bonds round one or two ions bent to hold the extra charge, slightly shaken. In 33 steps F fell by 3.30 eV, E0 ended at −989.7707 eV, and the largest force ended at 0.131 eV/Å. The cell's moment is 0.00 μB, against 0.00 without the defect. The relaxation and the second sampling of k took 120 min of wall time on 16 CPU cores.

Its atoms are Li 1 to 16, Cr 17 to 32, As 33 to 41 and Br 42 to 81. These are the relaxed atoms nearest to the defect, and any others that moved far, with the moments that VASP found in their spheres.

| Atom | From the defect (Å) | Offset x, y, z (Å) | Moved (Å) | Moment (μB) |
|---|---|---|---|---|
| As41 (the defect's) | 0.00 | 0.00 0.00 0.00 |  | 0.48 |
| As34 | 2.36 | 0.30 1.86 −1.42 | 0.29 | 0.11 |
| Cr29 | 2.52 | −1.92 1.63 0.02 | 0.31 | −3.17 |
| Li8 | 2.71 | 1.11 −0.71 2.37 | 0.25 | 0.00 |
| Br55 | 2.87 | −1.39 −0.73 2.40 | 0.76 | 0.06 |
| Li2 | 3.14 | −0.99 −0.54 −2.93 | 0.11 | 0.00 |
| Br63 | 3.25 | 0.15 −2.92 −1.42 | 0.07 | −0.06 |
| Br42 | 3.35 | −3.08 −0.32 −1.30 | 0.10 | 0.07 |
| Br78 | 3.50 | 2.53 1.44 1.93 | 0.36 | −0.01 |
| Br72 | 3.66 | 3.39 −0.38 −1.31 | 0.08 | −0.07 |
| Br69 | 3.72 | −0.79 3.21 1.71 | 0.08 | 0.04 |
| Cr18 | 3.77 | 1.33 3.51 0.23 | 0.18 | −3.53 |
| Br54 | 3.90 | 2.30 −2.72 1.57 | 0.05 | 0.00 |
| Cr31 | 3.96 | 2.38 1.44 −2.82 | 0.12 | 3.27 |
| As35 | 4.81 | −3.09 3.37 −1.50 | 0.35 | 0.20 |
| Li5 | 4.97 | −1.13 −0.34 4.82 | 0.63 | 0.00 |

These pairs are much closer than any of their kind in the perfect crystal: As–As at 2.36 Å and Br–As at 2.87 Å.

VASP's levels round the last filled one were these, in eV.

```
 spin component 1
 k-point     1 :       0.2300   -0.2300   -0.2920
  band No.  band energies     occupation
    278       2.1797      1.00000
    279       2.2265      1.00000
    280       2.2759      1.00000
    281       2.3663      1.00000
    282       2.5813      1.00000
    283       3.0759      1.00000
    284       3.8072      0.00000
    285       3.9587      0.00000
    286       3.9870      0.00000
    287       4.0495      0.00000
    288       4.0848      0.00000
    289       4.1277      0.00000
 spin component 2
 k-point     1 :       0.2300   -0.2300   -0.2920
  band No.  band energies     occupation
    278       2.1782      1.00000
    279       2.1974      1.00000
    280       2.3369      1.00000
    281       2.4810      1.00000
    282       2.9866      1.00000
    283       3.3635      1.00000
    284       3.6366      0.00000
    285       3.8354      0.00000
    286       3.9229      0.00000
    287       3.9936      0.00000
    288       4.0716      0.00000
    289       4.1384      0.00000
```

The mean potential at the atoms differs from the perfect cell's so that −0.143 eV is added to each, and the perfect cell's highest filled level, 2.165 eV, is taken away. The shares are from VASP's projections on the atoms.

| Spin | Band | Level (eV) | Filling | Atoms spanned | Largest shares |
|---|---|---|---|---|---|
| up | 282 | 0.27 | 1.00 | 6 | As41 35%, Br55 13%, Cr31 10% |
| up | 283 | 0.77 | 1.00 | 6.6 | As41 33%, As34 15%, Cr31 7% |
| up | 284 | 1.50 | 0.00 | 3.1 | Cr22 53%, Cr23 17%, Br48 5% |
| down | 281 | 0.17 | 1.00 | 7.8 | As33 23%, Cr18 21%, As36 14% |
| down | 282 | 0.68 | 1.00 | 2 | Cr18 70%, Br73 8%, Br78 8% |
| down | 283 | 1.06 | 1.00 | 6.9 | As35 28%, Cr29 18%, As41 11% |
| down | 284 | 1.33 | 0.00 | 6 | Cr24 33%, Cr29 16%, As41 13% |

VASP's potentials at the atoms were these, in eV.

```
       1 -28.8717       2 -29.4600       3 -29.2224       4 -28.8124       5 -28.7146
       6 -29.3021       7 -29.1546       8 -28.5796       9 -28.7931      10 -29.2911
      11 -29.1031      12 -28.7704      13 -28.9448      14 -29.0201      15 -29.0318
      16 -28.8072      17-158.4464      18-156.7458      19-158.1944      20-158.1869
      21-158.4392      22-158.6400      23-158.4925      24-158.6318      25-158.2224
      26-158.7117      27-158.5186      28-158.3063      29-158.0579      30-158.6169
      31-158.1301      32-158.4415      33 -54.8316      34 -55.3876      35 -54.6663
      36 -54.9581      37 -55.0738      38 -55.0953      39 -55.0995      40 -55.1221
      41 -55.6476      42 -67.9270      43 -67.7522      44 -67.0666      45 -67.1809
      46 -67.6390      47 -67.5293      48 -68.1483      49 -67.7124      50 -67.9701
      51 -68.0108      52 -67.9586      53 -67.8441      54 -67.0878      55 -66.6837
      56 -67.5985      57 -67.5325      58 -68.1714      59 -67.7087      60 -67.9530
      61 -68.0420      62 -67.9944      63 -67.9243      64 -67.0878      65 -66.9315
      66 -67.5160      67 -67.4412      68 -67.9616      69 -67.4140      70 -68.0192
      71 -68.1802      72 -67.8186      73 -67.2405      74 -67.1066      75 -67.1882
      76 -67.6330      77 -67.5253      78 -67.3649      79 -67.5835      80 -67.9642
      81 -68.1403
```

Cr18, 3.8 Å away, lies 1.8 V from the far atoms' median, and its moment has gone from −3.12 to −3.53 μB, so it holds a carrier. So the alignment leaves out Br44.

The point-charge model gives +0.188 eV for the images. Beyond 5.63 Å the 47 remaining far atoms' potentials differ from the model's by −0.143 V, with a scatter of 0.070 V. So E_corr = 0.188 − (−1)(−0.143) = +0.045 eV.

E_defect − E_perfect = −989.7707 − (−981.3977) = −8.373 eV.

With the second sampling of k the same atoms gave this.

```
   1 F= -.98973943E+03 E0= -.98973943E+03  d E =-.109913E-13  mag=    -0.0000
```

There the difference is −989.7394 − (−981.3577) = −8.382 eV. The error bar is √(0.009² + 0.070² + 0.015²), which is rounded to 0.07 eV.

Against the pure elements, with E_F = 0, E_f = −8.373 + (0.045) − (−14.594) + (−1)(2.191) = 4.07 ± 0.07 eV. It becomes 4.07 − (0.10) = 3.97 eV when fixed by the rival phases.

##### Charge −2

VASP printed this energy after each step of the relaxation, in eV, and then these last iterations.

```
   1 F= -.98363611E+03 E0= -.98363611E+03  d E =-.430499E-05  mag=    -0.9954
   1 F= -.98579107E+03 E0= -.98579107E+03  d E =-.985791E+03  mag=    -1.0003
   2 F= -.98614405E+03 E0= -.98614405E+03  d E =-.986144E+03  mag=    -1.0001
   3 F= -.98625722E+03 E0= -.98625722E+03  d E =-.986257E+03  mag=    -0.9997
   4 F= -.98628913E+03 E0= -.98628913E+03  d E =-.986289E+03  mag=    -1.0001
   5 F= -.98630632E+03 E0= -.98630632E+03  d E =-.986306E+03  mag=    -1.0001
   6 F= -.98631544E+03 E0= -.98631544E+03  d E =-.986315E+03  mag=    -1.0000
   7 F= -.98632195E+03 E0= -.98632195E+03  d E =-.986322E+03  mag=    -1.0001
   8 F= -.98632796E+03 E0= -.98632796E+03  d E =-.986328E+03  mag=    -1.0000
   9 F= -.98633167E+03 E0= -.98633167E+03  d E =-.986332E+03  mag=    -1.0000
  10 F= -.98633312E+03 E0= -.98633312E+03  d E =-.986333E+03  mag=    -1.0000
   1 F= -.98633409E+03 E0= -.98633409E+03  d E =-.751682E-37  mag=    -1.0000
   1 F= -.98628901E+03 E0= -.98628901E+03  d E =-.491438E-20  mag=    -0.9997
   1 F= -.98633299E+03 E0= -.98633299E+03  d E =-.823756E-27  mag=    -1.0000

       N       E                     dE             d eps       ncg     rms          rms(c)
...
DAV:  11    -0.986325548278E+03   -0.12211E-01   -0.43500E-02  2048   0.681E-01    0.784E-01
DAV:  12    -0.986329897889E+03   -0.43496E-02   -0.21271E-02  1896   0.439E-01    0.458E-01
DAV:  13    -0.986331783970E+03   -0.18861E-02   -0.86404E-03  1920   0.313E-01    0.299E-01
DAV:  14    -0.986332603112E+03   -0.81914E-03   -0.48778E-03  1840   0.225E-01    0.162E-01
DAV:  15    -0.986332900745E+03   -0.29763E-03   -0.22265E-03  1520   0.140E-01    0.858E-02
DAV:  16    -0.986332990021E+03   -0.89275E-04   -0.61172E-04   856   0.949E-02
   1 F= -.98633299E+03 E0= -.98633299E+03  d E =-.823756E-27  mag=    -1.0000

  free  energy   TOTEN  =      -986.33299002 eV
  energy  without entropy=     -986.33299002  energy(sigma->0) =     -986.33299002
```

It has 1 hole more than the nominal charges would give. It started from PET-MAD's structure, with the bonds round one or two ions bent to hold the extra charge, slightly shaken. In 14 steps F fell by 2.70 eV, E0 ended at −986.3330 eV, and the largest force ended at 0.083 eV/Å. The cell's moment is −1.00 μB, against 0.00 without the defect. The relaxation and the second sampling of k took 47 min of wall time on 16 CPU cores.

Its atoms are Li 1 to 16, Cr 17 to 32, As 33 to 41 and Br 42 to 81. These are the relaxed atoms nearest to the defect, and any others that moved far, with the moments that VASP found in their spheres.

| Atom | From the defect (Å) | Offset x, y, z (Å) | Moved (Å) | Moment (μB) |
|---|---|---|---|---|
| As41 (the defect's) | 0.00 | 0.00 0.00 0.00 |  | 0.47 |
| As34 | 2.38 | 0.31 1.84 −1.48 | 0.32 | 0.10 |
| Cr29 | 2.48 | −1.91 1.59 −0.03 | 0.33 | −3.12 |
| Li8 | 2.73 | 1.21 −0.76 2.32 | 0.19 | 0.00 |
| Br55 | 2.81 | −1.30 −0.94 2.31 | 0.73 | 0.05 |
| Li2 | 3.15 | −0.98 −0.59 −2.94 | 0.11 | 0.00 |
| Br63 | 3.32 | 0.18 −2.98 −1.45 | 0.08 | −0.06 |
| Br42 | 3.35 | −3.05 −0.37 −1.32 | 0.11 | 0.07 |
| Br78 | 3.47 | 2.56 1.40 1.88 | 0.34 | −0.01 |
| Br72 | 3.65 | 3.37 −0.37 −1.34 | 0.10 | −0.07 |
| Br69 | 3.66 | −0.77 3.18 1.64 | 0.03 | 0.04 |
| Cr18 | 3.72 | 1.34 3.46 0.18 | 0.16 | −3.53 |
| Br54 | 3.94 | 2.34 −2.78 1.52 | 0.06 | 0.00 |
| Cr31 | 4.00 | 2.39 1.43 −2.87 | 0.16 | 3.25 |
| As35 | 4.76 | −3.06 3.32 −1.53 | 0.34 | 0.20 |
| Li5 | 4.83 | −1.14 −0.38 4.68 | 0.52 | 0.00 |
| Br73 | 5.52 | 0.06 5.31 −1.50 | 0.30 | 0.02 |

These pairs are much closer than any of their kind in the perfect crystal: As–As at 2.38 Å and Br–As at 2.81 Å.

VASP's levels round the last filled one were these, in eV.

```
 spin component 1
 k-point     1 :       0.2300   -0.2300   -0.2920
  band No.  band energies     occupation
    278       2.1840      1.00000
    279       2.2493      1.00000
    280       2.3008      1.00000
    281       2.3308      1.00000
    282       2.5517      1.00000
    283       3.0230      1.00000
    284       3.8429      0.00000
    285       3.8944      0.00000
    286       4.0210      0.00000
    287       4.0586      0.00000
    288       4.1408      0.00000
    289       4.1771      0.00000
 spin component 2
 k-point     1 :       0.2300   -0.2300   -0.2920
  band No.  band energies     occupation
    279       2.3653      1.00000
    280       2.4124      1.00000
    281       2.4494      1.00000
    282       2.9211      1.00000
    283       3.1545      1.00000
    284       3.2631      1.00000
    285       3.6434      0.00000
    286       3.8619      0.00000
    287       3.9551      0.00000
    288       4.0989      0.00000
    289       4.1781      0.00000
    290       4.2315      0.00000
```

The mean potential at the atoms differs from the perfect cell's so that −0.183 eV is added to each, and the perfect cell's highest filled level, 2.165 eV, is taken away. The shares are from VASP's projections on the atoms.

| Spin | Band | Level (eV) | Filling | Atoms spanned | Largest shares |
|---|---|---|---|---|---|
| up | 282 | 0.20 | 1.00 | 6.4 | As41 34%, Br55 13%, Cr29 9% |
| up | 283 | 0.67 | 1.00 | 6.3 | As41 34%, As34 16%, Cr31 7% |
| up | 284 | 1.49 | 0.00 | 3 | Cr22 55%, Cr23 16%, Br48 5% |
| down | 281 | 0.10 | 1.00 | 3.7 | Cr26 48%, As37 17%, As40 6% |
| down | 282 | 0.57 | 1.00 | 2 | Cr18 70%, Br73 8%, Br78 8% |
| down | 283 | 0.81 | 1.00 | 2 | Cr26 70%, Br53 8%, Br58 7% |
| down | 284 | 0.91 | 1.00 | 7.5 | As35 27%, Cr29 16%, As41 14% |
| down | 285 | 1.29 | 0.00 | 5.8 | Cr24 34%, Cr29 18%, As41 11% |
| down | 286 | 1.51 | 0.00 | 2.8 | Cr24 58%, As35 7%, Br50 6% |

VASP's potentials at the atoms were these, in eV.

```
       1 -28.9036       2 -29.5370       3 -29.1809       4 -28.8029       5 -28.7597
       6 -29.1106       7 -29.0867       8 -28.6695       9 -28.8593      10 -29.2206
      11 -29.2117      12 -28.8342      13 -28.9551      14 -29.0982      15 -29.1195
      16 -28.6069      17-158.3196      18-156.7883      19-158.2946      20-158.2467
      21-158.3264      22-158.5980      23-158.2966      24-158.7573      25-158.2991
      26-156.5463      27-158.3888      28-158.1773      29-158.1861      30-158.6663
      31-158.2022      32-158.2504      33 -54.8975      34 -55.3625      35 -54.7737
      36 -55.0371      37 -54.8862      38 -54.7357      39 -55.0336      40 -55.0557
      41 -55.6081      42 -68.0220      43 -67.8233      44 -67.1607      45 -67.1038
      46 -67.6699      47 -67.5239      48 -68.1218      49 -67.4567      50 -68.0474
      51 -68.1240      52 -67.9197      53 -67.2315      54 -67.1244      55 -66.7646
      56 -67.7266      57 -67.5781      58 -67.5070      59 -67.6821      60 -67.9990
      61 -68.0913      62 -67.9592      63 -67.9185      64 -66.9763      65 -67.0350
      66 -67.5093      67 -67.5239      68 -68.1252      69 -67.5040      70 -67.9505
      71 -68.1347      72 -67.8547      73 -67.3240      74 -67.1724      75 -67.2136
      76 -67.5431      77 -67.4790      78 -67.4761      79 -67.6902      80 -67.9757
      81 -68.1132
```

Cr26, 6.9 Å away, lies 2.1 V from the far atoms' median, and its moment has gone from −3.12 to −3.55 μB, so it holds a carrier. So the alignment leaves out Br49, Br53, Br58, Cr26, As37 and As38. Cr18, 3.7 Å away, lies 1.6 V from the far atoms' median, and its moment has gone from −3.12 to −3.53 μB, so it holds a carrier. So the alignment leaves out Br44.

The point-charge model gives +0.751 eV for the images. Beyond 5.63 Å the 40 remaining far atoms' potentials differ from the model's by −0.240 V, with a scatter of 0.104 V. So E_corr = 0.751 − (−2)(−0.240) = +0.272 eV.

E_defect − E_perfect = −986.3330 − (−981.3977) = −4.935 eV.

With the second sampling of k the same atoms gave this.

```
   1 F= -.98631581E+03 E0= -.98631581E+03  d E =-.171150E-27  mag=    -0.9999
```

There the difference is −986.3158 − (−981.3577) = −4.958 eV. The error bar is √(0.023² + 0.208² + 0.003²), which is rounded to 0.21 eV.

Against the pure elements, with E_F = 0, E_f = −4.935 + (0.272) − (−14.594) + (−2)(2.191) = 5.55 ± 0.21 eV. It becomes 5.55 − (0.10) = 5.45 eV when fixed by the rival phases.

##### Charge −3, from void 4

VASP printed this energy after each step of the relaxation, in eV, and then these last iterations.

```
   1 F= -.98253454E+03 E0= -.98253161E+03  d E =-.585764E-02  mag=     0.0000
   1 F= -.98324123E+03 E0= -.98324123E+03  d E =-.983241E+03  mag=     0.0000
   2 F= -.98340073E+03 E0= -.98340073E+03  d E =-.983401E+03  mag=     0.0000
   3 F= -.98347701E+03 E0= -.98347701E+03  d E =-.983477E+03  mag=     0.0000
   4 F= -.98352698E+03 E0= -.98352698E+03  d E =-.983527E+03  mag=    -0.0000
   5 F= -.98354808E+03 E0= -.98354808E+03  d E =-.983548E+03  mag=    -0.0000
   6 F= -.98355870E+03 E0= -.98355870E+03  d E =-.983559E+03  mag=    -0.0000
   7 F= -.98356490E+03 E0= -.98356490E+03  d E =-.983565E+03  mag=    -0.0000
   8 F= -.98356972E+03 E0= -.98356972E+03  d E =-.983570E+03  mag=    -0.0000
   9 F= -.98357311E+03 E0= -.98357311E+03  d E =-.983573E+03  mag=     0.0000
  10 F= -.98357436E+03 E0= -.98357436E+03  d E =-.983574E+03  mag=     0.0000
   1 F= -.98357494E+03 E0= -.98357494E+03  d E =-.221256E-25  mag=     0.0000

       N       E                     dE             d eps       ncg     rms          rms(c)
...
DAV:   5    -0.983577145785E+03   -0.70364E-02   -0.11027E-01  1896   0.893E-01    0.564E-01
DAV:   6    -0.983576680178E+03    0.46561E-03   -0.10611E-02  2072   0.382E-01    0.359E-01
DAV:   7    -0.983575957774E+03    0.72240E-03   -0.50454E-03  1872   0.265E-01    0.246E-01
DAV:   8    -0.983574913013E+03    0.10448E-02   -0.34588E-03  1560   0.169E-01    0.961E-02
DAV:   9    -0.983574948224E+03   -0.35211E-04   -0.16274E-03  1312   0.111E-01    0.694E-02
DAV:  10    -0.983574935101E+03    0.13123E-04   -0.19121E-04   720   0.579E-02
   1 F= -.98357494E+03 E0= -.98357494E+03  d E =-.221256E-25  mag=     0.0000

  free  energy   TOTEN  =      -983.57493510 eV
  energy  without entropy=     -983.57493510  energy(sigma->0) =     -983.57493510
```

At this charge every ion could keep its nominal one. It started from PET-OMat's structure, slightly shaken. In 12 steps F fell by 1.04 eV, E0 ended at −983.5749 eV, and the largest force ended at 0.040 eV/Å. The cell's moment is 0.00 μB, against 0.00 without the defect. The relaxation and the second sampling of k took 20 min of wall time on 16 CPU cores.

Its atoms are Li 1 to 16, Cr 17 to 32, As 33 to 41 and Br 42 to 81. These are the relaxed atoms nearest to the defect, and any others that moved far, with the moments that VASP found in their spheres.

| Atom | From the defect (Å) | Offset x, y, z (Å) | Moved (Å) | Moment (μB) |
|---|---|---|---|---|
| As41 (the defect's) | 0.00 | 0.00 0.00 0.00 |  | 0.16 |
| As34 | 2.27 | 0.68 1.92 −1.01 | 0.53 | 0.12 |
| Cr29 | 2.52 | −2.00 1.21 0.94 | 0.42 | −3.23 |
| Li2 | 2.59 | −0.90 −0.66 −2.34 | 0.10 | 0.00 |
| Li8 | 2.61 | 1.02 −0.55 2.34 | 0.63 | 0.00 |
| Br63 | 3.17 | 0.30 −3.02 −0.93 | 0.20 | −0.08 |
| Br55 | 3.22 | −1.44 −0.56 2.83 | 0.78 | 0.02 |
| Br42 | 3.39 | −3.31 −0.47 −0.54 | 0.49 | 0.07 |
| Br72 | 3.63 | 3.51 −0.28 −0.85 | 0.15 | −0.06 |
| Br78 | 3.74 | 2.47 1.69 2.25 | 0.07 | 0.01 |
| Br69 | 3.85 | −0.69 3.12 2.15 | 0.14 | 0.05 |
| Cr31 | 3.89 | 2.62 1.49 −2.46 | 0.31 | 3.19 |
| Cr18 | 3.93 | 1.45 3.58 0.71 | 0.19 | −3.27 |
| Br57 | 4.03 | 1.31 −0.45 −3.78 | 0.01 | 0.01 |
| Br68 | 5.07 | −4.06 1.75 2.47 | 0.34 | 0.02 |
| Li5 | 5.37 | −1.07 −0.24 5.26 | 0.56 | 0.00 |
| Cr30 | 6.13 | −4.97 3.55 0.56 | 0.13 | 3.57 |
| Br43 | 8.22 | −6.08 5.41 −1.11 | 0.32 | −0.02 |

These pairs are much closer than any of their kind in the perfect crystal: As–As at 2.27 Å.

VASP's levels round the last filled one were these, in eV.

```
 spin component 1
 k-point     1 :       0.2300   -0.2300   -0.2920
  band No.  band energies     occupation
    279       2.3362      1.00000
    280       2.3872      1.00000
    281       2.4881      1.00000
    282       2.7310      1.00000
    283       3.2718      1.00000
    284       3.2994      1.00000
    285       3.7893      0.00000
    286       3.9516      0.00000
    287       4.0973      0.00000
    288       4.1582      0.00000
    289       4.2370      0.00000
    290       4.2691      0.00000
 spin component 2
 k-point     1 :       0.2300   -0.2300   -0.2920
  band No.  band energies     occupation
    279       2.3653      1.00000
    280       2.3893      1.00000
    281       2.4248      1.00000
    282       2.8202      1.00000
    283       3.0489      1.00000
    284       3.1112      1.00000
    285       3.8985      0.00000
    286       3.9470      0.00000
    287       4.0318      0.00000
    288       4.0793      0.00000
    289       4.1574      0.00000
    290       4.2005      0.00000
```

The mean potential at the atoms differs from the perfect cell's so that −0.216 eV is added to each, and the perfect cell's highest filled level, 2.165 eV, is taken away. The shares are from VASP's projections on the atoms.

| Spin | Band | Level (eV) | Filling | Atoms spanned | Largest shares |
|---|---|---|---|---|---|
| up | 281 | 0.11 | 1.00 | 3.8 | Cr30 47%, As35 20%, Br69 4% |
| up | 282 | 0.35 | 1.00 | 5.5 | As41 37%, Cr31 16%, Cr29 10% |
| up | 283 | 0.89 | 1.00 | 8.7 | As41 23%, Cr30 20%, As34 9% |
| up | 284 | 0.92 | 1.00 | 2.8 | Cr30 58%, Br68 7%, As41 6% |
| up | 285 | 1.41 | 0.00 | 3.9 | Cr22 43%, Cr23 25%, Br63 4% |
| down | 282 | 0.44 | 1.00 | 9.2 | Cr29 23%, Cr24 11%, As34 11% |
| down | 283 | 0.67 | 1.00 | 7 | As41 28%, Cr18 21%, Cr26 11% |
| down | 284 | 0.73 | 1.00 | 2.4 | Cr26 64%, Br53 7%, Br58 6% |
| down | 285 | 1.52 | 0.00 | 2.4 | Cr27 64%, Br62 6%, Br81 5% |

But the nominal charges don't describe this state. The highest filled orbital is led by Cr30, where an electron's potential energy has changed by +2.1 eV, so that ion has been reduced.

VASP's potentials at the atoms were these, in eV.

```
       1 -28.9777       2 -28.9824       3 -29.2405       4 -28.8064       5 -28.8539
       6 -29.0256       7 -29.1372       8 -28.7997       9 -28.8090      10 -29.0632
      11 -29.0656      12 -28.7390      13 -28.9825      14 -29.4405      15 -29.1198
      16 -28.5846      17-158.4083      18-158.1238      19-158.0896      20-158.0539
      21-158.3830      22-158.4737      23-158.4119      24-158.2522      25-158.1869
      26-156.5962      27-158.4631      28-158.2129      29-157.7082      30-156.4773
      31-157.9258      32-158.3173      33 -54.9518      34 -55.2553      35 -54.7346
      36 -54.6419      37 -54.9304      38 -54.8052      39 -55.1297      40 -55.1035
      41 -54.5100      42 -67.7261      43 -67.3641      44 -67.1808      45 -67.2427
      46 -67.8098      47 -67.4853      48 -68.2134      49 -67.5366      50 -68.0217
      51 -67.9897      52 -68.0639      53 -67.2963      54 -67.1618      55 -67.0383
      56 -67.5847      57 -67.5025      58 -67.5776      59 -67.7946      60 -67.8967
      61 -68.0018      62 -68.0315      63 -67.9354      64 -67.0280      65 -67.0888
      66 -67.4345      67 -67.6579      68 -67.3006      69 -67.5156      70 -67.9717
      71 -68.2095      72 -67.8064      73 -67.8784      74 -67.0883      75 -67.2755
      76 -67.5053      77 -67.4940      78 -67.9634      79 -67.3626      80 -68.0628
      81 -68.2151
```

Cr30, 6.1 Å away, lies 2.1 V from the far atoms' median, and its moment has gone from 3.12 to 3.57 μB, so it holds a carrier. So the alignment leaves out Br43, As36, Cr30, Br74 and Br79. Cr26, 6.8 Å away, lies 2.0 V from the far atoms' median, and its moment has gone from −3.12 to −3.56 μB, so it holds a carrier. So the alignment leaves out Br49, Br53, Br58, Cr26, As37 and As38.

The point-charge model gives +1.690 eV for the images. Beyond 5.63 Å the 38 remaining far atoms' potentials differ from the model's by −0.287 V, with a scatter of 0.131 V. So E_corr = 1.690 − (−3)(−0.287) = +0.830 eV.

E_defect − E_perfect = −983.5749 − (−981.3977) = −2.177 eV.

With the second sampling of k the same atoms gave this.

```
   1 F= -.98356042E+03 E0= -.98356042E+03  d E =-.962857E-39  mag=     0.0000
```

There the difference is −983.5604 − (−981.3577) = −2.203 eV. The error bar is √(0.026² + 0.393² + 0.002²), which is rounded to 0.40 eV.

Against the pure elements, with E_F = 0, E_f = −2.177 + (0.830) − (−14.594) + (−3)(2.191) = 6.67 ± 0.40 eV. It becomes 6.67 − (0.10) = 6.57 eV when fixed by the rival phases.

##### Charge −3, another start, started in void 2, away from the host's anions

VASP printed this energy after each step of the relaxation, in eV, and then these last iterations.

```
   1 F= -.98110668E+03 E0= -.98110385E+03  d E =-.565673E-02  mag=    -0.0000
   1 F= -.98269466E+03 E0= -.98269466E+03  d E =-.982695E+03  mag=     0.0000
   2 F= -.98294502E+03 E0= -.98294502E+03  d E =-.982945E+03  mag=    -0.0000
   3 F= -.98309295E+03 E0= -.98309295E+03  d E =-.983093E+03  mag=     0.0000
   4 F= -.98317821E+03 E0= -.98317821E+03  d E =-.983178E+03  mag=     0.0000
   5 F= -.98322588E+03 E0= -.98322588E+03  d E =-.983226E+03  mag=     0.0000
   6 F= -.98324115E+03 E0= -.98324115E+03  d E =-.983241E+03  mag=     0.0000
   7 F= -.98324846E+03 E0= -.98324846E+03  d E =-.983248E+03  mag=     0.0000
   8 F= -.98325198E+03 E0= -.98325198E+03  d E =-.983252E+03  mag=     0.0000
   9 F= -.98325460E+03 E0= -.98325460E+03  d E =-.983255E+03  mag=     0.0000
   1 F= -.98325481E+03 E0= -.98325481E+03  d E =-.257748E-36  mag=     0.0000

       N       E                     dE             d eps       ncg     rms          rms(c)
...
DAV:   5    -0.983255083694E+03   -0.12809E-01   -0.20417E-01  1904   0.125E+00    0.740E-01
DAV:   6    -0.983256249443E+03   -0.11657E-02   -0.27360E-02  2216   0.500E-01    0.497E-01
DAV:   7    -0.983255818884E+03    0.43056E-03   -0.80346E-03  1992   0.325E-01    0.325E-01
DAV:   8    -0.983254810613E+03    0.10083E-02   -0.44261E-03  1672   0.192E-01    0.131E-01
DAV:   9    -0.983254825223E+03   -0.14610E-04   -0.20430E-03  1584   0.127E-01    0.844E-02
DAV:  10    -0.983254813641E+03    0.11581E-04   -0.17196E-04   704   0.554E-02
   1 F= -.98325481E+03 E0= -.98325481E+03  d E =-.257748E-36  mag=     0.0000

  free  energy   TOTEN  =      -983.25481364 eV
  energy  without entropy=     -983.25481364  energy(sigma->0) =     -983.25481364
```

At this charge every ion could keep its nominal one. It started from the perfect crystal's positions, slightly shaken. In 11 steps F fell by 2.15 eV, E0 ended at −983.2548 eV, and the largest force ended at 0.033 eV/Å. The cell's moment is 0.00 μB, against 0.00 without the defect. The relaxation and the second sampling of k took 31 min of wall time on 16 CPU cores.

Its atoms are Li 1 to 16, Cr 17 to 32, As 33 to 41 and Br 42 to 81. These are the relaxed atoms nearest to the defect, and any others that moved far, with the moments that VASP found in their spheres.

| Atom | From the defect (Å) | Offset x, y, z (Å) | Moved (Å) | Moment (μB) |
|---|---|---|---|---|
| As41 (the defect's) | 0.00 | 0.00 0.00 0.00 |  | −0.03 |
| As35 | 2.33 | 0.83 −1.95 0.96 | 0.22 | 0.17 |
| Br43 | 2.59 | −2.43 0.10 0.90 | 0.25 | −0.01 |
| Li5 | 2.69 | −0.32 0.13 −2.66 | 0.12 | 0.00 |
| Br56 | 3.01 | 2.18 0.20 −2.07 | 0.08 | −0.01 |
| Br52 | 3.05 | 0.98 2.64 1.17 | 0.21 | −0.10 |
| Br77 | 3.31 | −1.18 2.43 −1.92 | 0.06 | 0.01 |
| Br61 | 3.39 | −1.38 −2.21 −2.17 | 0.33 | 0.01 |
| Cr30 | 3.46 | −1.17 −1.94 2.62 | 0.22 | 3.56 |
| Cr24 | 3.50 | 2.98 −1.80 −0.41 | 0.03 | −3.19 |
| Cr19 | 3.89 | −0.24 −3.85 −0.46 | 0.18 | −3.37 |
| Cr20 | 3.94 | −3.42 −1.88 −0.49 | 0.11 | 3.22 |
| Li14 | 3.96 | 3.18 2.34 −0.30 | 0.33 | 0.00 |
| Br74 | 3.97 | −0.09 0.01 3.97 | 0.07 | 0.00 |
| Br68 | 5.69 | 0.08 −3.72 4.30 | 0.36 | 0.03 |

These pairs are much closer than any of their kind in the perfect crystal: As–As at 2.33 Å and Br–As at 2.59 Å.

VASP's levels round the last filled one were these, in eV.

```
 spin component 1
 k-point     1 :       0.2300   -0.2300   -0.2920
  band No.  band energies     occupation
    279       2.3263      1.00000
    280       2.3594      1.00000
    281       2.4281      1.00000
    282       2.8581      1.00000
    283       3.1102      1.00000
    284       3.4042      1.00000
    285       3.9904      0.00000
    286       4.0448      0.00000
    287       4.1223      0.00000
    288       4.1772      0.00000
    289       4.2522      0.00000
    290       4.3377      0.00000
 spin component 2
 k-point     1 :       0.2300   -0.2300   -0.2920
  band No.  band energies     occupation
    279       2.3008      1.00000
    280       2.4051      1.00000
    281       2.5270      1.00000
    282       2.9277      1.00000
    283       3.1117      1.00000
    284       3.2125      1.00000
    285       3.8057      0.00000
    286       3.9845      0.00000
    287       4.0565      0.00000
    288       4.1133      0.00000
    289       4.2312      0.00000
    290       4.2448      0.00000
```

The mean potential at the atoms differs from the perfect cell's so that −0.259 eV is added to each, and the perfect cell's highest filled level, 2.165 eV, is taken away. The shares are from VASP's projections on the atoms.

| Spin | Band | Level (eV) | Filling | Atoms spanned | Largest shares |
|---|---|---|---|---|---|
| up | 282 | 0.43 | 1.00 | 2 | Cr30 70%, Br68 9%, Br43 6% |
| up | 283 | 0.69 | 1.00 | 2 | Cr22 70%, Br63 8%, Br48 7% |
| up | 284 | 0.98 | 1.00 | 6.5 | As41 30%, Cr17 20%, As35 11% |
| up | 285 | 1.57 | 0.00 | 2.6 | Cr23 61%, Br52 6%, Br71 5% |
| down | 281 | 0.10 | 1.00 | 5.3 | Cr18 38%, As33 17%, As36 9% |
| down | 282 | 0.50 | 1.00 | 2.6 | Cr29 60%, As41 9%, Br55 8% |
| down | 283 | 0.69 | 1.00 | 6.2 | Cr19 27%, As41 22%, Cr18 18% |
| down | 284 | 0.79 | 1.00 | 2.9 | Cr18 58%, Br73 7%, Cr19 6% |
| down | 285 | 1.38 | 0.00 | 2.5 | Cr26 61%, Cr27 11%, Br58 5% |

VASP's potentials at the atoms were these, in eV.

```
       1 -28.7468       2 -28.9810       3 -29.1812       4 -28.6457       5 -28.8338
       6 -29.2842       7 -28.9682       8 -28.4883       9 -29.0268      10 -29.4097
      11 -29.0240      12 -28.6600      13 -28.9986      14 -29.1242      15 -29.1836
      16 -28.9843      17-157.8310      18-156.4688      19-157.7601      20-158.0801
      21-158.3774      22-156.5416      23-158.2914      24-158.3167      25-158.2318
      26-158.6976      27-158.3540      28-158.2664      29-157.0678      30-156.7341
      31-158.2696      32-158.3273      33 -54.8450      34 -54.5840      35 -55.2601
      36 -54.6626      37 -55.0090      38 -55.0576      39 -54.9658      40 -54.7128
      41 -55.9714      42 -67.6165      43 -68.3588      44 -67.0873      45 -67.1990
      46 -67.4590      47 -67.4831      48 -67.5591      49 -67.7396      50 -67.9042
      51 -68.1729      52 -68.0537      53 -67.8998      54 -67.0952      55 -66.8534
      56 -67.6818      57 -67.4746      58 -68.1844      59 -67.3625      60 -67.9615
      61 -67.9410      62 -68.0363      63 -67.2611      64 -67.1945      65 -67.1545
      66 -67.6156      67 -67.5281      68 -67.6078      69 -67.2523      70 -68.0623
      71 -68.1699      72 -67.9456      73 -67.2717      74 -67.1360      75 -67.2173
      76 -67.6512      77 -67.5781      78 -67.4771      79 -67.5896      80 -67.9575
      81 -68.1546
```

Cr22, 8.1 Å away, lies 2.2 V from the far atoms' median, and its moment has gone from 3.12 to 3.57 μB, so it holds a carrier. So the alignment leaves out Br48, Cr22, Br54, Br59, Br63, As39 and As40. Cr18, 6.0 Å away, lies 1.9 V from the far atoms' median, and its moment has gone from −3.12 to −3.57 μB, so it holds a carrier. So the alignment leaves out Cr18, As33, Br44 and Br78.

The point-charge model gives +1.690 eV for the images. Beyond 5.63 Å the 39 remaining far atoms' potentials differ from the model's by −0.302 V, with a scatter of 0.159 V. So E_corr = 1.690 − (−3)(−0.302) = +0.784 eV.

E_defect − E_perfect = −983.2548 − (−981.3977) = −1.857 eV.

With the second sampling of k the same atoms gave this.

```
   1 F= -.98323247E+03 E0= -.98323247E+03  d E =-.636852E-36  mag=     0.0000
```

There the difference is −983.2325 − (−981.3577) = −1.875 eV. The error bar is √(0.018² + 0.476² + 0.001²), which is rounded to 0.48 eV.

Against the pure elements, with E_F = 0, E_f = −1.857 + (0.784) − (−14.594) + (−3)(2.191) = 6.95 ± 0.48 eV. It becomes 6.95 − (0.10) = 6.85 eV when fixed by the rival phases. The first start shown for this charge has a formation energy lower by 0.274 eV, and that one counts.

##### Charge −3, another start

VASP printed this energy after each step of the relaxation, in eV, and then these last iterations.

```
   1 F= -.97877897E+03 E0= -.97877348E+03  d E =-.109683E-01  mag=     0.0000
   1 F= -.98157598E+03 E0= -.98157037E+03  d E =-.981576E+03  mag=     0.0000
   2 F= -.98214228E+03 E0= -.98213689E+03  d E =-.982142E+03  mag=     0.0000
   3 F= -.98234438E+03 E0= -.98233912E+03  d E =-.982344E+03  mag=    -0.0000
   4 F= -.98246279E+03 E0= -.98245767E+03  d E =-.982463E+03  mag=     0.0000
   5 F= -.98244080E+03 E0= -.98243742E+03  d E =-.982441E+03  mag=     0.0000
   6 F= -.98258625E+03 E0= -.98258326E+03  d E =-.982586E+03  mag=     0.0000
   7 F= -.98263942E+03 E0= -.98263942E+03  d E =-.982639E+03  mag=    -0.0000
   8 F= -.98271061E+03 E0= -.98271061E+03  d E =-.982711E+03  mag=     0.0000
   9 F= -.98278356E+03 E0= -.98278356E+03  d E =-.982784E+03  mag=     0.0000
  10 F= -.98281228E+03 E0= -.98281228E+03  d E =-.982812E+03  mag=     0.0000
  11 F= -.98281650E+03 E0= -.98281650E+03  d E =-.982816E+03  mag=    -0.0000
  12 F= -.98283225E+03 E0= -.98283225E+03  d E =-.982832E+03  mag=     0.0000
  13 F= -.98285576E+03 E0= -.98285576E+03  d E =-.982856E+03  mag=     0.0000
  14 F= -.98287565E+03 E0= -.98287565E+03  d E =-.982876E+03  mag=     0.0000
  15 F= -.98287593E+03 E0= -.98287593E+03  d E =-.982876E+03  mag=     0.0000
  16 F= -.98288560E+03 E0= -.98288560E+03  d E =-.982886E+03  mag=     0.0000
  17 F= -.98288479E+03 E0= -.98288479E+03  d E =-.982885E+03  mag=     0.0000
  18 F= -.98288919E+03 E0= -.98288919E+03  d E =-.982889E+03  mag=     0.0000
  19 F= -.98289067E+03 E0= -.98289067E+03  d E =-.982891E+03  mag=     0.0000
  20 F= -.98289020E+03 E0= -.98289020E+03  d E =-.982890E+03  mag=     0.0000
  21 F= -.98289294E+03 E0= -.98289294E+03  d E =-.982893E+03  mag=     0.0000
  22 F= -.98289548E+03 E0= -.98289548E+03  d E =-.982895E+03  mag=     0.0000
  23 F= -.98289457E+03 E0= -.98289457E+03  d E =-.982895E+03  mag=     0.0000
  24 F= -.98289583E+03 E0= -.98289583E+03  d E =-.982896E+03  mag=     0.0000
  25 F= -.98289474E+03 E0= -.98289474E+03  d E =-.982895E+03  mag=     0.0000
  26 F= -.98289471E+03 E0= -.98289471E+03  d E =-.982895E+03  mag=    -0.0000
   1 F= -.98289573E+03 E0= -.98289573E+03  d E =-.137640E-21  mag=    -0.0000

       N       E                     dE             d eps       ncg     rms          rms(c)
DAV:   1    -0.982895732172E+03   -0.98290E+03   -0.77456E-05   592   0.259E-02    0.113E-02
DAV:   2    -0.982895726837E+03    0.53347E-05   -0.22243E-05   592   0.281E-02    0.987E-03
DAV:   3    -0.982895729199E+03   -0.23617E-05   -0.12878E-05   592   0.134E-02
   1 F= -.98289573E+03 E0= -.98289573E+03  d E =-.137640E-21  mag=    -0.0000

  free  energy   TOTEN  =      -982.89572920 eV
  energy  without entropy=     -982.89572920  energy(sigma->0) =     -982.89572920
```

At this charge every ion could keep its nominal one. It started from PET-MAD's structure, slightly shaken. In 28 steps F fell by 4.12 eV, E0 ended at −982.8957 eV, and the largest force ended at 0.092 eV/Å. The cell's moment is 0.00 μB, against 0.00 without the defect. The relaxation and the second sampling of k took 140 min of wall time on 16 CPU cores.

Its atoms are Li 1 to 16, Cr 17 to 32, As 33 to 41 and Br 42 to 81. These are the relaxed atoms nearest to the defect, and any others that moved far, with the moments that VASP found in their spheres.

| Atom | From the defect (Å) | Offset x, y, z (Å) | Moved (Å) | Moment (μB) |
|---|---|---|---|---|
| As41 (the defect's) | 0.00 | 0.00 0.00 0.00 |  | 0.44 |
| As34 | 2.44 | 0.26 1.77 −1.65 | 0.31 | 0.11 |
| Cr29 | 2.47 | −1.89 1.58 −0.15 | 0.35 | −3.05 |
| Br55 | 2.71 | −0.98 −1.43 2.08 | 0.91 | 0.06 |
| Li8 | 2.73 | 1.41 −0.84 2.18 | 0.12 | 0.00 |
| Li2 | 3.25 | −0.96 −0.51 −3.06 | 0.23 | 0.00 |
| Br42 | 3.39 | −3.03 −0.37 −1.48 | 0.14 | 0.07 |
| Br63 | 3.39 | 0.19 −3.02 −1.54 | 0.06 | −0.06 |
| Br78 | 3.43 | 2.59 1.37 1.78 | 0.36 | −0.01 |
| Br69 | 3.62 | −0.76 3.21 1.48 | 0.07 | 0.04 |
| Cr18 | 3.63 | 1.34 3.37 0.03 | 0.10 | −3.53 |
| Br72 | 3.70 | 3.37 −0.42 −1.47 | 0.09 | −0.07 |
| Br54 | 4.03 | 2.46 −2.89 1.36 | 0.14 | 0.00 |
| Cr31 | 4.06 | 2.40 1.39 −2.97 | 0.14 | 3.25 |
| Br68 | 4.26 | −3.70 1.33 1.63 | 0.36 | 0.03 |
| As35 | 4.76 | −2.99 3.32 −1.64 | 0.35 | 0.26 |
| Br43 | 8.30 | −3.28 −0.37 7.62 | 0.34 | −0.02 |

These pairs are much closer than any of their kind in the perfect crystal: As–As at 2.44 Å and Br–As at 2.71 Å.

VASP's levels round the last filled one were these, in eV.

```
 spin component 1
 k-point     1 :       0.2300   -0.2300   -0.2920
  band No.  band energies     occupation
    279       2.3315      1.00000
    280       2.3987      1.00000
    281       2.4447      1.00000
    282       2.6440      1.00000
    283       3.0154      1.00000
    284       3.1109      1.00000
    285       3.7630      0.00000
    286       3.9695      0.00000
    287       4.0488      0.00000
    288       4.1296      0.00000
    289       4.1907      0.00000
    290       4.2483      0.00000
 spin component 2
 k-point     1 :       0.2300   -0.2300   -0.2920
  band No.  band energies     occupation
    279       2.3487      1.00000
    280       2.4051      1.00000
    281       2.4960      1.00000
    282       2.9259      1.00000
    283       3.0838      1.00000
    284       3.2359      1.00000
    285       3.9055      0.00000
    286       3.9142      0.00000
    287       4.0576      0.00000
    288       4.1219      0.00000
    289       4.1663      0.00000
    290       4.2230      0.00000
```

The mean potential at the atoms differs from the perfect cell's so that −0.221 eV is added to each, and the perfect cell's highest filled level, 2.165 eV, is taken away. The shares are from VASP's projections on the atoms.

| Spin | Band | Level (eV) | Filling | Atoms spanned | Largest shares |
|---|---|---|---|---|---|
| up | 282 | 0.26 | 1.00 | 6.5 | Cr30 28%, As35 21%, As41 15% |
| up | 283 | 0.63 | 1.00 | 6.8 | As41 32%, As34 14%, Cr30 11% |
| up | 284 | 0.73 | 1.00 | 2.3 | Cr30 65%, Br43 8%, Br68 6% |
| up | 285 | 1.38 | 0.00 | 2.8 | Cr22 57%, Cr23 15%, Br48 5% |
| down | 281 | 0.11 | 1.00 | 8.7 | As33 19%, Cr18 18%, As36 18% |
| down | 282 | 0.54 | 1.00 | 2.1 | Cr18 68%, Br73 9%, Br78 8% |
| down | 283 | 0.70 | 1.00 | 2 | Cr26 69%, Br53 8%, Br58 7% |
| down | 284 | 0.85 | 1.00 | 6.9 | As35 29%, As41 19%, Cr29 11% |
| down | 285 | 1.52 | 0.00 | 7.3 | Cr27 29%, Cr24 15%, Cr29 14% |

VASP's potentials at the atoms were these, in eV.

```
       1 -29.0168       2 -29.5527       3 -29.2445       4 -28.9252       5 -28.8280
       6 -29.0468       7 -29.2027       8 -28.6717       9 -28.8974      10 -29.0448
      11 -29.1572      12 -28.6114      13 -29.0033      14 -29.1170      15 -29.0957
      16 -28.6634      17-158.3872      18-156.7562      19-158.1184      20-158.0859
      21-158.3962      22-158.6800      23-158.3791      24-158.4414      25-158.2106
      26-156.6091      27-158.4360      28-158.2547      29-158.2446      30-156.5272
      31-158.1902      32-158.3221      33 -54.8364      34 -55.2046      35 -54.5709
      36 -54.6423      37 -54.9660      38 -54.8118      39 -55.1109      40 -55.1266
      41 -55.4791      42 -67.9946      43 -67.1518      44 -67.1938      45 -67.1964
      46 -67.7328      47 -67.4827      48 -68.2023      49 -67.5507      50 -67.9998
      51 -68.0835      52 -67.9958      53 -67.3034      54 -67.1949      55 -66.8868
      56 -67.7185      57 -67.6437      58 -67.5852      59 -67.7624      60 -67.9280
      61 -68.0993      62 -68.0011      63 -67.9629      64 -67.0977      65 -67.0872
      66 -67.4184      67 -67.5701      68 -67.5330      69 -67.5257      70 -67.9835
      71 -68.1711      72 -67.8523      73 -67.2880      74 -67.1017      75 -67.2834
      76 -67.5115      77 -67.5195      78 -67.4862      79 -67.5142      80 -68.0225
      81 -68.1965
```

Cr26, 6.9 Å away, lies 2.0 V from the far atoms' median, and its moment has gone from −3.12 to −3.56 μB, so it holds a carrier. So the alignment leaves out Br49, Br53, Br58, Cr26, As37 and As38. Cr30, 6.0 Å away, lies 2.0 V from the far atoms' median, and its moment has gone from 3.12 to 3.56 μB, so it holds a carrier. So the alignment leaves out Br43, As36, Cr30, Br74 and Br79.

The point-charge model gives +1.690 eV for the images. Beyond 5.63 Å the 38 remaining far atoms' potentials differ from the model's by −0.290 V, with a scatter of 0.140 V. So E_corr = 1.690 − (−3)(−0.290) = +0.819 eV.

E_defect − E_perfect = −982.8957 − (−981.3977) = −1.498 eV.

With the second sampling of k the same atoms gave this.

```
   1 F= -.98288212E+03 E0= -.98288212E+03  d E =-.928068E-31  mag=    -0.0000
```

There the difference is −982.8821 − (−981.3577) = −1.524 eV. The error bar is √(0.026² + 0.419² + 0.004²), which is rounded to 0.42 eV.

Against the pure elements, with E_F = 0, E_f = −1.498 + (0.819) − (−14.594) + (−3)(2.191) = 7.34 ± 0.42 eV. It becomes 7.34 − (0.10) = 7.24 eV when fixed by the rival phases. The first start shown for this charge has a formation energy lower by 0.667 eV, and that one counts.

##### Its transition levels

Its lowest states cross where E_F = (2.06 − (1.65))/1 = 0.41 eV, from +1 to 0 and E_F = (6.67 − (2.06))/3 = 1.54 eV, from 0 to −3.

#### The As-on-Cr antisite, on site Cr4

##### Charge +2

VASP printed this energy after each step of the relaxation, in eV, and then these last iterations.

```
   1 F= -.98485320E+03 E0= -.98484741E+03  d E =-.115825E-01  mag=    -3.9745
   1 F= -.98533160E+03 E0= -.98532709E+03  d E =-.985332E+03  mag=    -3.5045
   2 F= -.98545227E+03 E0= -.98545227E+03  d E =-.985452E+03  mag=    -3.0032
   3 F= -.98549362E+03 E0= -.98549362E+03  d E =-.985494E+03  mag=    -2.9997
   4 F= -.98551741E+03 E0= -.98551741E+03  d E =-.985517E+03  mag=    -2.9990
   5 F= -.98552607E+03 E0= -.98552607E+03  d E =-.985526E+03  mag=    -2.9995
   6 F= -.98552932E+03 E0= -.98552932E+03  d E =-.985529E+03  mag=    -2.9999
   1 F= -.98553154E+03 E0= -.98553154E+03  d E =-.557894E-22  mag=    -3.0000

       N       E                     dE             d eps       ncg     rms          rms(c)
...
DAV:   4    -0.985523158874E+03    0.56949E-01   -0.26154E-01  1680   0.254E+00    0.558E-01
DAV:   5    -0.985531544355E+03   -0.83855E-02   -0.88084E-02  1736   0.814E-01    0.542E-01
DAV:   6    -0.985532028895E+03   -0.48454E-03   -0.82727E-03  2056   0.335E-01    0.360E-01
DAV:   7    -0.985531806073E+03    0.22282E-03   -0.25923E-03  1592   0.220E-01    0.244E-01
DAV:   8    -0.985531576125E+03    0.22995E-03   -0.12077E-03  1168   0.113E-01    0.957E-02
DAV:   9    -0.985531542232E+03    0.33892E-04   -0.41193E-04   688   0.863E-02
   1 F= -.98553154E+03 E0= -.98553154E+03  d E =-.557894E-22  mag=    -3.0000

  free  energy   TOTEN  =      -985.53154223 eV
  energy  without entropy=     -985.53154223  energy(sigma->0) =     -985.53154223
```

It started from the perfect crystal's positions, slightly shaken. In 8 steps F fell by 0.68 eV, E0 ended at −985.5315 eV, and the largest force ended at 0.031 eV/Å. The cell's moment is −3.00 μB, against 0.00 without the defect. The relaxation and the second sampling of k took 17 min of wall time on 16 CPU cores.

Its atoms are Li 1 to 16, Cr 17 to 31, As 32 to 40 and Br 41 to 80. These are the relaxed atoms nearest to the defect, and any others that moved far, with the moments that VASP found in their spheres.

| Atom | From the defect (Å) | Offset x, y, z (Å) | Moved (Å) | Moment (μB) |
|---|---|---|---|---|
| As32 (the defect's) | 0.00 | 0.00 0.00 0.00 | 0.44 | −0.11 |
| As33 | 2.41 | −2.13 −0.21 1.10 | 0.25 | −0.28 |
| As36 | 2.45 | 1.31 −1.70 1.18 | 0.17 | −0.21 |
| Br42 | 2.56 | 1.22 1.93 1.15 | 0.16 | −0.06 |
| Br59 | 2.87 | −0.97 −1.90 −1.92 | 0.13 | −0.04 |
| Br65 | 3.06 | −0.77 2.13 −2.05 | 0.09 | −0.04 |
| Br60 | 3.07 | 2.35 −0.17 −1.97 | 0.11 | 0.02 |
| Cr24 | 3.27 | −0.81 −1.86 2.57 | 0.05 | 3.03 |
| Cr29 | 3.49 | 2.34 0.15 2.58 | 0.09 | 3.07 |
| Cr30 | 3.64 | −3.05 −1.94 −0.44 | 0.12 | 3.08 |
| Cr19 | 3.90 | 3.39 −1.88 −0.40 | 0.10 | −3.15 |
| Br78 | 4.03 | 0.20 −0.04 4.02 | 0.03 | −0.05 |
| Li6 | 4.04 | 0.03 −3.99 −0.60 | 0.14 | 0.00 |
| Li10 | 4.14 | 0.00 4.10 −0.59 | 0.13 | 0.00 |

These pairs are much closer than any of their kind in the perfect crystal: As–As at 2.41 Å, As–As at 2.45 Å, As–Br at 2.56 Å and As–Br at 2.87 Å.

VASP's levels round the last filled one were these, in eV.

```
 spin component 1
 k-point     1 :       0.2300   -0.2300   -0.2920
  band No.  band energies     occupation
    268       1.7440      1.00000
    269       1.9136      1.00000
    270       1.9909      1.00000
    271       2.0299      1.00000
    272       2.1283      1.00000
    273       2.1644      1.00000
    274       2.5676      0.00000
    275       3.5355      0.00000
    276       3.6081      0.00000
    277       3.6932      0.00000
    278       3.7114      0.00000
    279       3.7946      0.00000
 spin component 2
 k-point     1 :       0.2300   -0.2300   -0.2920
  band No.  band energies     occupation
    271       1.7131      1.00000
    272       1.8540      1.00000
    273       1.9136      1.00000
    274       1.9834      1.00000
    275       2.0182      1.00000
    276       2.1078      1.00000
    277       2.4690      0.00000
    278       3.4609      0.00000
    279       3.7169      0.00000
    280       3.8034      0.00000
    281       3.8618      0.00000
    282       3.9380      0.00000
```

The mean potential at the atoms differs from the perfect cell's so that +0.072 eV is added to each, and the perfect cell's highest filled level, 2.165 eV, is taken away. The shares are from VASP's projections on the atoms.

| Spin | Band | Level (eV) | Filling | Atoms spanned | Largest shares |
|---|---|---|---|---|---|
| up | 273 | 0.07 | 1.00 | 14.8 | As35 17%, As34 14%, As39 7% |
| up | 274 | 0.48 | 0.00 | 8.4 | As32 21%, Cr24 19%, As36 12% |
| up | 275 | 1.44 | 0.00 | 5 | Cr29 37%, Cr24 21%, Cr30 10% |
| down | 276 | 0.02 | 1.00 | 11.7 | Cr20 18%, Cr31 14%, As39 10% |
| down | 277 | 0.38 | 0.00 | 8.2 | As37 24%, As40 19%, Cr25 10% |
| down | 278 | 1.37 | 0.00 | 2.6 | Cr18 61%, As32 7%, Cr19 6% |

VASP's potentials at the atoms were these, in eV.

```
       1 -28.8864       2 -29.3391       3 -29.2123       4 -28.8206       5 -28.7096
       6 -29.2507       7 -28.9679       8 -28.7541       9 -28.8055      10 -29.2221
      11 -29.2321      12 -28.7286      13 -28.8475      14 -29.2795      15 -29.1525
      16 -28.8003      17-158.8576      18-159.0414      19-158.6900      20-158.4949
      21-158.9082      22-158.7288      23-158.5307      24-159.2123      25-158.9473
      26-158.7052      27-158.8562      28-158.5483      29-159.0781      30-159.0368
      31-158.4945      32 -57.8497      33 -55.9981      34 -55.2815      35 -55.2318
      36 -56.0455      37 -55.8124      38 -55.1655      39 -55.2169      40 -55.7362
      41 -68.0015      42 -68.3840      43 -67.1876      44 -67.3325      45 -67.7488
      46 -67.4956      47 -68.1846      48 -67.7515      49 -68.0649      50 -68.1602
      51 -68.0737      52 -67.8255      53 -67.1579      54 -67.0537      55 -67.5291
      56 -67.7150      57 -68.1917      58 -67.7429      59 -67.8656      60 -67.6571
      61 -67.9728      62 -67.9302      63 -67.0376      64 -67.3819      65 -67.2009
      66 -67.4831      67 -68.2020      68 -67.8745      69 -68.1096      70 -68.2173
      71 -68.1123      72 -67.8798      73 -67.2587      74 -67.1201      75 -67.5927
      76 -67.5573      77 -68.2213      78 -67.8618      79 -68.0800      80 -68.2783
```

The point-charge model gives +0.751 eV for the images. Beyond 5.63 Å the 47 far atoms' potentials differ from the model's by +0.207 V, with a scatter of 0.199 V. So E_corr = 0.751 − (+2)(0.207) = +0.337 eV.

E_defect − E_perfect = −985.5315 − (−981.3977) = −4.134 eV.

With the second sampling of k the same atoms gave this.

```
   1 F= -.98547698E+03 E0= -.98547698E+03  d E =-.105589E-15  mag=    -3.0000
```

There the difference is −985.4770 − (−981.3577) = −4.119 eV. The error bar is √(0.015² + 0.398² + 0.001²), which is rounded to 0.40 eV.

Against the pure elements, with E_F = 0, E_f = −4.134 + (0.337) + (−12.067) − (−14.594) + (+2)(2.191) = 3.11 ± 0.40 eV. It becomes 3.11 + (−1.87) − (0.10) = 1.14 eV when fixed by the rival phases.

##### Charge +1

VASP printed this energy after each step of the relaxation, in eV, and then these last iterations.

```
   1 F= -.98267309E+03 E0= -.98267225E+03  d E =-.168692E-02  mag=    -3.9513
   1 F= -.98309183E+03 E0= -.98309177E+03  d E =-.983092E+03  mag=    -3.9995
   2 F= -.98317570E+03 E0= -.98317570E+03  d E =-.983176E+03  mag=    -4.0002
   3 F= -.98320644E+03 E0= -.98320644E+03  d E =-.983206E+03  mag=    -4.0000
   4 F= -.98322102E+03 E0= -.98322102E+03  d E =-.983221E+03  mag=    -3.9999
   5 F= -.98322657E+03 E0= -.98322657E+03  d E =-.983227E+03  mag=    -4.0000
   6 F= -.98322938E+03 E0= -.98322938E+03  d E =-.983229E+03  mag=    -4.0000
   7 F= -.98323078E+03 E0= -.98323078E+03  d E =-.983231E+03  mag=    -4.0000
   1 F= -.98323112E+03 E0= -.98323112E+03  d E =-.122643E-13  mag=    -4.0000
   1 F= -.98323213E+03 E0= -.98323213E+03  d E =-.102643E-11  mag=    -4.0000

       N       E                     dE             d eps       ncg     rms          rms(c)
...
DAV:   3    -0.983252429864E+03    0.98425E-01   -0.10485E-01  1824   0.231E+00    0.103E+00
DAV:   4    -0.983227735811E+03    0.24694E-01   -0.13008E-01  1664   0.179E+00    0.392E-01
DAV:   5    -0.983232450186E+03   -0.47144E-02   -0.45264E-02  1672   0.597E-01    0.337E-01
DAV:   6    -0.983232481959E+03   -0.31773E-04   -0.46835E-03  1824   0.258E-01    0.239E-01
DAV:   7    -0.983232227242E+03    0.25472E-03   -0.12612E-03  1160   0.143E-01    0.145E-01
DAV:   8    -0.983232125645E+03    0.10160E-03   -0.12106E-03  1248   0.898E-02
   1 F= -.98323213E+03 E0= -.98323213E+03  d E =-.102643E-11  mag=    -4.0000

  free  energy   TOTEN  =      -983.23212565 eV
  energy  without entropy=     -983.23212565  energy(sigma->0) =     -983.23212565
```

It started from the perfect crystal's positions, slightly shaken. In 10 steps F fell by 0.56 eV, E0 ended at −983.2321 eV, and the largest force ended at 0.021 eV/Å. The cell's moment is −4.00 μB, against 0.00 without the defect. The relaxation and the second sampling of k took 33 min of wall time on 16 CPU cores.

Its atoms are Li 1 to 16, Cr 17 to 31, As 32 to 40 and Br 41 to 80. These are the relaxed atoms nearest to the defect, and any others that moved far, with the moments that VASP found in their spheres.

| Atom | From the defect (Å) | Offset x, y, z (Å) | Moved (Å) | Moment (μB) |
|---|---|---|---|---|
| As32 (the defect's) | 0.00 | 0.00 0.00 0.00 | 0.42 | −0.11 |
| As33 | 2.41 | −2.14 −0.20 1.11 | 0.24 | −0.27 |
| As36 | 2.45 | 1.30 −1.69 1.20 | 0.18 | −0.21 |
| Br42 | 2.56 | 1.22 1.94 1.15 | 0.13 | −0.06 |
| Br59 | 2.86 | −0.98 −1.90 −1.90 | 0.14 | −0.04 |
| Br60 | 3.06 | 2.34 −0.17 −1.97 | 0.12 | 0.01 |
| Br65 | 3.06 | −0.77 2.15 −2.03 | 0.09 | −0.04 |
| Cr24 | 3.28 | −0.82 −1.84 2.59 | 0.05 | 3.03 |
| Cr29 | 3.49 | 2.33 0.17 2.59 | 0.08 | 3.07 |
| Cr30 | 3.64 | −3.06 −1.93 −0.42 | 0.12 | 3.07 |
| Cr19 | 3.88 | 3.38 −1.87 −0.38 | 0.10 | −3.15 |
| Br78 | 4.04 | 0.19 −0.01 4.03 | 0.03 | −0.05 |
| Li6 | 4.06 | 0.02 −4.02 −0.59 | 0.17 | 0.00 |
| Li10 | 4.21 | 0.02 4.17 −0.61 | 0.14 | 0.00 |

These pairs are much closer than any of their kind in the perfect crystal: As–As at 2.41 Å, As–As at 2.45 Å, As–Br at 2.56 Å and As–Br at 2.86 Å.

VASP's levels round the last filled one were these, in eV.

```
 spin component 1
 k-point     1 :       0.2300   -0.2300   -0.2920
  band No.  band energies     occupation
    268       1.8656      1.00000
    269       1.9926      1.00000
    270       2.0522      1.00000
    271       2.1054      1.00000
    272       2.1885      1.00000
    273       2.2324      1.00000
    274       2.4352      0.00000
    275       3.4389      0.00000
    276       3.5096      0.00000
    277       3.6214      0.00000
    278       3.7661      0.00000
    279       3.8730      0.00000
 spin component 2
 k-point     1 :       0.2300   -0.2300   -0.2920
  band No.  band energies     occupation
    272       1.8390      1.00000
    273       1.9073      1.00000
    274       2.0194      1.00000
    275       2.1016      1.00000
    276       2.1964      1.00000
    277       2.2378      1.00000
    278       3.3666      0.00000
    279       3.7093      0.00000
    280       3.8419      0.00000
    281       3.8556      0.00000
    282       3.8658      0.00000
    283       3.9232      0.00000
```

The mean potential at the atoms differs from the perfect cell's so that +0.042 eV is added to each, and the perfect cell's highest filled level, 2.165 eV, is taken away. The shares are from VASP's projections on the atoms.

| Spin | Band | Level (eV) | Filling | Atoms spanned | Largest shares |
|---|---|---|---|---|---|
| up | 273 | 0.11 | 1.00 | 11.1 | As39 21%, As38 16%, Cr21 7% |
| up | 274 | 0.31 | 0.00 | 8.7 | As32 21%, Cr24 18%, As36 12% |
| up | 275 | 1.32 | 0.00 | 5.1 | Cr29 34%, Cr24 25%, Cr30 10% |
| up | 276 | 1.39 | 0.00 | 5.3 | Cr30 30%, Cr24 29%, Cr29 9% |
| up | 277 | 1.50 | 0.00 | 5 | Cr29 32%, Cr30 30%, Cr24 7% |
| down | 277 | 0.11 | 1.00 | 9.8 | As37 23%, As40 17%, Cr25 8% |
| down | 278 | 1.24 | 0.00 | 2.6 | Cr18 60%, As32 7%, Cr19 7% |

VASP's potentials at the atoms were these, in eV.

```
       1 -28.7825       2 -29.3788       3 -29.1987       4 -28.7301       5 -28.8003
       6 -29.3271       7 -29.0555       8 -28.8345       9 -28.9163      10 -29.1855
      11 -29.2468      12 -28.8080      13 -28.8589      14 -29.2612      15 -29.2271
      16 -28.8161      17-158.3782      18-159.1310      19-158.7993      20-158.3827
      21-158.6598      22-158.4234      23-158.6412      24-159.3134      25-158.6477
      26-158.4305      27-158.3851      28-158.6592      29-159.1825      30-159.1469
      31-158.3971      32 -57.9647      33 -56.1091      34 -55.3971      35 -55.3484
      36 -56.1432      37 -55.0419      38 -55.0529      39 -55.0492      40 -55.0485
      41 -68.1075      42 -68.4782      43 -67.2537      44 -67.0828      45 -67.5667
      46 -67.5511      47 -68.0724      48 -67.6391      49 -68.1556      50 -68.2781
      51 -67.9094      52 -67.7720      53 -67.0825      54 -67.1730      55 -67.6140
      56 -67.7738      57 -68.0276      58 -67.6039      59 -67.9965      60 -67.7845
      61 -67.9150      62 -67.7739      63 -67.0529      64 -67.5065      65 -67.2995
      66 -67.5135      67 -68.3136      68 -67.9701      69 -68.0308      70 -68.0945
      71 -68.2228      72 -67.9717      73 -67.3226      74 -67.1141      75 -67.6019
      76 -67.5036      77 -68.3222      78 -67.9644      79 -67.9876      80 -68.0962
```

The point-charge model gives +0.188 eV for the images. Beyond 5.63 Å the 47 far atoms' potentials differ from the model's by +0.026 V, with a scatter of 0.066 V. So E_corr = 0.188 − (+1)(0.026) = +0.161 eV.

E_defect − E_perfect = −983.2321 − (−981.3977) = −1.834 eV.

With the second sampling of k the same atoms gave this.

```
   1 F= -.98318453E+03 E0= -.98318453E+03  d E =-.724848E-12  mag=    -4.0001
```

There the difference is −983.1845 − (−981.3577) = −1.827 eV. The error bar is √(0.008² + 0.066² + 0.001²), which is rounded to 0.07 eV.

Against the pure elements, with E_F = 0, E_f = −1.834 + (0.161) + (−12.067) − (−14.594) + (+1)(2.191) = 3.05 ± 0.07 eV. It becomes 3.05 + (−1.87) − (0.10) = 1.08 eV when fixed by the rival phases.

##### Charge 0

VASP printed this energy after each step of the relaxation, in eV, and then these last iterations.

```
   1 F= -.97978239E+03 E0= -.97978239E+03  d E =-.697888E-11  mag=    -3.0000
   1 F= -.98066049E+03 E0= -.98066049E+03  d E =-.980660E+03  mag=    -2.9996
   2 F= -.98087762E+03 E0= -.98087762E+03  d E =-.980878E+03  mag=    -2.9999
   3 F= -.98093171E+03 E0= -.98093171E+03  d E =-.980932E+03  mag=    -2.9999
   4 F= -.98094571E+03 E0= -.98094571E+03  d E =-.980946E+03  mag=    -3.0001
   5 F= -.98095590E+03 E0= -.98095590E+03  d E =-.980956E+03  mag=    -3.0000
   6 F= -.98096003E+03 E0= -.98096003E+03  d E =-.980960E+03  mag=    -3.0000
   7 F= -.98096070E+03 E0= -.98096070E+03  d E =-.980961E+03  mag=    -3.0001
   1 F= -.98096110E+03 E0= -.98096110E+03  d E =-.325560E-41  mag=    -3.0000

       N       E                     dE             d eps       ncg     rms          rms(c)
...
DAV:   5    -0.980963496143E+03   -0.65929E-02   -0.90124E-02  1840   0.861E-01    0.482E-01
DAV:   6    -0.980962964783E+03    0.53136E-03   -0.92980E-03  2032   0.357E-01    0.324E-01
DAV:   7    -0.980962113394E+03    0.85139E-03   -0.40730E-03  1848   0.224E-01    0.198E-01
DAV:   8    -0.980961225645E+03    0.88775E-03   -0.20952E-03  1344   0.146E-01    0.840E-02
DAV:   9    -0.980961133849E+03    0.91796E-04   -0.16015E-03  1432   0.956E-02    0.753E-02
DAV:  10    -0.980961103399E+03    0.30449E-04   -0.16523E-04   640   0.446E-02
   1 F= -.98096110E+03 E0= -.98096110E+03  d E =-.325560E-41  mag=    -3.0000

  free  energy   TOTEN  =      -980.96110340 eV
  energy  without entropy=     -980.96110340  energy(sigma->0) =     -980.96110340
```

It started from PET-MAD's structure, slightly shaken. In 9 steps F fell by 1.18 eV, E0 ended at −980.9611 eV, and the largest force ended at 0.032 eV/Å. The cell's moment is −3.00 μB, against 0.00 without the defect. The relaxation and the second sampling of k took 15 min of wall time on 16 CPU cores.

Its atoms are Li 1 to 16, Cr 17 to 31, As 32 to 40 and Br 41 to 80. These are the relaxed atoms nearest to the defect, and any others that moved far, with the moments that VASP found in their spheres.

| Atom | From the defect (Å) | Offset x, y, z (Å) | Moved (Å) | Moment (μB) |
|---|---|---|---|---|
| As32 (the defect's) | 0.00 | 0.00 0.00 0.00 | 0.23 | 0.06 |
| As33 | 2.43 | −1.99 −0.36 1.35 | 0.17 | −0.20 |
| As36 | 2.46 | 1.20 −1.72 1.30 | 0.05 | −0.12 |
| Br42 | 2.60 | 1.20 1.89 1.33 | 0.16 | −0.03 |
| Br59 | 2.90 | −1.00 −2.08 −1.76 | 0.22 | −0.02 |
| Br60 | 3.06 | 2.40 −0.30 −1.87 | 0.23 | 0.03 |
| Br65 | 3.15 | −0.85 2.32 −1.96 | 0.39 | 0.01 |
| Cr29 | 3.58 | 2.29 0.08 2.74 | 0.05 | 3.09 |
| Cr24 | 3.58 | −0.84 −2.03 2.83 | 0.08 | 3.13 |
| Cr30 | 3.66 | −3.03 −2.04 −0.19 | 0.10 | 3.11 |
| Cr19 | 3.87 | 3.33 −1.96 −0.20 | 0.07 | −3.16 |
| Li6 | 4.05 | 0.03 −4.04 −0.37 | 0.08 | 0.00 |
| Li10 | 4.08 | 0.06 4.06 −0.40 | 0.10 | 0.00 |
| Li7 | 4.18 | 1.30 −2.05 −3.41 | 0.04 | 0.00 |

These pairs are much closer than any of their kind in the perfect crystal: As–As at 2.43 Å, As–As at 2.46 Å, As–Br at 2.60 Å and As–Br at 2.90 Å.

VASP's levels round the last filled one were these, in eV.

```
 spin component 1
 k-point     1 :       0.2300   -0.2300   -0.2920
  band No.  band energies     occupation
    269       1.9609      1.00000
    270       1.9815      1.00000
    271       2.0546      1.00000
    272       2.1003      1.00000
    273       2.1314      1.00000
    274       2.1603      1.00000
    275       3.6287      0.00000
    276       3.7511      0.00000
    277       3.7641      0.00000
    278       3.8136      0.00000
    279       3.9152      0.00000
    280       3.9297      0.00000
 spin component 2
 k-point     1 :       0.2300   -0.2300   -0.2920
  band No.  band energies     occupation
    272       1.9276      1.00000
    273       1.9723      1.00000
    274       2.0144      1.00000
    275       2.0785      1.00000
    276       2.1203      1.00000
    277       2.1757      1.00000
    278       3.5701      0.00000
    279       3.7617      0.00000
    280       3.8554      0.00000
    281       3.8907      0.00000
    282       3.9307      0.00000
    283       3.9737      0.00000
```

The mean potential at the atoms differs from the perfect cell's so that +0.024 eV is added to each, and the perfect cell's highest filled level, 2.165 eV, is taken away. The shares are from VASP's projections on the atoms.

| Spin | Band | Level (eV) | Filling | Atoms spanned | Largest shares |
|---|---|---|---|---|---|
| up | 274 | 0.02 | 1.00 | 15.5 | As32 16%, Cr24 11%, Br65 8% |
| up | 275 | 1.49 | 0.00 | 3.7 | Cr29 47%, Cr30 21%, As35 4% |
| down | 277 | 0.04 | 1.00 | 13.4 | As33 20%, As32 12%, As36 9% |
| down | 278 | 1.43 | 0.00 | 2.4 | Cr18 63%, Cr19 7%, As33 5% |

E_defect − E_perfect = −980.9611 − (−981.3977) = 0.437 eV.

With the second sampling of k the same atoms gave this.

```
   1 F= -.98092226E+03 E0= -.98092226E+03  d E =-.201296E-23  mag=    -3.0000
```

There the difference is −980.9223 − (−981.3577) = 0.435 eV. The error bar is √(0.001² + 0.001²), which is rounded to 0.01 eV.

Against the pure elements, with E_F = 0, E_f = 0.437 + (−12.067) − (−14.594) = 2.96 ± 0.01 eV. It becomes 2.96 + (−1.87) − (0.10) = 0.99 eV when fixed by the rival phases.

##### Charge −1

VASP printed this energy after each step of the relaxation, in eV, and then these last iterations.

```
   1 F= -.97666665E+03 E0= -.97666203E+03  d E =-.924935E-02  mag=    -4.0001
   1 F= -.97751242E+03 E0= -.97751242E+03  d E =-.977512E+03  mag=    -4.0017
   2 F= -.97767212E+03 E0= -.97767212E+03  d E =-.977672E+03  mag=    -3.9997
   3 F= -.97771350E+03 E0= -.97771350E+03  d E =-.977714E+03  mag=    -3.9996
   4 F= -.97773511E+03 E0= -.97773511E+03  d E =-.977735E+03  mag=    -3.9996
   5 F= -.97774313E+03 E0= -.97774313E+03  d E =-.977743E+03  mag=    -4.0001
   6 F= -.97774762E+03 E0= -.97774762E+03  d E =-.977748E+03  mag=    -4.0002
   7 F= -.97775142E+03 E0= -.97775142E+03  d E =-.977751E+03  mag=    -4.0004
   1 F= -.97775330E+03 E0= -.97775330E+03  d E =-.286345E-29  mag=    -4.0000
   1 F= -.97774660E+03 E0= -.97774660E+03  d E =-.899633E-26  mag=    -4.0001
   1 F= -.97775419E+03 E0= -.97775419E+03  d E =-.670162E-19  mag=    -4.0000

       N       E                     dE             d eps       ncg     rms          rms(c)
...
DAV:   8    -0.977760673344E+03    0.12852E-01   -0.21150E-02  1848   0.505E-01    0.398E-01
DAV:   9    -0.977755577341E+03    0.50960E-02   -0.17432E-02  1824   0.384E-01    0.245E-01
DAV:  10    -0.977755134264E+03    0.44308E-03   -0.95076E-03  1712   0.248E-01    0.190E-01
DAV:  11    -0.977754504474E+03    0.62979E-03   -0.11788E-03  1208   0.141E-01    0.134E-01
DAV:  12    -0.977754114687E+03    0.38979E-03   -0.20805E-03  1424   0.149E-01    0.849E-02
DAV:  13    -0.977754186459E+03   -0.71771E-04   -0.14691E-03  1312   0.886E-02
   1 F= -.97775419E+03 E0= -.97775419E+03  d E =-.670162E-19  mag=    -4.0000

  free  energy   TOTEN  =      -977.75418646 eV
  energy  without entropy=     -977.75418646  energy(sigma->0) =     -977.75418646
```

It started from the perfect crystal's positions, slightly shaken. In 11 steps F fell by 1.09 eV, E0 ended at −977.7542 eV, and the largest force ended at 0.023 eV/Å. The cell's moment is −4.00 μB, against 0.00 without the defect. The relaxation and the second sampling of k took 25 min of wall time on 16 CPU cores.

Its atoms are Li 1 to 16, Cr 17 to 31, As 32 to 40 and Br 41 to 80. These are the relaxed atoms nearest to the defect, and any others that moved far, with the moments that VASP found in their spheres.

| Atom | From the defect (Å) | Offset x, y, z (Å) | Moved (Å) | Moment (μB) |
|---|---|---|---|---|
| As32 (the defect's) | 0.00 | 0.00 0.00 0.00 | 0.21 | 0.03 |
| As33 | 2.40 | −1.97 −0.20 1.37 | 0.08 | −0.25 |
| As36 | 2.44 | 1.21 −1.67 1.30 | 0.09 | −0.11 |
| Br42 | 2.65 | 1.23 1.94 1.32 | 0.14 | −0.04 |
| Br59 | 2.87 | −1.02 −2.02 −1.77 | 0.24 | −0.03 |
| Br60 | 3.10 | 2.43 −0.25 −1.90 | 0.31 | 0.03 |
| Br65 | 3.17 | −0.92 2.35 −1.93 | 0.36 | 0.00 |
| Cr24 | 3.54 | −0.85 −1.93 2.83 | 0.06 | 3.15 |
| Cr29 | 3.58 | 2.28 0.14 2.75 | 0.05 | 3.10 |
| Cr30 | 3.60 | −3.06 −1.90 −0.15 | 0.03 | 3.16 |
| Cr19 | 3.85 | 3.34 −1.89 −0.19 | 0.11 | −3.17 |
| Li6 | 3.95 | 0.00 −3.93 −0.34 | 0.06 | 0.00 |
| Li7 | 4.08 | 1.24 −1.98 −3.35 | 0.09 | 0.00 |
| Li10 | 4.08 | 0.00 4.07 −0.35 | 0.07 | 0.00 |

These pairs are much closer than any of their kind in the perfect crystal: As–As at 2.40 Å, As–As at 2.44 Å, As–Br at 2.65 Å and As–Br at 2.87 Å.

VASP's levels round the last filled one were these, in eV.

```
 spin component 1
 k-point     1 :       0.2300   -0.2300   -0.2920
  band No.  band energies     occupation
    269       1.9848      1.00000
    270       2.0047      1.00000
    271       2.0469      1.00000
    272       2.0852      1.00000
    273       2.2011      1.00000
    274       2.2808      1.00000
    275       3.6582      0.00000
    276       3.7116      0.00000
    277       3.8023      0.00000
    278       3.8502      0.00000
    279       3.9102      0.00000
    280       3.9506      0.00000
 spin component 2
 k-point     1 :       0.2300   -0.2300   -0.2920
  band No.  band energies     occupation
    273       2.0125      1.00000
    274       2.0311      1.00000
    275       2.0950      1.00000
    276       2.1615      1.00000
    277       2.3753      1.00000
    278       2.9207      1.00000
    279       3.6840      0.00000
    280       3.8327      0.00000
    281       3.9086      0.00000
    282       3.9392      0.00000
    283       3.9867      0.00000
    284       4.0653      0.00000
```

The mean potential at the atoms differs from the perfect cell's so that −0.015 eV is added to each, and the perfect cell's highest filled level, 2.165 eV, is taken away. The shares are from VASP's projections on the atoms.

| Spin | Band | Level (eV) | Filling | Atoms spanned | Largest shares |
|---|---|---|---|---|---|
| up | 274 | 0.10 | 1.00 | 13.7 | As32 16%, As34 12%, Cr24 10% |
| up | 275 | 1.48 | 0.00 | 3.6 | Cr29 48%, Cr30 21%, As35 5% |
| down | 277 | 0.20 | 1.00 | 5.5 | Cr18 35%, As33 19%, As32 11% |
| down | 278 | 0.74 | 1.00 | 2 | Cr18 70%, Br72 7%, Br77 5% |
| down | 279 | 1.50 | 0.00 | 3.4 | Cr25 49%, Cr26 23%, Br57 4% |

VASP's potentials at the atoms were these, in eV.

```
       1 -28.9543       2 -29.3209       3 -29.3362       4 -28.9057       5 -28.8736
       6 -29.3828       7 -29.1440       8 -28.6953       9 -28.8049      10 -29.2531
      11 -29.2339      12 -28.6961      13 -29.0200      14 -29.2097      15 -29.2321
      16 -29.0181      17-158.5550      18-156.8087      19-158.5252      20-158.5666
      21-158.8120      22-158.6203      23-158.3806      24-158.5936      25-158.8336
      26-158.6303      27-158.5731      28-158.4501      29-158.9133      30-158.6760
      31-158.5804      32 -56.8523      33 -55.2764      34 -54.8775      35 -55.1663
      36 -55.5013      37 -55.2432      38 -55.2412      39 -55.2408      40 -55.2375
      41 -68.0115      42 -68.0316      43 -67.1963      44 -67.2911      45 -67.6636
      46 -67.6010      47 -68.2598      48 -67.8408      49 -68.0434      50 -68.1890
      51 -68.0905      52 -67.9694      53 -67.2338      54 -67.1999      55 -67.5630
      56 -67.6748      57 -68.2511      58 -67.7861      59 -67.8188      60 -67.5898
      61 -68.0948      62 -67.9680      63 -67.2002      64 -67.1632      65 -66.9659
      66 -67.5685      67 -68.1904      68 -67.5118      69 -68.1463      70 -68.2905
      71 -68.0885      72 -67.4462      73 -67.3197      74 -67.3270      75 -67.7766
      76 -67.6306      77 -67.6790      78 -67.8072      79 -68.1132      80 -68.2601
```

Cr18, 5.0 Å away, lies 1.9 V from the far atoms' median, and its moment has gone from −3.12 to −3.54 μB, so it holds a carrier. So the alignment leaves out Br68 and Br72.

The point-charge model gives +0.188 eV for the images. Beyond 5.63 Å the 49 remaining far atoms' potentials differ from the model's by −0.014 V, with a scatter of 0.059 V. So E_corr = 0.188 − (−1)(−0.014) = +0.174 eV.

E_defect − E_perfect = −977.7542 − (−981.3977) = 3.644 eV.

With the second sampling of k the same atoms gave this.

```
   1 F= -.97771751E+03 E0= -.97771751E+03  d E =-.400876E-43  mag=    -4.0000
```

There the difference is −977.7175 − (−981.3577) = 3.640 eV. The error bar is √(0.003² + 0.059² + 0.002²), which is rounded to 0.06 eV.

Against the pure elements, with E_F = 0, E_f = 3.644 + (0.174) + (−12.067) − (−14.594) + (−1)(2.191) = 4.15 ± 0.06 eV. It becomes 4.15 + (−1.87) − (0.10) = 2.18 eV when fixed by the rival phases.

##### Its transition levels

Its lowest states cross where E_F = (4.15 − (2.96))/1 = 1.19 eV, from 0 to −1.

#### The As-on-Br antisite, on site Br2

##### Charge +1

VASP printed this energy after each step of the relaxation, in eV, and then these last iterations.

```
   1 F= -.98185737E+03 E0= -.98185737E+03  d E =-.294021E-13  mag=     1.0000
   1 F= -.98285056E+03 E0= -.98285056E+03  d E =-.982851E+03  mag=     0.9995
   2 F= -.98321277E+03 E0= -.98321277E+03  d E =-.983213E+03  mag=     0.9997
   3 F= -.98326099E+03 E0= -.98326099E+03  d E =-.983261E+03  mag=     0.9995
   4 F= -.98340875E+03 E0= -.98340875E+03  d E =-.983409E+03  mag=     1.0003
   5 F= -.98352487E+03 E0= -.98352487E+03  d E =-.983525E+03  mag=     0.9999
   6 F= -.98348031E+03 E0= -.98348031E+03  d E =-.983480E+03  mag=     0.9996
   7 F= -.98358415E+03 E0= -.98358415E+03  d E =-.983584E+03  mag=     1.0000
   8 F= -.98361956E+03 E0= -.98361956E+03  d E =-.983620E+03  mag=     1.0000
   9 F= -.98362383E+03 E0= -.98362383E+03  d E =-.983624E+03  mag=     1.0000
  10 F= -.98362588E+03 E0= -.98362588E+03  d E =-.983626E+03  mag=     1.0000
  11 F= -.98362721E+03 E0= -.98362721E+03  d E =-.983627E+03  mag=     1.0000
   1 F= -.98362787E+03 E0= -.98362787E+03  d E =-.540545E-38  mag=     1.0000

       N       E                     dE             d eps       ncg     rms          rms(c)
...
DAV:   4    -0.983619254153E+03    0.46588E-01   -0.27668E-01  1656   0.248E+00    0.572E-01
DAV:   5    -0.983628251282E+03   -0.89971E-02   -0.87812E-02  1952   0.815E-01    0.567E-01
DAV:   6    -0.983628733042E+03   -0.48176E-03   -0.65693E-03  2056   0.313E-01    0.382E-01
DAV:   7    -0.983628105507E+03    0.62754E-03   -0.34811E-03  1744   0.286E-01    0.217E-01
DAV:   8    -0.983627903862E+03    0.20165E-03   -0.13607E-03  1264   0.101E-01    0.815E-02
DAV:   9    -0.983627871999E+03    0.31863E-04   -0.32686E-04   712   0.733E-02
   1 F= -.98362787E+03 E0= -.98362787E+03  d E =-.540545E-38  mag=     1.0000

  free  energy   TOTEN  =      -983.62787200 eV
  energy  without entropy=     -983.62787200  energy(sigma->0) =     -983.62787200
```

It has 3 holes more than the nominal charges would give. It started from the perfect crystal's positions, with the bonds round one or two ions bent to hold the extra charge, slightly shaken. In 13 steps F fell by 1.77 eV, E0 ended at −983.6279 eV, and the largest force ended at 0.032 eV/Å. The cell's moment is 1.00 μB, against 0.00 without the defect. The relaxation and the second sampling of k took 18 min of wall time on 16 CPU cores.

Its atoms are Li 1 to 16, Cr 17 to 32, As 33 to 41 and Br 42 to 80. These are the relaxed atoms nearest to the defect, and any others that moved far, with the moments that VASP found in their spheres.

| Atom | From the defect (Å) | Offset x, y, z (Å) | Moved (Å) | Moment (μB) |
|---|---|---|---|---|
| As35 (the defect's) | 0.00 | 0.00 0.00 0.00 | 1.06 | −0.13 |
| Cr20 | 2.46 | −0.54 −1.20 −2.08 | 0.53 | 3.28 |
| As33 | 2.55 | −2.26 −1.18 −0.03 | 0.17 | −0.12 |
| As37 | 2.56 | 0.62 −2.48 −0.14 | 0.29 | −0.12 |
| Cr30 | 2.61 | 1.82 −1.00 1.59 | 0.25 | 3.31 |
| Br78 | 3.43 | −0.20 −1.38 3.14 | 0.37 | −0.06 |
| Li10 | 3.56 | −0.49 3.03 −1.80 | 0.14 | 0.00 |
| Cr25 | 3.59 | −1.30 −3.00 1.49 | 0.07 | 3.15 |
| Br65 | 3.67 | −1.35 0.94 −3.28 | 0.13 | −0.01 |
| Br60 | 3.89 | 1.74 −1.22 −3.26 | 0.15 | 0.01 |
| Br61 | 4.02 | −2.44 3.20 −0.07 | 0.03 | 0.07 |
| As36 | 4.07 | 3.91 −1.13 −0.04 | 0.13 | 0.33 |
| Br73 | 4.18 | 2.90 0.86 2.88 | 0.08 | 0.00 |
| Br74 | 4.26 | −0.47 3.05 2.94 | 0.02 | 0.01 |
| Br59 | 4.85 | −1.57 −3.15 −3.33 | 0.39 | −0.01 |

These pairs are much closer than any of their kind in the perfect crystal: As–As at 2.55 Å and As–As at 2.56 Å.

VASP's levels round the last filled one were these, in eV.

```
 spin component 1
 k-point     1 :       0.2300   -0.2300   -0.2920
  band No.  band energies     occupation
    274       2.0286      1.00000
    275       2.0782      1.00000
    276       2.1217      1.00000
    277       2.1822      1.00000
    278       2.2297      1.00000
    279       2.2821      1.00000
    280       2.9314      0.00000
    281       3.4632      0.00000
    282       3.7457      0.00000
    283       3.8889      0.00000
    284       3.9161      0.00000
    285       4.0460      0.00000
 spin component 2
 k-point     1 :       0.2300   -0.2300   -0.2920
  band No.  band energies     occupation
    273       2.0033      1.00000
    274       2.0346      1.00000
    275       2.0573      1.00000
    276       2.1095      1.00000
    277       2.2071      1.00000
    278       2.2429      1.00000
    279       3.4884      0.00000
    280       3.7739      0.00000
    281       3.8543      0.00000
    282       3.8797      0.00000
    283       3.9529      0.00000
    284       3.9814      0.00000
```

The mean potential at the atoms differs from the perfect cell's so that −0.005 eV is added to each, and the perfect cell's highest filled level, 2.165 eV, is taken away. The shares are from VASP's projections on the atoms.

| Spin | Band | Level (eV) | Filling | Atoms spanned | Largest shares |
|---|---|---|---|---|---|
| up | 279 | 0.11 | 1.00 | 15.9 | Cr30 16%, Cr20 11%, As40 9% |
| up | 280 | 0.76 | 0.00 | 4.3 | Cr31 44%, Cr20 12%, As35 12% |
| up | 281 | 1.29 | 0.00 | 2.5 | Cr31 62%, As34 7%, Br71 6% |
| down | 278 | 0.07 | 1.00 | 9.3 | As38 23%, As41 18%, Cr26 7% |
| down | 279 | 1.32 | 0.00 | 3.8 | Cr18 47%, Cr19 19%, As33 7% |

VASP's potentials at the atoms were these, in eV.

```
       1 -28.8752       2 -29.4113       3 -29.2152       4 -28.7573       5 -28.8786
       6 -29.3702       7 -29.1274       8 -28.7600       9 -28.9553      10 -29.3455
      11 -29.2417      12 -28.7573      13 -28.9976      14 -29.2110      15 -29.1435
      16 -28.7174      17-158.3650      18-158.9615      19-158.6179      20-158.1206
      21-158.3654      22-158.6365      23-158.3991      24-158.5215      25-158.8145
      26-158.6288      27-158.4270      28-158.3630      29-158.6187      30-158.1211
      31-159.2217      32-158.3749      33 -55.9707      34 -55.2458      35 -56.4146
      36 -55.2204      37 -55.9546      38 -55.0349      39 -55.0305      40 -55.0266
      41 -55.0381      42 -68.0457      43 -67.2306      44 -67.0546      45 -67.5548
      46 -67.5826      47 -68.0407      48 -67.6226      49 -68.0594      50 -68.2558
      51 -67.8879      52 -67.7450      53 -67.0639      54 -67.1153      55 -67.5906
      56 -67.8734      57 -68.0531      58 -67.6176      59 -68.0779      60 -68.3595
      61 -67.9571      62 -67.7313      63 -67.0717      64 -67.3495      65 -67.7523
      66 -67.4889      67 -68.0322      68 -67.7981      69 -68.0205      70 -68.0716
      71 -68.2658      72 -67.8552      73 -67.1964      74 -67.1195      75 -67.6202
      76 -67.5576      77 -68.1854      78 -67.8245      79 -67.9643      80 -68.0750
```

The point-charge model gives +0.188 eV for the images. Beyond 5.63 Å the 49 far atoms' potentials differ from the model's by +0.015 V, with a scatter of 0.086 V. So E_corr = 0.188 − (+1)(0.015) = +0.173 eV.

E_defect − E_perfect = −983.6279 − (−981.3977) = −2.230 eV.

With the second sampling of k the same atoms gave this.

```
   1 F= -.98359424E+03 E0= -.98359424E+03  d E =-.308280E-11  mag=     0.9999
```

There the difference is −983.5942 − (−981.3577) = −2.237 eV. The error bar is √(0.006² + 0.086² + 0.001²), which is rounded to 0.09 eV.

Against the pure elements, with E_F = 0, E_f = −2.230 + (0.173) − (−14.594) + (−13.062) + (+1)(2.191) = 1.67 ± 0.09 eV. It becomes 1.67 − (0.10) + (−1.27) = 0.30 eV when fixed by the rival phases.

##### Charge 0

VASP printed this energy after each step of the relaxation, in eV, and then these last iterations.

```
   1 F= -.97965593E+03 E0= -.97965593E+03  d E =-.141519E-67  mag=     0.0001
   1 F= -.98032844E+03 E0= -.98032844E+03  d E =-.980328E+03  mag=    -0.0004
   2 F= -.98054655E+03 E0= -.98054655E+03  d E =-.980547E+03  mag=     0.0005
   3 F= -.98059047E+03 E0= -.98059047E+03  d E =-.980590E+03  mag=    -0.0003
   4 F= -.98062302E+03 E0= -.98062302E+03  d E =-.980623E+03  mag=    -0.0002
   5 F= -.98064343E+03 E0= -.98064343E+03  d E =-.980643E+03  mag=    -0.0001
   6 F= -.98066584E+03 E0= -.98066584E+03  d E =-.980666E+03  mag=     0.0001
   7 F= -.98068712E+03 E0= -.98068712E+03  d E =-.980687E+03  mag=    -0.0000
   8 F= -.98069327E+03 E0= -.98069327E+03  d E =-.980693E+03  mag=     0.0002
   9 F= -.98072037E+03 E0= -.98072037E+03  d E =-.980720E+03  mag=    -0.0000
  10 F= -.98074571E+03 E0= -.98074571E+03  d E =-.980746E+03  mag=     0.0000
  11 F= -.98039739E+03 E0= -.98039739E+03  d E =-.980397E+03  mag=     0.0000
  12 F= -.98076517E+03 E0= -.98076517E+03  d E =-.980765E+03  mag=     0.0001
  13 F= -.98077858E+03 E0= -.98077858E+03  d E =-.980779E+03  mag=     0.0001
  14 F= -.98078264E+03 E0= -.98078264E+03  d E =-.980783E+03  mag=     0.0001
  15 F= -.98078368E+03 E0= -.98078368E+03  d E =-.980784E+03  mag=     0.0000
  16 F= -.98078272E+03 E0= -.98078272E+03  d E =-.980783E+03  mag=    -0.0001
  17 F= -.98078434E+03 E0= -.98078434E+03  d E =-.980784E+03  mag=    -0.0002
  18 F= -.98077870E+03 E0= -.98077870E+03  d E =-.980779E+03  mag=    -0.0000
  19 F= -.98078422E+03 E0= -.98078422E+03  d E =-.980784E+03  mag=    -0.0000
   1 F= -.98078463E+03 E0= -.98078463E+03  d E =-.277190E-11  mag=     0.0000

       N       E                     dE             d eps       ncg     rms          rms(c)
...
DAV:   4    -0.980782780924E+03    0.14579E-01   -0.64005E-02  1576   0.132E+00    0.283E-01
DAV:   5    -0.980785059492E+03   -0.22786E-02   -0.26905E-02  1944   0.447E-01    0.226E-01
DAV:   6    -0.980785025651E+03    0.33841E-04   -0.16788E-03  1144   0.164E-01    0.156E-01
DAV:   7    -0.980784768185E+03    0.25747E-03   -0.11123E-03  1080   0.128E-01    0.914E-02
DAV:   8    -0.980784605489E+03    0.16270E-03   -0.11249E-03  1112   0.914E-02    0.419E-02
DAV:   9    -0.980784626617E+03   -0.21128E-04   -0.25740E-04   624   0.707E-02
   1 F= -.98078463E+03 E0= -.98078463E+03  d E =-.277190E-11  mag=     0.0000

  free  energy   TOTEN  =      -980.78462662 eV
  energy  without entropy=     -980.78462662  energy(sigma->0) =     -980.78462662
```

It has 2 holes more than the nominal charges would give. It started from PET-MAD's structure, with the bonds round one or two ions bent to hold the extra charge, slightly shaken. In 21 steps F fell by 1.13 eV, E0 ended at −980.7846 eV, and the largest force ended at 0.019 eV/Å. The cell's moment is 0.00 μB, against 0.00 without the defect. The relaxation and the second sampling of k took 28 min of wall time on 16 CPU cores.

Its atoms are Li 1 to 16, Cr 17 to 32, As 33 to 41 and Br 42 to 80. These are the relaxed atoms nearest to the defect, and any others that moved far, with the moments that VASP found in their spheres.

| Atom | From the defect (Å) | Offset x, y, z (Å) | Moved (Å) | Moment (μB) |
|---|---|---|---|---|
| As35 (the defect's) | 0.00 | 0.00 0.00 0.00 | 0.86 | −0.19 |
| Cr30 | 2.47 | 0.63 −1.20 2.07 | 0.49 | 3.24 |
| As36 | 2.55 | 2.28 −1.13 0.06 | 0.44 | 0.21 |
| As37 | 2.58 | −0.52 −2.52 0.22 | 0.40 | −0.07 |
| Cr20 | 2.63 | −1.78 −1.15 −1.56 | 0.23 | 3.40 |
| Br60 | 3.47 | 0.34 −1.47 −3.12 | 0.30 | 0.01 |
| Cr19 | 3.64 | 1.42 −3.06 −1.36 | 0.16 | −3.19 |
| Li10 | 3.67 | −1.76 2.88 −1.45 | 0.07 | 0.00 |
| Br73 | 3.77 | 1.69 0.72 3.30 | 0.27 | 0.00 |
| Br78 | 3.82 | −1.61 −1.20 3.25 | 0.14 | −0.05 |
| As33 | 3.89 | −3.69 −1.23 0.11 | 0.18 | −0.30 |
| Br76 | 3.96 | 0.47 2.89 −2.67 | 0.18 | 0.01 |
| Br51 | 4.01 | 2.59 3.04 0.28 | 0.07 | −0.07 |
| Li5 | 4.01 | 1.36 0.81 −3.69 | 0.15 | 0.00 |
| Br67 | 4.92 | 1.72 −3.06 3.45 | 0.37 | 0.01 |
| Cr29 | 5.22 | 3.76 −3.15 1.79 | 0.11 | −3.49 |
| Li6 | 5.79 | −1.98 −5.18 −1.66 | 0.32 | 0.00 |

These pairs are much closer than any of their kind in the perfect crystal: As–As at 2.55 Å and As–As at 2.58 Å.

VASP's levels round the last filled one were these, in eV.

```
 spin component 1
 k-point     1 :       0.2300   -0.2300   -0.2920
  band No.  band energies     occupation
    274       2.0160      1.00000
    275       2.0478      1.00000
    276       2.0962      1.00000
    277       2.1433      1.00000
    278       2.1834      1.00000
    279       2.4224      1.00000
    280       3.7782      0.00000
    281       3.8955      0.00000
    282       3.9414      0.00000
    283       3.9832      0.00000
    284       4.0278      0.00000
    285       4.0911      0.00000
 spin component 2
 k-point     1 :       0.2300   -0.2300   -0.2920
  band No.  band energies     occupation
    274       2.0170      1.00000
    275       2.0780      1.00000
    276       2.1015      1.00000
    277       2.1425      1.00000
    278       2.1807      1.00000
    279       2.7298      1.00000
    280       3.6229      0.00000
    281       3.7724      0.00000
    282       3.8170      0.00000
    283       3.9163      0.00000
    284       3.9503      0.00000
    285       4.0278      0.00000
```

The mean potential at the atoms differs from the perfect cell's so that −0.038 eV is added to each, and the perfect cell's highest filled level, 2.165 eV, is taken away. The shares are from VASP's projections on the atoms.

| Spin | Band | Level (eV) | Filling | Atoms spanned | Largest shares |
|---|---|---|---|---|---|
| up | 279 | 0.22 | 1.00 | 4.2 | Cr20 40%, Cr30 27%, Br59 4% |
| up | 280 | 1.57 | 0.00 | 3.5 | Cr22 46%, Cr23 25%, Br47 4% |
| down | 279 | 0.53 | 1.00 | 2.9 | Cr29 57%, Br54 9%, As35 8% |
| down | 280 | 1.42 | 0.00 | 3.9 | Cr24 46%, Cr19 15%, As36 9% |

But the nominal charges don't describe this state. The highest filled orbital is led by Cr29, where an electron's potential energy has changed by +1.0 eV, so that ion has been reduced.

E_defect − E_perfect = −980.7846 − (−981.3977) = 0.613 eV.

With the second sampling of k the same atoms gave this.

```
   1 F= -.98074890E+03 E0= -.98074890E+03  d E =-.350435E-22  mag=     0.0000
```

There the difference is −980.7489 − (−981.3577) = 0.609 eV. The error bar is √(0.004² + 0.000²), which is rounded to 0.01 eV.

Against the pure elements, with E_F = 0, E_f = 0.613 − (−14.594) + (−13.062) = 2.15 ± 0.01 eV. It becomes 2.15 − (0.10) + (−1.27) = 0.78 eV when fixed by the rival phases.

Another start, from the atoms of charge −1, ended at nearly the same energy, in 65 min of wall time on 16 CPU cores.

```
1 F= -.98078460E+03 E0= -.98078460E+03  d E =-.130063E-11  mag=     0.0000
```

##### Charge −1

VASP printed this energy after each step of the relaxation, in eV, and then these last iterations.

```
   1 F= -.97657364E+03 E0= -.97657364E+03  d E =-.178719E-27  mag=    -1.0022
   1 F= -.97701627E+03 E0= -.97701627E+03  d E =-.977016E+03  mag=    -1.0010
   2 F= -.97708279E+03 E0= -.97708279E+03  d E =-.977083E+03  mag=    -1.0005
   3 F= -.97711743E+03 E0= -.97711743E+03  d E =-.977117E+03  mag=    -1.0000
   4 F= -.97713018E+03 E0= -.97713018E+03  d E =-.977130E+03  mag=    -1.0006
   5 F= -.97713735E+03 E0= -.97713735E+03  d E =-.977137E+03  mag=    -1.0001
   6 F= -.97714403E+03 E0= -.97714403E+03  d E =-.977144E+03  mag=    -0.9997
   7 F= -.97714609E+03 E0= -.97714609E+03  d E =-.977146E+03  mag=    -1.0004
   8 F= -.97714639E+03 E0= -.97714639E+03  d E =-.977146E+03  mag=    -0.9998
   9 F= -.97714749E+03 E0= -.97714749E+03  d E =-.977147E+03  mag=    -1.0000
  10 F= -.97714659E+03 E0= -.97714659E+03  d E =-.977147E+03  mag=    -0.9997
  11 F= -.97714772E+03 E0= -.97714772E+03  d E =-.977148E+03  mag=    -0.9999
   1 F= -.97714812E+03 E0= -.97714812E+03  d E =-.835058E-59  mag=    -1.0000

       N       E                     dE             d eps       ncg     rms          rms(c)
DAV:   1    -0.977214465227E+03   -0.97721E+03   -0.25156E+00  1336   0.677E+00    0.204E+00
DAV:   2    -0.977202852804E+03    0.11612E-01   -0.30260E-01  1528   0.263E+00    0.142E+00
DAV:   3    -0.977154104324E+03    0.48748E-01   -0.60986E-02  1800   0.173E+00    0.629E-01
DAV:   4    -0.977146268406E+03    0.78359E-02   -0.48619E-02  1536   0.104E+00    0.239E-01
DAV:   5    -0.977148103617E+03   -0.18352E-02   -0.16871E-02  1984   0.353E-01    0.193E-01
DAV:   6    -0.977148118036E+03   -0.14419E-04   -0.10576E-03  1000   0.139E-01
   1 F= -.97714812E+03 E0= -.97714812E+03  d E =-.835058E-59  mag=    -1.0000

  free  energy   TOTEN  =      -977.14811804 eV
  energy  without entropy=     -977.14811804  energy(sigma->0) =     -977.14811804
```

It has 1 hole more than the nominal charges would give. It started from the perfect crystal's positions, with the bonds round one or two ions bent to hold the extra charge, slightly shaken. In 13 steps F fell by 0.57 eV, E0 ended at −977.1481 eV, and the largest force ended at 0.046 eV/Å. The cell's moment is −1.00 μB, against 0.00 without the defect. The relaxation and the second sampling of k took 36 min of wall time on 16 CPU cores.

Its atoms are Li 1 to 16, Cr 17 to 32, As 33 to 41 and Br 42 to 80. These are the relaxed atoms nearest to the defect, and any others that moved far, with the moments that VASP found in their spheres.

| Atom | From the defect (Å) | Offset x, y, z (Å) | Moved (Å) | Moment (μB) |
|---|---|---|---|---|
| As35 (the defect's) | 0.00 | 0.00 0.00 0.00 | 0.04 | −0.61 |
| Cr30 | 2.44 | 0.98 −1.65 1.50 | 0.08 | 3.17 |
| Cr20 | 2.48 | −1.16 −1.69 −1.41 | 0.09 | 3.25 |
| Li10 | 2.67 | −1.04 2.04 −1.38 | 0.27 | −0.01 |
| As37 | 3.45 | −0.11 −3.45 0.08 | 0.06 | −0.19 |
| Br65 | 3.67 | −2.05 0.20 −3.04 | 0.03 | −0.01 |
| Br73 | 3.69 | 2.12 0.10 3.02 | 0.05 | −0.01 |
| As36 | 3.70 | 3.15 −1.94 0.08 | 0.07 | 0.34 |
| Br60 | 3.70 | 0.95 −1.99 −2.98 | 0.05 | 0.00 |
| As33 | 3.72 | −3.16 −1.96 0.10 | 0.03 | −0.29 |
| Br78 | 3.74 | −1.05 −1.89 3.05 | 0.02 | −0.07 |
| Br76 | 3.89 | 1.02 2.37 −2.90 | 0.03 | 0.00 |
| Br51 | 4.00 | 3.15 2.46 0.13 | 0.02 | −0.07 |
| Br61 | 4.05 | −3.20 2.47 0.11 | 0.02 | 0.07 |

VASP's levels round the last filled one were these, in eV.

```
 spin component 1
 k-point     1 :       0.2300   -0.2300   -0.2920
  band No.  band energies     occupation
    274       2.0119      1.00000
    275       2.0555      1.00000
    276       2.1386      1.00000
    277       2.2199      1.00000
    278       2.3051      1.00000
    279       2.4390      1.00000
    280       3.6902      0.00000
    281       3.8359      0.00000
    282       3.9009      0.00000
    283       3.9607      0.00000
    284       3.9933      0.00000
    285       4.0985      0.00000
 spin component 2
 k-point     1 :       0.2300   -0.2300   -0.2920
  band No.  band energies     occupation
    275       2.0240      1.00000
    276       2.0481      1.00000
    277       2.0715      1.00000
    278       2.3005      1.00000
    279       2.6332      1.00000
    280       2.8326      1.00000
    281       3.7159      0.00000
    282       3.8281      0.00000
    283       3.8611      0.00000
    284       3.9397      0.00000
    285       3.9613      0.00000
    286       4.0264      0.00000
```

The mean potential at the atoms differs from the perfect cell's so that −0.021 eV is added to each, and the perfect cell's highest filled level, 2.165 eV, is taken away. The shares are from VASP's projections on the atoms.

| Spin | Band | Level (eV) | Filling | Atoms spanned | Largest shares |
|---|---|---|---|---|---|
| up | 278 | 0.12 | 1.00 | 7.8 | Cr20 29%, Cr30 15%, As35 10% |
| up | 279 | 0.25 | 1.00 | 8.9 | Cr30 20%, Cr20 19%, As37 13% |
| up | 280 | 1.50 | 0.00 | 3.4 | Cr22 48%, Cr23 23%, Br47 4% |
| down | 278 | 0.11 | 1.00 | 8.5 | As37 28%, As33 12%, Cr19 11% |
| down | 279 | 0.45 | 1.00 | 6.9 | As35 31%, Cr29 14%, As33 13% |
| down | 280 | 0.65 | 1.00 | 5.5 | As35 32%, As37 24%, Cr20 11% |
| down | 281 | 1.53 | 0.00 | 3.6 | Cr26 45%, Cr27 25%, Br57 4% |

VASP's potentials at the atoms were these, in eV.

```
       1 -29.0174       2 -29.4360       3 -29.3346       4 -28.9520       5 -28.9317
       6 -29.2698       7 -29.2720       8 -28.8988       9 -28.8984      10 -29.1121
      11 -29.1718      12 -28.7612      13 -28.9816      14 -29.4835      15 -29.2776
      16 -28.8890      17-158.5659      18-158.6420      19-158.3917      20-157.5392
      21-158.5535      22-158.8373      23-158.6285      24-158.4059      25-158.2996
      26-158.7977      27-158.6119      28-158.5839      29-158.2842      30-157.8172
      31-158.4349      32-158.5390      33 -55.0236      34 -55.0653      35 -54.8478
      36 -55.0964      37 -54.7346      38 -55.2457      39 -55.2285      40 -55.2336
      41 -55.2636      42 -67.9908      43 -67.2119      44 -67.2955      45 -67.7369
      46 -67.5869      47 -68.2609      48 -67.8180      49 -68.0768      50 -68.1942
      51 -68.0976      52 -67.9060      53 -67.2593      54 -67.1316      55 -67.6979
      56 -67.5975      57 -68.2374      58 -67.8013      59 -67.6851      60 -68.1470
      61 -68.0683      62 -67.9613      63 -67.2079      64 -67.1693      65 -67.5481
      66 -67.6735      67 -67.7756      68 -67.6885      69 -68.0574      70 -68.2524
      71 -67.9765      72 -67.8942      73 -67.0886      74 -67.2767      75 -67.6435
      76 -67.6139      77 -68.1467      78 -67.6804      79 -68.1651      80 -68.2762
```

The point-charge model gives +0.188 eV for the images. Beyond 5.63 Å the 52 far atoms' potentials differ from the model's by −0.027 V, with a scatter of 0.066 V. So E_corr = 0.188 − (−1)(−0.027) = +0.161 eV.

E_defect − E_perfect = −977.1481 − (−981.3977) = 4.250 eV.

With the second sampling of k the same atoms gave this.

```
   1 F= -.97712034E+03 E0= -.97712034E+03  d E =-.876324E-20  mag=    -1.0000
```

There the difference is −977.1203 − (−981.3577) = 4.237 eV. The error bar is √(0.012² + 0.066² + 0.001²), which is rounded to 0.07 eV.

Against the pure elements, with E_F = 0, E_f = 4.250 + (0.161) − (−14.594) + (−13.062) + (−1)(2.191) = 3.75 ± 0.07 eV. It becomes 3.75 − (0.10) + (−1.27) = 2.38 eV when fixed by the rival phases.

##### Charge −1, another start, from the atoms of charge 0

VASP printed this energy after each step of the relaxation, in eV, and then these last iterations.

```
   1 F= -.97715659E+03 E0= -.97715303E+03  d E =-.712477E-02  mag=    -1.0000
   1 F= -.97728432E+03 E0= -.97728334E+03  d E =-.977284E+03  mag=    -0.9982
   2 F= -.97735244E+03 E0= -.97735244E+03  d E =-.977352E+03  mag=    -1.0006
   3 F= -.97737459E+03 E0= -.97737459E+03  d E =-.977375E+03  mag=    -1.0006
   4 F= -.97738965E+03 E0= -.97738965E+03  d E =-.977390E+03  mag=    -1.0004
   5 F= -.97739443E+03 E0= -.97739443E+03  d E =-.977394E+03  mag=    -0.9996
   6 F= -.97739736E+03 E0= -.97739736E+03  d E =-.977397E+03  mag=    -0.9997
   7 F= -.97739991E+03 E0= -.97739991E+03  d E =-.977400E+03  mag=    -1.0000
   1 F= -.97740028E+03 E0= -.97740028E+03  d E =-.122062E-63  mag=    -1.0000
   1 F= -.97726416E+03 E0= -.97726416E+03  d E =-.710657E-32  mag=    -1.0000
   1 F= -.97739918E+03 E0= -.97739918E+03  d E =-.127562E-65  mag=    -1.0000

       N       E                     dE             d eps       ncg     rms          rms(c)
...
DAV:  11    -0.977394099391E+03    0.20800E-02   -0.66206E-02  2008   0.880E-01    0.690E-01
DAV:  12    -0.977396666888E+03   -0.25675E-02   -0.36061E-02  2064   0.490E-01    0.469E-01
DAV:  13    -0.977398276246E+03   -0.16094E-02   -0.10788E-02  1984   0.299E-01    0.272E-01
DAV:  14    -0.977398850062E+03   -0.57382E-03   -0.51188E-03  1720   0.195E-01    0.159E-01
DAV:  15    -0.977399045855E+03   -0.19579E-03   -0.43192E-03  1752   0.198E-01    0.101E-01
DAV:  16    -0.977399183862E+03   -0.13801E-03   -0.97483E-04   896   0.787E-02
   1 F= -.97739918E+03 E0= -.97739918E+03  d E =-.127562E-65  mag=    -1.0000

  free  energy   TOTEN  =      -977.39918386 eV
  energy  without entropy=     -977.39918386  energy(sigma->0) =     -977.39918386
```

It started from an earlier relaxed structure of charge 0, whose atoms had ended in other places. In 11 steps F fell by 0.24 eV, E0 ended at −977.3992 eV, and the largest force ended at 0.029 eV/Å. The cell's moment is −1.00 μB, against 0.00 without the defect. The relaxation and the second sampling of k took 24 min of wall time on 16 CPU cores.

Its atoms are Li 1 to 16, Cr 17 to 32, As 33 to 41 and Br 42 to 80. These are the relaxed atoms nearest to the defect, and any others that moved far, with the moments that VASP found in their spheres.

| Atom | From the defect (Å) | Offset x, y, z (Å) | Moved (Å) | Moment (μB) |
|---|---|---|---|---|
| As35 (the defect's) | 0.00 | 0.00 0.00 0.00 | 0.65 | −0.15 |
| Cr30 | 2.48 | 0.74 −1.21 2.03 | 0.48 | 3.18 |
| As36 | 2.48 | 2.23 −1.08 −0.03 | 0.73 | 0.10 |
| As37 | 2.55 | −0.33 −2.53 0.18 | 0.48 | −0.07 |
| Cr20 | 2.61 | −1.61 −1.24 −1.64 | 0.27 | 3.40 |
| Li10 | 3.45 | −1.53 2.70 −1.49 | 0.03 | 0.00 |
| Br60 | 3.59 | 0.50 −1.56 −3.20 | 0.33 | 0.01 |
| As33 | 3.74 | −3.50 −1.33 0.05 | 0.17 | −0.28 |
| Cr19 | 3.82 | 1.58 −3.15 −1.47 | 0.22 | −3.34 |
| Br78 | 3.82 | −1.45 −1.32 3.28 | 0.21 | −0.04 |
| Br73 | 3.83 | 1.86 0.67 3.28 | 0.29 | 0.00 |
| Br65 | 3.96 | −2.44 0.79 −3.02 | 0.12 | −0.01 |
| Br76 | 3.98 | 0.69 2.79 −2.75 | 0.16 | 0.01 |
| Br51 | 4.06 | 2.79 2.93 0.23 | 0.09 | −0.07 |
| Br67 | 4.93 | 1.92 −3.09 3.34 | 0.30 | 0.01 |
| Cr24 | 5.13 | 4.81 −1.13 −1.37 | 0.15 | −3.56 |

These pairs are much closer than any of their kind in the perfect crystal: As–As at 2.48 Å and As–As at 2.55 Å.

VASP's levels round the last filled one were these, in eV.

```
 spin component 1
 k-point     1 :       0.2300   -0.2300   -0.2920
  band No.  band energies     occupation
    274       2.0217      1.00000
    275       2.0717      1.00000
    276       2.1770      1.00000
    277       2.2693      1.00000
    278       2.5233      1.00000
    279       2.5958      1.00000
    280       3.6953      0.00000
    281       3.8480      0.00000
    282       3.9240      0.00000
    283       3.9869      0.00000
    284       4.0849      0.00000
    285       4.0945      0.00000
 spin component 2
 k-point     1 :       0.2300   -0.2300   -0.2920
  band No.  band energies     occupation
    275       2.1011      1.00000
    276       2.1301      1.00000
    277       2.3009      1.00000
    278       2.4523      1.00000
    279       2.7224      1.00000
    280       3.1869      1.00000
    281       3.6761      0.00000
    282       3.8259      0.00000
    283       3.9225      0.00000
    284       3.9519      0.00000
    285       4.0166      0.00000
    286       4.0965      0.00000
```

The mean potential at the atoms differs from the perfect cell's so that −0.079 eV is added to each, and the perfect cell's highest filled level, 2.165 eV, is taken away. The shares are from VASP's projections on the atoms.

| Spin | Band | Level (eV) | Filling | Atoms spanned | Largest shares |
|---|---|---|---|---|---|
| up | 278 | 0.28 | 1.00 | 4.6 | Cr20 39%, Cr30 21%, As36 11% |
| up | 279 | 0.35 | 1.00 | 7.7 | Cr30 21%, Cr25 19%, As36 17% |
| up | 280 | 1.45 | 0.00 | 3.8 | Cr22 40%, Cr23 31%, Br47 3% |
| down | 278 | 0.21 | 1.00 | 7.9 | Cr24 26%, Cr29 16%, As34 11% |
| down | 279 | 0.48 | 1.00 | 3.1 | Cr29 55%, Cr24 12%, Br54 9% |
| down | 280 | 0.94 | 1.00 | 4.6 | Cr24 41%, Cr19 13%, As36 13% |
| down | 281 | 1.43 | 0.00 | 3.5 | Cr26 46%, Cr27 26%, Br57 4% |

The defect, or an ion beside it, has given up one or more of the electrons that its nominal charge would keep. The orbital that holds the electron, or part of it, spans 4.6 atoms and lies near the conduction band's edge, so the electron has gone to the band. Another start for this charge left no carrier in a band, and that one counts as the defect's own state. Its cell's energy is 0.25 eV higher than this, so in this functional it is only metastable.

##### Charge −2

VASP printed this energy after each step of the relaxation, in eV, and then these last iterations.

```
   1 F= -.97330817E+03 E0= -.97330817E+03  d E =-.782848E-13  mag=    -0.0000
   1 F= -.97365804E+03 E0= -.97365804E+03  d E =-.973658E+03  mag=    -0.0000
   2 F= -.97374409E+03 E0= -.97374409E+03  d E =-.973744E+03  mag=    -0.0000
   3 F= -.97378122E+03 E0= -.97378122E+03  d E =-.973781E+03  mag=    -0.0000
   4 F= -.97380483E+03 E0= -.97380483E+03  d E =-.973805E+03  mag=    -0.0000
   5 F= -.97381481E+03 E0= -.97381481E+03  d E =-.973815E+03  mag=    -0.0000
   6 F= -.97382148E+03 E0= -.97382148E+03  d E =-.973821E+03  mag=    -0.0000
   7 F= -.97382369E+03 E0= -.97382369E+03  d E =-.973824E+03  mag=    -0.0000
   1 F= -.97382553E+03 E0= -.97382553E+03  d E =-.352457E-21  mag=    -0.0000

       N       E                     dE             d eps       ncg     rms          rms(c)
...
DAV:   3    -0.973847142587E+03    0.12589E+00   -0.16060E-01  1904   0.262E+00    0.110E+00
DAV:   4    -0.973820639260E+03    0.26503E-01   -0.14831E-01  1560   0.183E+00    0.409E-01
DAV:   5    -0.973825654698E+03   -0.50154E-02   -0.49565E-02  1992   0.646E-01    0.392E-01
DAV:   6    -0.973825850668E+03   -0.19597E-03   -0.40626E-03  1880   0.243E-01    0.259E-01
DAV:   7    -0.973825609666E+03    0.24100E-03   -0.17973E-03  1280   0.186E-01    0.158E-01
DAV:   8    -0.973825530311E+03    0.79355E-04   -0.87106E-04   976   0.917E-02
   1 F= -.97382553E+03 E0= -.97382553E+03  d E =-.352457E-21  mag=    -0.0000

  free  energy   TOTEN  =      -973.82553031 eV
  energy  without entropy=     -973.82553031  energy(sigma->0) =     -973.82553031
```

At this charge every ion could keep its nominal one. It started from the perfect crystal's positions, slightly shaken. In 9 steps F fell by 0.52 eV, E0 ended at −973.8255 eV, and the largest force ended at 0.043 eV/Å. The cell's moment is 0.00 μB, against 0.00 without the defect. The relaxation and the second sampling of k took 19 min of wall time on 16 CPU cores.

Its atoms are Li 1 to 16, Cr 17 to 32, As 33 to 41 and Br 42 to 80. These are the relaxed atoms nearest to the defect, and any others that moved far, with the moments that VASP found in their spheres.

| Atom | From the defect (Å) | Offset x, y, z (Å) | Moved (Å) | Moment (μB) |
|---|---|---|---|---|
| As35 (the defect's) | 0.00 | 0.00 0.00 0.00 | 0.04 | −0.61 |
| Cr30 | 2.44 | 0.98 −1.65 1.50 | 0.09 | 3.17 |
| Cr20 | 2.48 | −1.16 −1.69 −1.41 | 0.09 | 3.24 |
| Li10 | 2.70 | −1.05 2.09 −1.35 | 0.25 | −0.01 |
| As37 | 3.45 | −0.11 −3.44 0.09 | 0.06 | −0.20 |
| Br65 | 3.66 | −2.06 0.20 −3.02 | 0.04 | −0.01 |
| As36 | 3.70 | 3.15 −1.93 0.09 | 0.07 | 0.33 |
| Br60 | 3.70 | 0.96 −1.99 −2.97 | 0.05 | 0.00 |
| Br73 | 3.71 | 2.13 0.08 3.03 | 0.06 | −0.01 |
| As33 | 3.72 | −3.16 −1.96 0.10 | 0.02 | −0.29 |
| Br78 | 3.74 | −1.05 −1.89 3.06 | 0.01 | −0.07 |
| Br76 | 3.87 | 1.02 2.36 −2.89 | 0.04 | 0.00 |
| Br74 | 3.99 | −1.13 2.25 3.09 | 0.14 | 0.00 |
| Br51 | 3.99 | 3.15 2.46 0.13 | 0.02 | −0.07 |
| Cr22 | 8.38 | −5.29 6.33 1.48 | 0.06 | 3.57 |

VASP's levels round the last filled one were these, in eV.

```
 spin component 1
 k-point     1 :       0.2300   -0.2300   -0.2920
  band No.  band energies     occupation
    275       2.1367      1.00000
    276       2.2043      1.00000
    277       2.2440      1.00000
    278       2.3212      1.00000
    279       2.3761      1.00000
    280       3.0316      1.00000
    281       3.8492      0.00000
    282       3.8836      0.00000
    283       4.0158      0.00000
    284       4.0640      0.00000
    285       4.1390      0.00000
    286       4.1682      0.00000
 spin component 2
 k-point     1 :       0.2300   -0.2300   -0.2920
  band No.  band energies     occupation
    275       2.0365      1.00000
    276       2.1463      1.00000
    277       2.1701      1.00000
    278       2.2330      1.00000
    279       2.5502      1.00000
    280       2.7490      1.00000
    281       3.7597      0.00000
    282       3.7758      0.00000
    283       3.9247      0.00000
    284       3.9352      0.00000
    285       3.9859      0.00000
    286       4.0478      0.00000
```

The mean potential at the atoms differs from the perfect cell's so that −0.065 eV is added to each, and the perfect cell's highest filled level, 2.165 eV, is taken away. The shares are from VASP's projections on the atoms.

| Spin | Band | Level (eV) | Filling | Atoms spanned | Largest shares |
|---|---|---|---|---|---|
| up | 279 | 0.15 | 1.00 | 13.7 | Cr30 14%, Cr20 14%, Cr22 12% |
| up | 280 | 0.80 | 1.00 | 2 | Cr22 70%, Br62 8%, Br47 7% |
| up | 281 | 1.62 | 0.00 | 2.6 | Cr23 61%, Br51 5%, As39 5% |
| down | 279 | 0.32 | 1.00 | 7.1 | As35 30%, Cr29 14%, As33 13% |
| down | 280 | 0.52 | 1.00 | 5.6 | As35 32%, As37 24%, Cr20 11% |
| down | 281 | 1.53 | 0.00 | 2.9 | Cr26 56%, Cr27 15%, Br57 5% |

But the nominal charges don't describe this state. The highest filled orbital is led by Cr22, where an electron's potential energy has changed by +2.0 eV, so that ion has been reduced.

VASP's potentials at the atoms were these, in eV.

```
       1 -29.0206       2 -29.2335       3 -29.2567       4 -28.7352       5 -28.9978
       6 -29.3755       7 -29.2631       8 -28.9383       9 -29.0096      10 -29.2136
      11 -29.2514      12 -28.8798      13 -29.0303      14 -29.3855      15 -29.3609
      16 -28.8981      17-158.4296      18-158.6859      19-158.4672      20-157.6241
      21-158.4261      22-156.6575      23-158.4909      24-158.4799      25-158.3894
      26-158.7332      27-158.4005      28-158.3741      29-158.3676      30-157.8932
      31-158.5380      32-158.3626      33 -55.1008      34 -55.1501      35 -54.9399
      36 -55.1987      37 -54.8281      38 -55.1642      39 -55.1453      40 -55.0197
      41 -54.8481      42 -68.0358      43 -67.2720      44 -67.3147      45 -67.6280
      46 -67.6451      47 -67.6055      48 -67.7952      49 -68.1019      50 -68.2471
      51 -68.0617      52 -67.9160      53 -67.1677      54 -67.2113      55 -67.7036
      56 -67.5877      57 -68.2217      58 -67.5530      59 -67.7535      60 -68.2432
      61 -68.0373      62 -67.3669      63 -67.2509      64 -67.2781      65 -67.6494
      66 -67.6354      67 -67.8790      68 -67.7799      69 -68.0375      70 -68.2142
      71 -68.0690      72 -67.9597      73 -67.1864      74 -67.2186      75 -67.7036
      76 -67.6734      77 -68.2207      78 -67.7673      79 -68.0740      80 -68.2357
```

Cr22, 8.4 Å away, lies 2.2 V from the far atoms' median, and its moment has gone from 3.12 to 3.57 μB, so it holds a carrier. So the alignment leaves out Br47, Cr22, Br53, Br58, Br62, As40 and As41.

The point-charge model gives +0.751 eV for the images. Beyond 5.63 Å the 45 remaining far atoms' potentials differ from the model's by −0.091 V, with a scatter of 0.107 V. So E_corr = 0.751 − (−2)(−0.091) = +0.569 eV.

E_defect − E_perfect = −973.8255 − (−981.3977) = 7.572 eV.

With the second sampling of k the same atoms gave this.

```
   1 F= -.97380364E+03 E0= -.97380364E+03  d E =-.289640E-42  mag=     0.0000
```

There the difference is −973.8036 − (−981.3577) = 7.554 eV. The error bar is √(0.018² + 0.215² + 0.002²), which is rounded to 0.22 eV.

Against the pure elements, with E_F = 0, E_f = 7.572 + (0.569) − (−14.594) + (−13.062) + (−2)(2.191) = 5.29 ± 0.22 eV. It becomes 5.29 − (0.10) + (−1.27) = 3.92 eV when fixed by the rival phases.

##### Its transition levels

Its lowest states cross where E_F = (2.15 − (1.67))/1 = 0.48 eV, from +1 to 0.

#### The Br vacancy, on site Br4

##### Charge +1

VASP printed this energy after each step of the relaxation, in eV, and then these last iterations.

```
   1 F= -.96846541E+03 E0= -.96846541E+03  d E =-.729352E-29  mag=     0.0000
   1 F= -.96872144E+03 E0= -.96872144E+03  d E =-.968721E+03  mag=    -0.0000
   2 F= -.96882137E+03 E0= -.96882137E+03  d E =-.968821E+03  mag=    -0.0000
   3 F= -.96889296E+03 E0= -.96889296E+03  d E =-.968893E+03  mag=    -0.0000
   4 F= -.96895401E+03 E0= -.96895401E+03  d E =-.968954E+03  mag=    -0.0000
   5 F= -.96901138E+03 E0= -.96901138E+03  d E =-.969011E+03  mag=    -0.0000
   6 F= -.96906393E+03 E0= -.96906393E+03  d E =-.969064E+03  mag=     0.0000
   7 F= -.96910328E+03 E0= -.96910328E+03  d E =-.969103E+03  mag=     0.0000
   8 F= -.96914516E+03 E0= -.96914516E+03  d E =-.969145E+03  mag=     0.0000
   9 F= -.96917654E+03 E0= -.96917654E+03  d E =-.969177E+03  mag=     0.0000
  10 F= -.96920029E+03 E0= -.96920029E+03  d E =-.969200E+03  mag=     0.0000
  11 F= -.96921168E+03 E0= -.96921168E+03  d E =-.969212E+03  mag=     0.0000
  12 F= -.96921937E+03 E0= -.96921937E+03  d E =-.969219E+03  mag=     0.0000
  13 F= -.96922246E+03 E0= -.96922246E+03  d E =-.969222E+03  mag=     0.0000
  14 F= -.96922458E+03 E0= -.96922458E+03  d E =-.969225E+03  mag=    -0.0000
  15 F= -.96922618E+03 E0= -.96922618E+03  d E =-.969226E+03  mag=    -0.0000
  16 F= -.96922579E+03 E0= -.96922579E+03  d E =-.969226E+03  mag=    -0.0000
  17 F= -.96922649E+03 E0= -.96922649E+03  d E =-.969226E+03  mag=    -0.0000
  18 F= -.96922746E+03 E0= -.96922746E+03  d E =-.969227E+03  mag=    -0.0000
   1 F= -.96922749E+03 E0= -.96922749E+03  d E =-.565687E-14  mag=     0.0000

       N       E                     dE             d eps       ncg     rms          rms(c)
...
DAV:   4    -0.969225142620E+03    0.32865E-01   -0.12642E-01  1648   0.187E+00    0.376E-01
DAV:   5    -0.969228936749E+03   -0.37941E-02   -0.51639E-02  1832   0.647E-01    0.355E-01
DAV:   6    -0.969228779951E+03    0.15680E-03   -0.50469E-03  1720   0.272E-01    0.240E-01
DAV:   7    -0.969228255057E+03    0.52489E-03   -0.15703E-03  1168   0.158E-01    0.165E-01
DAV:   8    -0.969227613155E+03    0.64190E-03   -0.17786E-03  1368   0.116E-01    0.738E-02
DAV:   9    -0.969227489676E+03    0.12348E-03   -0.70721E-04   928   0.789E-02
   1 F= -.96922749E+03 E0= -.96922749E+03  d E =-.565687E-14  mag=     0.0000

  free  energy   TOTEN  =      -969.22748968 eV
  energy  without entropy=     -969.22748968  energy(sigma->0) =     -969.22748968
```

At this charge every ion could keep its nominal one. It started from the perfect crystal's positions, slightly shaken. In 20 steps F fell by 0.76 eV, E0 ended at −969.2275 eV, and the largest force ended at 0.020 eV/Å. The cell's moment is 0.00 μB, against 0.00 without the defect. The relaxation and the second sampling of k took 31 min of wall time on 16 CPU cores.

Its atoms are Li 1 to 16, Cr 17 to 32, As 33 to 40 and Br 41 to 79. These are the relaxed atoms nearest to the defect, and any others that moved far, with the moments that VASP found in their spheres.

| Atom | From the defect (Å) | Offset x, y, z (Å) | Moved (Å) | Moment (μB) |
|---|---|---|---|---|
| Cr17 | 2.80 | −0.87 2.07 −1.68 | 0.16 | 3.25 |
| Br50 | 3.61 | −1.95 0.20 −3.03 | 0.04 | −0.07 |
| Br72 | 3.62 | −2.92 −2.13 −0.23 | 0.11 | 0.00 |
| Br56 | 3.64 | −2.95 2.14 −0.11 | 0.07 | 0.01 |
| Li4 | 3.67 | 3.56 −0.10 0.90 | 1.25 | 0.00 |
| Br57 | 3.75 | 0.20 3.74 −0.14 | 0.07 | −0.06 |
| Br69 | 3.80 | −0.99 −1.88 3.14 | 0.07 | −0.03 |
| Br44 | 3.85 | 2.27 0.21 3.11 | 0.06 | −0.01 |
| Br43 | 3.90 | 3.20 −2.22 −0.14 | 0.15 | −0.01 |
| As40 | 3.95 | 1.20 2.17 −3.07 | 0.02 | −0.25 |
| Br46 | 4.00 | 3.33 2.22 −0.07 | 0.04 | −0.01 |
| Br45 | 4.06 | −0.95 2.35 3.17 | 0.11 | −0.01 |
| Br71 | 4.08 | 1.17 −2.31 −3.15 | 0.02 | 0.06 |
| Li16 | 4.09 | −4.05 −0.13 0.52 | 0.10 | 0.00 |
| Li1 | 4.35 | 0.00 0.30 4.34 | 1.91 | 0.00 |

VASP's levels round the last filled one were these, in eV.

```
 spin component 1
 k-point     1 :       0.2300   -0.2300   -0.2920
  band No.  band energies     occupation
    271       1.8662      1.00000
    272       1.9238      1.00000
    273       1.9567      1.00000
    274       1.9880      1.00000
    275       2.0560      1.00000
    276       2.1273      1.00000
    277       3.4052      0.00000
    278       3.6180      0.00000
    279       3.7196      0.00000
    280       3.7539      0.00000
    281       3.7973      0.00000
    282       3.8875      0.00000
 spin component 2
 k-point     1 :       0.2300   -0.2300   -0.2920
  band No.  band energies     occupation
    271       1.7874      1.00000
    272       1.8797      1.00000
    273       1.9041      1.00000
    274       1.9800      1.00000
    275       2.0600      1.00000
    276       2.1182      1.00000
    277       3.5448      0.00000
    278       3.7265      0.00000
    279       3.7512      0.00000
    280       3.8035      0.00000
    281       3.8727      0.00000
    282       3.9318      0.00000
```

The mean potential at the atoms differs from the perfect cell's so that +0.110 eV is added to each, and the perfect cell's highest filled level, 2.165 eV, is taken away. The shares are from VASP's projections on the atoms.

| Spin | Band | Level (eV) | Filling | Atoms spanned | Largest shares |
|---|---|---|---|---|---|
| up | 276 | 0.07 | 1.00 | 11.4 | As35 21%, As34 15%, Cr30 8% |
| up | 277 | 1.35 | 0.00 | 6.1 | Cr17 30%, As37 20%, Cr28 15% |
| down | 276 | 0.06 | 1.00 | 9.3 | As33 24%, As36 19%, Cr18 6% |
| down | 277 | 1.49 | 0.00 | 2.3 | Cr26 65%, Cr27 8%, Br51 5% |

VASP's potentials at the atoms were these, in eV.

```
       1 -29.6253       2 -29.4210       3 -29.2707       4 -29.5206       5 -28.9447
       6 -29.3819       7 -29.3667       8 -28.8250       9 -28.8935      10 -29.4319
      11 -29.3364      12 -28.8709      13 -29.0493      14 -29.4111      15 -29.2830
      16 -29.1018      17-158.5538      18-158.7828      19-158.5783      20-158.5199
      21-158.6042      22-158.8709      23-158.8284      24-158.4979      25-158.4893
      26-159.0203      27-158.7079      28-158.8352      29-158.5291      30-158.7464
      31-158.5468      32-158.6843      33 -55.1657      34 -55.1783      35 -55.1697
      36 -55.1877      37 -55.6008      38 -55.3275      39 -55.3303      40 -55.2842
      41 -68.1896      42 -67.8823      43 -67.1914      44 -67.8111      45 -67.5904
      46 -68.2724      47 -67.8960      48 -68.0791      49 -68.1748      50 -68.1947
      51 -68.3122      52 -67.1951      53 -67.1804      54 -67.6308      55 -67.6724
      56 -68.3816      57 -67.9597      58 -68.1274      59 -68.2019      60 -68.0998
      61 -68.0053      62 -67.2369      63 -67.1505      64 -67.6399      65 -67.6278
      66 -68.1623      67 -67.7604      68 -68.1772      69 -68.2632      70 -68.0025
      71 -67.8592      72 -67.2366      73 -67.6013      74 -67.7684      75 -67.6770
      76 -68.1550      77 -67.7308      78 -68.1452      79 -68.4140
```

The point-charge model gives +0.188 eV for the images. Beyond 5.63 Å the 54 far atoms' potentials differ from the model's by +0.147 V, with a scatter of 0.087 V. So E_corr = 0.188 − (+1)(0.147) = +0.041 eV.

E_defect − E_perfect = −969.2275 − (−981.3977) = 12.170 eV.

With the second sampling of k the same atoms gave this.

```
   1 F= -.96919331E+03 E0= -.96919331E+03  d E =-.847205E-30  mag=     0.0000
```

There the difference is −969.1933 − (−981.3577) = 12.164 eV. The error bar is √(0.006² + 0.087² + 0.001²), which is rounded to 0.09 eV.

Against the pure elements, with E_F = 0, E_f = 12.170 + (0.041) + (−13.062) + (+1)(2.191) = 1.34 ± 0.09 eV. It becomes 1.34 + (−1.27) = 0.08 eV when fixed by the rival phases.

##### Charge 0

VASP printed this energy after each step of the relaxation, in eV, and then these last iterations.

```
   1 F= -.96514576E+03 E0= -.96514576E+03  d E =-.732090E-21  mag=     0.9998
   1 F= -.96575710E+03 E0= -.96575710E+03  d E =-.965757E+03  mag=     1.0000
   2 F= -.96589853E+03 E0= -.96589853E+03  d E =-.965899E+03  mag=     1.0000
   3 F= -.96594086E+03 E0= -.96594086E+03  d E =-.965941E+03  mag=     1.0000
   4 F= -.96596462E+03 E0= -.96596462E+03  d E =-.965965E+03  mag=     1.0000
   5 F= -.96597724E+03 E0= -.96597724E+03  d E =-.965977E+03  mag=     1.0000
   6 F= -.96598158E+03 E0= -.96598158E+03  d E =-.965982E+03  mag=     1.0000
   7 F= -.96598430E+03 E0= -.96598430E+03  d E =-.965984E+03  mag=     1.0000
   8 F= -.96598544E+03 E0= -.96598544E+03  d E =-.965985E+03  mag=     1.0000
   1 F= -.96598524E+03 E0= -.96598524E+03  d E =-.869643E-87  mag=     1.0000

       N       E                     dE             d eps       ncg     rms          rms(c)
...
DAV:   5    -0.965991013466E+03   -0.11691E-01   -0.18875E-01  1952   0.122E+00    0.630E-01
DAV:   6    -0.965989905070E+03    0.11084E-02   -0.18185E-02  2080   0.482E-01    0.437E-01
DAV:   7    -0.965987495135E+03    0.24099E-02   -0.93577E-03  1968   0.318E-01    0.267E-01
DAV:   8    -0.965985639661E+03    0.18555E-02   -0.54381E-03  1672   0.197E-01    0.123E-01
DAV:   9    -0.965985334539E+03    0.30512E-03   -0.28642E-03  1584   0.126E-01    0.107E-01
DAV:  10    -0.965985241447E+03    0.93092E-04   -0.28920E-04   696   0.740E-02
   1 F= -.96598524E+03 E0= -.96598524E+03  d E =-.869643E-87  mag=     1.0000

  free  energy   TOTEN  =      -965.98524145 eV
  energy  without entropy=     -965.98524145  energy(sigma->0) =     -965.98524145
```

It started from PET-MAD's structure, with the bonds round one or two ions bent to hold the extra charge, slightly shaken. In 10 steps F fell by 0.84 eV, E0 ended at −965.9852 eV, and the largest force ended at 0.043 eV/Å. The cell's moment is 1.00 μB, against 0.00 without the defect. The relaxation and the second sampling of k took 29 min of wall time on 16 CPU cores.

Its atoms are Li 1 to 16, Cr 17 to 32, As 33 to 40 and Br 41 to 79. These are the relaxed atoms nearest to the defect, and any others that moved far, with the moments that VASP found in their spheres.

| Atom | From the defect (Å) | Offset x, y, z (Å) | Moved (Å) | Moment (μB) |
|---|---|---|---|---|
| Cr17 | 2.96 | −0.87 2.23 −1.75 | 0.32 | 3.41 |
| Br72 | 3.62 | −2.93 −2.12 −0.24 | 0.10 | 0.00 |
| Br50 | 3.64 | −1.97 0.29 −3.04 | 0.10 | −0.06 |
| Li4 | 3.65 | 3.55 −0.06 0.83 | 1.21 | 0.00 |
| Br56 | 3.65 | −2.93 2.18 −0.08 | 0.05 | 0.03 |
| Br69 | 3.73 | −1.04 −1.87 3.05 | 0.11 | −0.02 |
| Br44 | 3.81 | 2.34 0.28 3.00 | 0.09 | 0.01 |
| Br57 | 3.85 | 0.25 3.84 −0.12 | 0.03 | −0.04 |
| As40 | 3.89 | 1.28 2.12 −3.00 | 0.13 | −0.24 |
| Br43 | 3.91 | 3.21 −2.22 −0.14 | 0.15 | −0.01 |
| Li16 | 4.06 | −4.02 −0.07 0.51 | 0.07 | 0.00 |
| Br46 | 4.06 | 3.37 2.28 −0.05 | 0.08 | −0.01 |
| Br45 | 4.06 | −0.91 2.34 3.19 | 0.14 | −0.01 |
| Br71 | 4.07 | 1.18 −2.30 −3.14 | 0.04 | 0.06 |
| Li1 | 4.30 | 0.12 0.17 4.30 | 1.88 | 0.00 |
| As37 | 5.54 | −2.06 3.98 −3.26 | 0.38 | −0.20 |

VASP's levels round the last filled one were these, in eV.

```
 spin component 1
 k-point     1 :       0.2300   -0.2300   -0.2920
  band No.  band energies     occupation
    272       1.9501      1.00000
    273       1.9756      1.00000
    274       2.0102      1.00000
    275       2.0494      1.00000
    276       2.1667      1.00000
    277       3.0684      1.00000
    278       3.6566      0.00000
    279       3.7448      0.00000
    280       3.8018      0.00000
    281       3.8614      0.00000
    282       3.8979      0.00000
    283       3.9621      0.00000
 spin component 2
 k-point     1 :       0.2300   -0.2300   -0.2920
  band No.  band energies     occupation
    271       1.8856      1.00000
    272       1.9049      1.00000
    273       1.9698      1.00000
    274       1.9961      1.00000
    275       2.0561      1.00000
    276       2.1319      1.00000
    277       3.6586      0.00000
    278       3.7617      0.00000
    279       3.7857      0.00000
    280       3.8211      0.00000
    281       3.8662      0.00000
    282       3.9040      0.00000
```

The mean potential at the atoms differs from the perfect cell's so that +0.084 eV is added to each, and the perfect cell's highest filled level, 2.165 eV, is taken away. The shares are from VASP's projections on the atoms.

| Spin | Band | Level (eV) | Filling | Atoms spanned | Largest shares |
|---|---|---|---|---|---|
| up | 277 | 0.99 | 1.00 | 5.9 | Cr17 27%, As37 22%, Cr28 20% |
| up | 278 | 1.58 | 0.00 | 3.6 | Cr30 46%, Cr31 25%, Br66 4% |
| down | 276 | 0.05 | 1.00 | 7.9 | As37 31%, Cr26 11%, As40 9% |
| down | 277 | 1.58 | 0.00 | 3.7 | Cr18 44%, Cr19 27%, Br76 4% |

The orbital that holds the electron, or part of it, spans 5.9 atoms and lies near the conduction band's edge, so the electron has gone to the band. From this start the defect doesn't localise that carrier, so this isn't counted as a charge state of its own. The carrier is taken as free, which leaves out any weaker binding.

##### Charge −1

VASP printed this energy after each step of the relaxation, in eV, and then these last iterations.

```
   1 F= -.96122082E+03 E0= -.96121726E+03  d E =-.712331E-02  mag=     1.9995
   1 F= -.96189013E+03 E0= -.96188581E+03  d E =-.961890E+03  mag=     2.0000
   2 F= -.96201660E+03 E0= -.96201258E+03  d E =-.962017E+03  mag=     2.0000
   1 F= -.96208437E+03 E0= -.96208048E+03  d E =-.777572E-02  mag=     2.0000
   1 F= -.96214835E+03 E0= -.96214467E+03  d E =-.735472E-02  mag=     2.0000
   1 F= -.96221371E+03 E0= -.96221047E+03  d E =-.647309E-02  mag=     2.0000
   1 F= -.96227612E+03 E0= -.96227382E+03  d E =-.459039E-02  mag=     2.0000
   1 F= -.96233151E+03 E0= -.96233075E+03  d E =-.152203E-02  mag=     2.0000
   1 F= -.96238781E+03 E0= -.96238781E+03  d E =-.143017E-09  mag=     2.0007
   1 F= -.96246275E+03 E0= -.96246275E+03  d E =-.345286E-12  mag=     2.0000
   1 F= -.96254340E+03 E0= -.96254340E+03  d E =-.229327E-18  mag=     2.0018
   1 F= -.96257879E+03 E0= -.96257879E+03  d E =-.707087E-30  mag=     2.0036
   1 F= -.96259736E+03 E0= -.96259736E+03  d E =-.935921E-36  mag=     2.0013
   1 F= -.96260503E+03 E0= -.96260503E+03  d E =-.129393E-37  mag=     2.0000
   1 F= -.96260817E+03 E0= -.96260817E+03  d E =-.128018E-27  mag=     2.0000

       N       E                     dE             d eps       ncg     rms          rms(c)
...
DAV:   9    -0.962608587947E+03    0.11098E-01   -0.34533E-02  1848   0.664E-01    0.294E-01
DAV:  10    -0.962608436150E+03    0.15180E-03   -0.25359E-02  1720   0.355E-01    0.333E-01
DAV:  11    -0.962608079621E+03    0.35653E-03   -0.31574E-03  1616   0.166E-01    0.272E-01
DAV:  12    -0.962607706007E+03    0.37361E-03   -0.23182E-03  1304   0.197E-01    0.185E-01
DAV:  13    -0.962608075786E+03   -0.36978E-03   -0.30072E-03  1504   0.138E-01    0.116E-01
DAV:  14    -0.962608172138E+03   -0.96352E-04   -0.86603E-04  1000   0.839E-02
   1 F= -.96260817E+03 E0= -.96260817E+03  d E =-.128018E-27  mag=     2.0000

  free  energy   TOTEN  =      -962.60817214 eV
  energy  without entropy=     -962.60817214  energy(sigma->0) =     -962.60817214
```

It has 2 electrons more than the nominal charges would give. It started from the perfect crystal's positions, with the bonds round one or two ions bent to hold the extra charge, slightly shaken. In 15 steps F fell by 1.39 eV, E0 ended at −962.6082 eV, and the largest force ended at 0.053 eV/Å. The cell's moment is 2.00 μB, against 0.00 without the defect. The relaxation and the second sampling of k took 62 min of wall time on 16 CPU cores.

Its atoms are Li 1 to 16, Cr 17 to 32, As 33 to 40 and Br 41 to 79. These are the relaxed atoms nearest to the defect, and any others that moved far, with the moments that VASP found in their spheres.

| Atom | From the defect (Å) | Offset x, y, z (Å) | Moved (Å) | Moment (μB) |
|---|---|---|---|---|
| Li4 | 2.79 | 2.67 −0.15 0.79 | 0.42 | 0.00 |
| Cr17 | 2.82 | −0.88 2.07 −1.69 | 0.17 | 3.25 |
| Br72 | 3.58 | −2.85 −2.15 −0.23 | 0.14 | 0.00 |
| Br50 | 3.64 | −1.97 0.20 −3.05 | 0.02 | −0.07 |
| Br57 | 3.64 | 0.21 3.63 −0.05 | 0.19 | −0.05 |
| Br56 | 3.64 | −2.95 2.13 −0.11 | 0.08 | 0.01 |
| Br69 | 3.76 | −1.00 −1.88 3.09 | 0.07 | −0.03 |
| Br44 | 3.80 | 2.14 0.25 3.13 | 0.19 | −0.01 |
| As40 | 3.97 | 1.19 2.20 −3.08 | 0.01 | −0.20 |
| Li16 | 3.97 | −3.92 −0.14 0.58 | 0.13 | 0.00 |
| Br43 | 3.99 | 3.31 −2.21 −0.21 | 0.05 | 0.00 |
| Br46 | 4.01 | 3.46 2.01 0.06 | 0.26 | 0.03 |
| Br45 | 4.10 | −0.98 2.37 3.20 | 0.09 | 0.00 |
| Br71 | 4.13 | 1.22 −2.32 −3.19 | 0.05 | 0.06 |
| Li1 | 4.33 | −0.10 0.26 4.32 | 1.90 | 0.00 |
| Cr30 | 5.90 | −4.08 −3.92 −1.68 | 0.10 | 3.58 |
| Li6 | 6.12 | −3.08 2.58 4.61 | 0.31 | 0.00 |

VASP's levels round the last filled one were these, in eV.

```
 spin component 1
 k-point     1 :       0.2300   -0.2300   -0.2920
  band No.  band energies     occupation
    273       2.1145      1.00000
    274       2.1835      1.00000
    275       2.2290      1.00000
    276       2.3185      1.00000
    277       2.8945      1.00000
    278       3.0183      1.00000
    279       3.3454      0.00000
    280       3.6240      0.00000
    281       3.8131      0.00000
    282       3.8588      0.00000
    283       3.9725      0.00000
    284       4.0716      0.00000
 spin component 2
 k-point     1 :       0.2300   -0.2300   -0.2920
  band No.  band energies     occupation
    271       1.9027      1.00000
    272       1.9895      1.00000
    273       2.0094      1.00000
    274       2.0600      1.00000
    275       2.1696      1.00000
    276       2.1973      1.00000
    277       3.5142      0.00000
    278       3.7446      0.00000
    279       3.7955      0.00000
    280       3.8658      0.00000
    281       3.9139      0.00000
    282       3.9749      0.00000
```

The mean potential at the atoms differs from the perfect cell's so that +0.008 eV is added to each, and the perfect cell's highest filled level, 2.165 eV, is taken away. The shares are from VASP's projections on the atoms.

| Spin | Band | Level (eV) | Filling | Atoms spanned | Largest shares |
|---|---|---|---|---|---|
| up | 276 | 0.16 | 1.00 | 4.2 | Cr30 44%, As35 18%, As34 6% |
| up | 277 | 0.74 | 1.00 | 2.1 | Cr22 67%, Br61 7%, Br46 6% |
| up | 278 | 0.86 | 1.00 | 2 | Cr30 69%, Br42 8%, Br66 7% |
| up | 279 | 1.19 | 0.00 | 5.6 | Cr17 32%, As37 21%, Cr28 16% |
| up | 280 | 1.47 | 0.00 | 2.9 | Cr23 57%, Cr28 9%, Br50 5% |
| down | 276 | 0.04 | 1.00 | 9.2 | As36 24%, As33 17%, Cr19 7% |
| down | 277 | 1.36 | 0.00 | 2 | Cr26 70%, Br51 6%, Br56 6% |

An extra carrier sits on Cr30, 5.9 Å away, so this state is a polaron at a distance from the defect, and a nearer ion might bind it more strongly.

VASP's potentials at the atoms were these, in eV.

```
       1 -29.6491       2 -29.3254       3 -29.2778       4 -29.4599       5 -29.0459
       6 -29.2877       7 -29.4049       8 -28.8951       9 -28.9684      10 -29.2558
      11 -29.3325      12 -28.7278      13 -29.0347      14 -29.4412      15 -29.3464
      16 -28.9611      17-158.5251      18-158.7671      19-158.4119      20-158.3826
      21-158.5425      22-156.8388      23-158.7137      24-158.3936      25-158.4200
      26-159.0036      27-158.5630      28-158.7320      29-158.4629      30-156.6679
      31-158.4897      32-158.5523      33 -55.1419      34 -55.1565      35 -55.0241
      36 -54.8453      37 -55.5902      38 -55.3278      39 -55.1737      40 -55.0143
      41 -68.1739      42 -67.3647      43 -67.4243      44 -67.9264      45 -67.6168
      46 -67.8100      47 -67.9413      48 -68.0954      49 -68.1631      50 -68.2722
      51 -68.4140      52 -67.2026      53 -67.1799      54 -67.6680      55 -67.6790
      56 -68.4288      57 -67.8287      58 -68.0834      59 -68.2332      60 -68.0915
      61 -67.5161      62 -67.3244      63 -67.2709      64 -67.6123      65 -67.6329
      66 -67.5979      67 -67.8310      68 -68.1952      69 -68.2968      70 -68.0515
      71 -67.9547      72 -67.2730      73 -67.2842      74 -67.7342      75 -67.7384
      76 -68.2053      77 -67.5623      78 -68.1462      79 -68.3952
```

Cr30, 5.9 Å away, lies 2.1 V from the far atoms' median, and its moment has gone from 3.12 to 3.58 μB, so it holds a carrier. So the alignment leaves out Br42, As36, Br66, Cr30 and Br77. Cr22, 4.9 Å away, lies 1.9 V from the far atoms' median, and its moment has gone from 3.12 to 3.56 μB, so it holds a carrier. So the alignment leaves out Br52, Br61 and As39.

The point-charge model gives +0.188 eV for the images. Beyond 5.63 Å the 45 remaining far atoms' potentials differ from the model's by 0.000 V, with a scatter of 0.147 V. So E_corr = 0.188 − (−1)(0.000) = +0.188 eV.

E_defect − E_perfect = −962.6082 − (−981.3977) = 18.790 eV.

With the second sampling of k the same atoms gave this.

```
   1 F= -.96258896E+03 E0= -.96258896E+03  d E =-.236147E-21  mag=     1.9999
```

There the difference is −962.5890 − (−981.3577) = 18.769 eV. The error bar is √(0.021² + 0.147² + 0.004²), which is rounded to 0.15 eV.

Against the pure elements, with E_F = 0, E_f = 18.790 + (0.188) + (−13.062) + (−1)(2.191) = 3.72 ± 0.15 eV. It becomes 3.72 + (−1.27) = 2.46 eV when fixed by the rival phases.

##### Its transition levels

Its lowest states cross where E_F = (3.72 − (1.34))/2 = 1.19 eV, from +1 to −1.

#### The Br interstitial, from void 2

##### Charge +1

VASP printed this energy after each step of the relaxation, in eV, and then these last iterations.

```
   1 F= -.99439627E+03 E0= -.99439479E+03  d E =-.296232E-02  mag=    -0.0000
   1 F= -.99556671E+03 E0= -.99556594E+03  d E =-.995567E+03  mag=    -0.0014
   2 F= -.99593524E+03 E0= -.99593447E+03  d E =-.995935E+03  mag=    -0.0007
   3 F= -.99611013E+03 E0= -.99611007E+03  d E =-.996110E+03  mag=     0.0010
   4 F= -.99629982E+03 E0= -.99629982E+03  d E =-.996300E+03  mag=    -0.0001
   5 F= -.99647321E+03 E0= -.99647321E+03  d E =-.996473E+03  mag=     0.0002
   6 F= -.99654293E+03 E0= -.99654293E+03  d E =-.996543E+03  mag=     0.0011
   7 F= -.99658381E+03 E0= -.99658381E+03  d E =-.996584E+03  mag=     0.0002
   8 F= -.99661147E+03 E0= -.99661147E+03  d E =-.996611E+03  mag=    -0.0002
   9 F= -.99662920E+03 E0= -.99662920E+03  d E =-.996629E+03  mag=    -0.0001
  10 F= -.99664567E+03 E0= -.99664567E+03  d E =-.996646E+03  mag=     0.0001
  11 F= -.99666779E+03 E0= -.99666779E+03  d E =-.996668E+03  mag=    -0.0000
  12 F= -.99672529E+03 E0= -.99672529E+03  d E =-.996725E+03  mag=     0.0000
  13 F= -.99674722E+03 E0= -.99674722E+03  d E =-.996747E+03  mag=    -0.0000
  14 F= -.99683834E+03 E0= -.99683834E+03  d E =-.996838E+03  mag=     0.0001
  15 F= -.99696448E+03 E0= -.99696448E+03  d E =-.996964E+03  mag=    -0.0000
  16 F= -.99706288E+03 E0= -.99706288E+03  d E =-.997063E+03  mag=    -0.0000
  17 F= -.99709158E+03 E0= -.99709158E+03  d E =-.997092E+03  mag=     0.0001
  18 F= -.99712752E+03 E0= -.99712752E+03  d E =-.997128E+03  mag=     0.0000
  19 F= -.99713984E+03 E0= -.99713984E+03  d E =-.997140E+03  mag=     0.0000
  20 F= -.99715332E+03 E0= -.99715332E+03  d E =-.997153E+03  mag=     0.0001
  21 F= -.99715756E+03 E0= -.99715756E+03  d E =-.997158E+03  mag=     0.0000
  22 F= -.99715982E+03 E0= -.99715982E+03  d E =-.997160E+03  mag=    -0.0001
   1 F= -.99716035E+03 E0= -.99716035E+03  d E =-.981469E-26  mag=     0.0000

       N       E                     dE             d eps       ncg     rms          rms(c)
...
DAV:   5    -0.997165373535E+03   -0.21789E-01   -0.26806E-01  1904   0.148E+00    0.949E-01
DAV:   6    -0.997164564657E+03    0.80888E-03   -0.22826E-02  2032   0.614E-01    0.632E-01
DAV:   7    -0.997162508496E+03    0.20562E-02   -0.99450E-03  2080   0.404E-01    0.430E-01
DAV:   8    -0.997160698020E+03    0.18105E-02   -0.59047E-03  1744   0.214E-01    0.172E-01
DAV:   9    -0.997160466895E+03    0.23112E-03   -0.27910E-03  1616   0.161E-01    0.111E-01
DAV:  10    -0.997160348416E+03    0.11848E-03   -0.32856E-04   752   0.770E-02
   1 F= -.99716035E+03 E0= -.99716035E+03  d E =-.981469E-26  mag=     0.0000

  free  energy   TOTEN  =      -997.16034842 eV
  energy  without entropy=     -997.16034842  energy(sigma->0) =     -997.16034842
```

It has 2 holes more than the nominal charges would give. It started from PET-MAD's structure, with the bonds round one or two ions bent to hold the extra charge, slightly shaken. In 24 steps F fell by 2.76 eV, E0 ended at −997.1603 eV, and the largest force ended at 0.025 eV/Å. The cell's moment is 0.00 μB, against 0.00 without the defect. The relaxation and the second sampling of k took 40 min of wall time on 16 CPU cores.

Its atoms are Li 1 to 16, Cr 17 to 32, As 33 to 40 and Br 41 to 81. These are the relaxed atoms nearest to the defect, and any others that moved far, with the moments that VASP found in their spheres.

| Atom | From the defect (Å) | Offset x, y, z (Å) | Moved (Å) | Moment (μB) |
|---|---|---|---|---|
| Br81 (the defect's) | 0.00 | 0.00 0.00 0.00 |  | 0.03 |
| As35 | 2.35 | −0.89 −1.98 0.91 | 0.76 | 0.12 |
| Cr24 | 2.52 | 1.96 −1.12 −1.11 | 0.43 | −3.12 |
| Br51 | 3.22 | −0.37 3.13 0.67 | 0.18 | −0.07 |
| Br55 | 3.24 | 1.27 0.71 −2.89 | 0.64 | 0.00 |
| Br72 | 3.35 | 3.29 0.57 0.24 | 0.61 | 0.06 |
| Li5 | 3.38 | −1.28 0.71 −3.05 | 0.33 | 0.00 |
| Li14 | 3.56 | 1.76 2.94 −0.97 | 0.26 | 0.00 |
| Br42 | 3.74 | −3.66 0.42 0.65 | 0.18 | −0.06 |
| Br60 | 3.80 | −2.53 −1.53 −2.39 | 0.03 | 0.01 |
| Cr30 | 3.83 | −2.77 −1.30 2.31 | 0.37 | 3.05 |
| Br49 | 3.86 | 0.63 −3.04 −2.29 | 0.15 | 0.05 |
| Br73 | 3.88 | −1.49 0.53 3.55 | 0.11 | 0.01 |
| Cr19 | 3.89 | −1.56 −3.44 −0.93 | 0.24 | −3.12 |
| Li8 | 5.50 | 0.94 0.33 −5.41 | 0.39 | 0.00 |

These pairs are much closer than any of their kind in the perfect crystal: As–Br at 2.35 Å.

VASP's levels round the last filled one were these, in eV.

```
 spin component 1
 k-point     1 :       0.2300   -0.2300   -0.2920
  band No.  band energies     occupation
    278       2.0898      1.00000
    279       2.1064      1.00000
    280       2.1924      1.00000
    281       2.2470      1.00000
    282       2.3384      1.00000
    283       2.3794      1.00000
    284       3.8867      0.00000
    285       3.9542      0.00000
    286       3.9926      0.00000
    287       4.0463      0.00000
    288       4.1073      0.00000
    289       4.1753      0.00000
 spin component 2
 k-point     1 :       0.2300   -0.2300   -0.2920
  band No.  band energies     occupation
    278       2.1045      1.00000
    279       2.1715      1.00000
    280       2.2220      1.00000
    281       2.2599      1.00000
    282       2.3314      1.00000
    283       2.3492      1.00000
    284       3.4509      0.00000
    285       3.6577      0.00000
    286       3.6831      0.00000
    287       3.8630      0.00000
    288       3.9704      0.00000
    289       3.9880      0.00000
```

The mean potential at the atoms differs from the perfect cell's so that −0.093 eV is added to each, and the perfect cell's highest filled level, 2.165 eV, is taken away. The shares are from VASP's projections on the atoms.

| Spin | Band | Level (eV) | Filling | Atoms spanned | Largest shares |
|---|---|---|---|---|---|
| up | 283 | 0.12 | 1.00 | 10.6 | As39 22%, As38 16%, Cr22 8% |
| up | 284 | 1.63 | 0.00 | 2.6 | Cr31 61%, Cr30 5%, As34 5% |
| down | 283 | 0.09 | 1.00 | 13.1 | As37 20%, As40 14%, Cr27 5% |
| down | 284 | 1.19 | 0.00 | 6.1 | Cr19 32%, Cr24 17%, Cr29 15% |
| down | 285 | 1.40 | 0.00 | 7.5 | Cr19 23%, Cr29 20%, Cr24 15% |
| down | 286 | 1.43 | 0.00 | 5 | Cr24 35%, Cr29 24%, Cr19 12% |

VASP's potentials at the atoms were these, in eV.

```
       1 -28.7041       2 -29.2828       3 -29.0273       4 -28.6310       5 -29.1105
       6 -29.2726       7 -29.0540       8 -28.6297       9 -28.8763      10 -29.2189
      11 -29.1245      12 -28.5645      13 -28.5853      14 -29.3722      15 -28.9990
      16 -28.6878      17-158.2338      18-158.6511      19-158.8825      20-158.4493
      21-158.2447      22-158.5929      23-158.2751      24-159.0379      25-158.3795
      26-158.5586      27-158.3237      28-158.3066      29-158.8202      30-158.5812
      31-158.5737      32-158.2621      33 -55.1274      34 -55.3032      35 -56.2968
      36 -55.2706      37 -54.9676      38 -54.9381      39 -54.8979      40 -54.9163
      41 -68.1067      42 -67.7339      43 -67.0212      44 -67.0014      45 -67.4604
      46 -67.6850      47 -67.9654      48 -67.4920      49 -68.0474      50 -68.3663
      51 -67.9297      52 -67.6824      53 -66.9954      54 -67.2921      55 -67.4882
      56 -67.4852      57 -67.9549      58 -67.5173      59 -67.9792      60 -68.1384
      61 -67.7629      62 -67.6673      63 -66.9672      64 -67.0470      65 -67.4684
      66 -67.3539      67 -67.9745      68 -67.7359      69 -67.8406      70 -68.0114
      71 -67.9608      72 -67.9078      73 -67.0461      74 -66.9366      75 -67.4242
      76 -67.3996      77 -68.0042      78 -67.6779      79 -67.9516      80 -67.9357
      81 -68.6691
```

The point-charge model gives +0.188 eV for the images. Beyond 5.63 Å the 47 far atoms' potentials differ from the model's by −0.095 V, with a scatter of 0.082 V. So E_corr = 0.188 − (+1)(−0.095) = +0.282 eV.

E_defect − E_perfect = −997.1603 − (−981.3977) = −15.763 eV.

With the second sampling of k the same atoms gave this.

```
   1 F= -.99712704E+03 E0= -.99712704E+03  d E =-.499416E-16  mag=     0.0000
```

There the difference is −997.1270 − (−981.3577) = −15.769 eV. The error bar is √(0.007² + 0.082² + 0.002²), which is rounded to 0.08 eV.

Against the pure elements, with E_F = 0, E_f = −15.763 + (0.282) − (−13.062) + (+1)(2.191) = −0.23 ± 0.08 eV. It becomes −0.23 − (−1.27) = 1.04 eV when fixed by the rival phases.

##### Charge 0, from void 4

VASP printed this energy after each step of the relaxation, in eV, and then these last iterations.

```
   1 F= -.99342396E+03 E0= -.99342396E+03  d E =-.436135E-27  mag=    -0.9996
   1 F= -.99375582E+03 E0= -.99375582E+03  d E =-.993756E+03  mag=    -1.0021
   2 F= -.99385172E+03 E0= -.99385172E+03  d E =-.993852E+03  mag=    -1.0003
   3 F= -.99388112E+03 E0= -.99388112E+03  d E =-.993881E+03  mag=    -0.9999
   4 F= -.99389485E+03 E0= -.99389485E+03  d E =-.993895E+03  mag=    -1.0002
   5 F= -.99390202E+03 E0= -.99390202E+03  d E =-.993902E+03  mag=    -1.0001
   6 F= -.99390713E+03 E0= -.99390713E+03  d E =-.993907E+03  mag=    -1.0000
   7 F= -.99390873E+03 E0= -.99390873E+03  d E =-.993909E+03  mag=    -0.9998
   8 F= -.99390967E+03 E0= -.99390967E+03  d E =-.993910E+03  mag=    -1.0000
   9 F= -.99391065E+03 E0= -.99391065E+03  d E =-.993911E+03  mag=    -1.0000
  10 F= -.99391077E+03 E0= -.99391077E+03  d E =-.993911E+03  mag=    -1.0000
  11 F= -.99391194E+03 E0= -.99391194E+03  d E =-.993912E+03  mag=    -1.0000
  12 F= -.99391205E+03 E0= -.99391205E+03  d E =-.993912E+03  mag=    -1.0000
   1 F= -.99391255E+03 E0= -.99391255E+03  d E =-.511203E-30  mag=    -1.0000

       N       E                     dE             d eps       ncg     rms          rms(c)
...
DAV:   2    -0.993979198549E+03    0.13285E-01   -0.36665E-01  1528   0.278E+00    0.161E+00
DAV:   3    -0.993921961364E+03    0.57237E-01   -0.64905E-02  1904   0.188E+00    0.751E-01
DAV:   4    -0.993910265206E+03    0.11696E-01   -0.63969E-02  1752   0.127E+00    0.285E-01
DAV:   5    -0.993912672239E+03   -0.24070E-02   -0.24333E-02  1832   0.401E-01    0.252E-01
DAV:   6    -0.993912705099E+03   -0.32860E-04   -0.17067E-03  1344   0.165E-01    0.174E-01
DAV:   7    -0.993912549451E+03    0.15565E-03   -0.76272E-04   968   0.122E-01
   1 F= -.99391255E+03 E0= -.99391255E+03  d E =-.511203E-30  mag=    -1.0000

  free  energy   TOTEN  =      -993.91254945 eV
  energy  without entropy=     -993.91254945  energy(sigma->0) =     -993.91254945
```

It has 1 hole more than the nominal charges would give. It started from PET-OMat's structure, slightly shaken. In 14 steps F fell by 0.49 eV, E0 ended at −993.9126 eV, and the largest force ended at 0.041 eV/Å. The cell's moment is −1.00 μB, against 0.00 without the defect. The relaxation and the second sampling of k took 41 min of wall time on 16 CPU cores.

Its atoms are Li 1 to 16, Cr 17 to 32, As 33 to 40 and Br 41 to 81. These are the relaxed atoms nearest to the defect, and any others that moved far, with the moments that VASP found in their spheres.

| Atom | From the defect (Å) | Offset x, y, z (Å) | Moved (Å) | Moment (μB) |
|---|---|---|---|---|
| Br81 (the defect's) | 0.00 | 0.00 0.00 0.00 |  | −0.02 |
| As34 | 2.37 | 0.66 2.08 −0.94 | 0.72 | 0.10 |
| Li2 | 2.69 | −1.17 −0.82 −2.28 | 0.26 | 0.00 |
| Cr29 | 2.72 | −2.19 1.23 1.05 | 0.45 | −3.55 |
| Li8 | 3.02 | 0.93 −0.62 2.81 | 0.38 | 0.00 |
| Br62 | 3.20 | 0.16 −3.06 −0.91 | 0.22 | −0.07 |
| Br54 | 3.30 | −1.57 −0.53 2.85 | 0.74 | 0.01 |
| Br41 | 3.46 | −3.33 −0.64 −0.69 | 0.38 | 0.03 |
| Br71 | 3.54 | 3.43 −0.33 −0.82 | 0.19 | −0.07 |
| Br77 | 3.65 | 2.32 1.66 2.28 | 0.05 | 0.02 |
| Cr31 | 3.76 | 2.49 1.43 −2.42 | 0.33 | 3.14 |
| Br56 | 3.87 | 1.13 −0.45 −3.67 | 0.07 | 0.01 |
| Cr18 | 3.94 | 1.33 3.60 0.86 | 0.29 | −3.06 |
| Br68 | 3.99 | −0.76 3.20 2.25 | 0.10 | 0.02 |
| Br67 | 5.27 | −4.29 1.83 2.45 | 0.39 | −0.02 |
| Li5 | 5.46 | −1.25 −0.27 5.31 | 0.56 | 0.00 |

These pairs are much closer than any of their kind in the perfect crystal: As–Br at 2.37 Å.

VASP's levels round the last filled one were these, in eV.

```
 spin component 1
 k-point     1 :       0.2300   -0.2300   -0.2920
  band No.  band energies     occupation
    278       2.1383      1.00000
    279       2.1573      1.00000
    280       2.2113      1.00000
    281       2.2524      1.00000
    282       2.2942      1.00000
    283       2.3286      1.00000
    284       3.9197      0.00000
    285       3.9724      0.00000
    286       4.0192      0.00000
    287       4.0771      0.00000
    288       4.1385      0.00000
    289       4.1683      0.00000
 spin component 2
 k-point     1 :       0.2300   -0.2300   -0.2920
  band No.  band energies     occupation
    279       2.1773      1.00000
    280       2.2323      1.00000
    281       2.2678      1.00000
    282       2.2918      1.00000
    283       2.4514      1.00000
    284       2.9682      1.00000
    285       3.6549      0.00000
    286       3.7901      0.00000
    287       3.8717      0.00000
    288       3.9155      0.00000
    289       4.0836      0.00000
    290       4.1750      0.00000
```

The mean potential at the atoms differs from the perfect cell's so that −0.131 eV is added to each, and the perfect cell's highest filled level, 2.165 eV, is taken away. The shares are from VASP's projections on the atoms.

| Spin | Band | Level (eV) | Filling | Atoms spanned | Largest shares |
|---|---|---|---|---|---|
| up | 283 | 0.03 | 1.00 | 9.2 | As35 28%, Cr30 11%, Cr19 7% |
| up | 284 | 1.62 | 0.00 | 4.1 | Cr22 36%, Cr23 33%, As39 3% |
| down | 283 | 0.15 | 1.00 | 12.5 | Cr24 16%, As33 14%, Cr29 11% |
| down | 284 | 0.67 | 1.00 | 2 | Cr29 71%, Br41 6%, Br81 5% |
| down | 285 | 1.36 | 0.00 | 3.6 | Cr18 51%, Cr24 11%, Br68 5% |
| down | 286 | 1.49 | 0.00 | 4.4 | Cr18 40%, Cr24 22%, As34 9% |

But the nominal charges don't describe this state. The highest filled orbital is led by Cr29, where an electron's potential energy has changed by +1.6 eV, so that ion has been reduced.

E_defect − E_perfect = −993.9126 − (−981.3977) = −12.515 eV.

With the second sampling of k the same atoms gave this.

```
   1 F= -.99387606E+03 E0= -.99387606E+03  d E =-.501736E-25  mag=    -0.9999
```

There the difference is −993.8761 − (−981.3577) = −12.518 eV. The error bar is √(0.004² + 0.000²), which is rounded to 0.01 eV.

Against the pure elements, with E_F = 0, E_f = −12.515 − (−13.062) = 0.55 ± 0.01 eV. It becomes 0.55 − (−1.27) = 1.81 eV when fixed by the rival phases.

##### Charge 0, another start

VASP printed this energy after each step of the relaxation, in eV, and then these last iterations.

```
   1 F= -.99226258E+03 E0= -.99226258E+03  d E =-.462395E-25  mag=    -0.9994
   1 F= -.99315642E+03 E0= -.99315642E+03  d E =-.993156E+03  mag=    -1.0000
   2 F= -.99347205E+03 E0= -.99347205E+03  d E =-.993472E+03  mag=    -1.0000
   3 F= -.99362815E+03 E0= -.99362815E+03  d E =-.993628E+03  mag=    -1.0000
   4 F= -.99372735E+03 E0= -.99372735E+03  d E =-.993727E+03  mag=    -1.0000
   5 F= -.99375879E+03 E0= -.99375879E+03  d E =-.993759E+03  mag=    -1.0000
   6 F= -.99379170E+03 E0= -.99379170E+03  d E =-.993792E+03  mag=    -1.0000
   7 F= -.99381372E+03 E0= -.99381372E+03  d E =-.993814E+03  mag=    -1.0000
   8 F= -.99382315E+03 E0= -.99382315E+03  d E =-.993823E+03  mag=    -1.0000
   9 F= -.99383109E+03 E0= -.99383109E+03  d E =-.993831E+03  mag=    -1.0000
  10 F= -.99383500E+03 E0= -.99383500E+03  d E =-.993835E+03  mag=    -1.0000
  11 F= -.99383936E+03 E0= -.99383936E+03  d E =-.993839E+03  mag=    -1.0000
  12 F= -.99384100E+03 E0= -.99384100E+03  d E =-.993841E+03  mag=    -1.0000
   1 F= -.99384110E+03 E0= -.99384110E+03  d E =-.425781E-40  mag=    -1.0000

       N       E                     dE             d eps       ncg     rms          rms(c)
...
DAV:   5    -0.993843261856E+03   -0.12142E-01   -0.14124E-01  1944   0.105E+00    0.559E-01
DAV:   6    -0.993843244137E+03    0.17719E-04   -0.11969E-02  2136   0.405E-01    0.390E-01
DAV:   7    -0.993842246769E+03    0.99737E-03   -0.47517E-03  1880   0.253E-01    0.249E-01
DAV:   8    -0.993841357169E+03    0.88960E-03   -0.23400E-03  1456   0.149E-01    0.116E-01
DAV:   9    -0.993841146359E+03    0.21081E-03   -0.16701E-03  1472   0.109E-01    0.750E-02
DAV:  10    -0.993841103527E+03    0.42832E-04   -0.29808E-04   696   0.688E-02
   1 F= -.99384110E+03 E0= -.99384110E+03  d E =-.425781E-40  mag=    -1.0000

  free  energy   TOTEN  =      -993.84110353 eV
  energy  without entropy=     -993.84110353  energy(sigma->0) =     -993.84110353
```

It has 1 hole more than the nominal charges would give. It started from PET-MAD's structure, slightly shaken. In 14 steps F fell by 1.58 eV, E0 ended at −993.8411 eV, and the largest force ended at 0.043 eV/Å. The cell's moment is −1.00 μB, against 0.00 without the defect. The relaxation and the second sampling of k took 40 min of wall time on 16 CPU cores.

Its atoms are Li 1 to 16, Cr 17 to 32, As 33 to 40 and Br 41 to 81. These are the relaxed atoms nearest to the defect, and any others that moved far, with the moments that VASP found in their spheres.

| Atom | From the defect (Å) | Offset x, y, z (Å) | Moved (Å) | Moment (μB) |
|---|---|---|---|---|
| Br81 (the defect's) | 0.00 | 0.00 0.00 0.00 |  | −0.07 |
| As35 | 2.39 | 0.31 −2.19 0.89 | 0.23 | 0.12 |
| Li5 | 2.67 | −0.45 0.17 −2.62 | 0.39 | 0.00 |
| Br51 | 3.03 | 0.48 2.79 1.07 | 0.37 | −0.09 |
| Cr24 | 3.24 | 2.49 −1.97 −0.60 | 0.16 | −3.27 |
| Li14 | 3.25 | 2.41 2.05 −0.74 | 0.17 | 0.00 |
| Br55 | 3.31 | 2.11 0.00 −2.55 | 0.65 | 0.00 |
| Br42 | 3.33 | −3.15 −0.14 1.08 | 0.48 | −0.08 |
| Br60 | 3.49 | −1.82 −2.07 −2.14 | 0.11 | 0.02 |
| Br76 | 3.51 | −1.64 2.36 −2.02 | 0.09 | 0.00 |
| Cr30 | 3.56 | −1.79 −1.87 2.44 | 0.17 | 3.13 |
| Br72 | 3.67 | 3.59 −0.12 0.78 | 0.11 | 0.06 |
| Br73 | 3.81 | −0.62 0.02 3.76 | 0.08 | 0.00 |
| Cr19 | 4.00 | −0.78 −3.87 −0.64 | 0.20 | −3.18 |

These pairs are much closer than any of their kind in the perfect crystal: As–Br at 2.39 Å.

VASP's levels round the last filled one were these, in eV.

```
 spin component 1
 k-point     1 :       0.2300   -0.2300   -0.2920
  band No.  band energies     occupation
    278       2.0553      1.00000
    279       2.1102      1.00000
    280       2.1645      1.00000
    281       2.2233      1.00000
    282       2.2867      1.00000
    283       2.3502      1.00000
    284       3.7823      0.00000
    285       3.9431      0.00000
    286       4.0512      0.00000
    287       4.0721      0.00000
    288       4.1442      0.00000
    289       4.1583      0.00000
 spin component 2
 k-point     1 :       0.2300   -0.2300   -0.2920
  band No.  band energies     occupation
    279       2.1529      1.00000
    280       2.2134      1.00000
    281       2.2702      1.00000
    282       2.3007      1.00000
    283       2.3699      1.00000
    284       2.6164      1.00000
    285       3.7583      0.00000
    286       3.8673      0.00000
    287       3.9046      0.00000
    288       4.0278      0.00000
    289       4.0612      0.00000
    290       4.1159      0.00000
```

The mean potential at the atoms differs from the perfect cell's so that −0.118 eV is added to each, and the perfect cell's highest filled level, 2.165 eV, is taken away. The shares are from VASP's projections on the atoms.

| Spin | Band | Level (eV) | Filling | Atoms spanned | Largest shares |
|---|---|---|---|---|---|
| up | 283 | 0.07 | 1.00 | 13.9 | As39 16%, Cr17 11%, Cr22 10% |
| up | 284 | 1.50 | 0.00 | 2.2 | Cr30 66%, Br67 6%, As35 5% |
| down | 284 | 0.33 | 1.00 | 3.9 | Cr29 47%, Cr19 11%, Br54 9% |
| down | 285 | 1.48 | 0.00 | 4.7 | Cr19 32%, Cr24 31%, Br49 5% |

E_defect − E_perfect = −993.8411 − (−981.3977) = −12.443 eV.

With the second sampling of k the same atoms gave this.

```
   1 F= -.99380421E+03 E0= -.99380421E+03  d E =-.413490E-55  mag=    -0.9999
```

There the difference is −993.8042 − (−981.3577) = −12.447 eV. The error bar is √(0.003² + 0.001²), which is rounded to 0.01 eV.

Against the pure elements, with E_F = 0, E_f = −12.443 − (−13.062) = 0.62 ± 0.01 eV. It becomes 0.62 − (−1.27) = 1.88 eV when fixed by the rival phases. The first start shown for this charge has a formation energy lower by 0.071 eV, and that one counts.

##### Charge −1, started in void 2, away from the host's anions

VASP printed this energy after each step of the relaxation, in eV, and then these last iterations.

```
   1 F= -.98766606E+03 E0= -.98766606E+03  d E =-.279649E-12  mag=    -0.0000
   1 F= -.98914350E+03 E0= -.98914350E+03  d E =-.989144E+03  mag=    -0.0000
   2 F= -.99010914E+03 E0= -.99010914E+03  d E =-.990109E+03  mag=    -0.0000
   3 F= -.99038940E+03 E0= -.99038940E+03  d E =-.990389E+03  mag=    -0.0000
   4 F= -.99044746E+03 E0= -.99044746E+03  d E =-.990447E+03  mag=    -0.0000
   5 F= -.99047301E+03 E0= -.99047301E+03  d E =-.990473E+03  mag=    -0.0000
   6 F= -.99049500E+03 E0= -.99049500E+03  d E =-.990495E+03  mag=     0.0000
   7 F= -.99050178E+03 E0= -.99050178E+03  d E =-.990502E+03  mag=    -0.0000
   8 F= -.99050621E+03 E0= -.99050621E+03  d E =-.990506E+03  mag=     0.0000
   9 F= -.99050841E+03 E0= -.99050841E+03  d E =-.990508E+03  mag=    -0.0000
   1 F= -.99050964E+03 E0= -.99050964E+03  d E =-.208673E-17  mag=    -0.0000
   1 F= -.99049694E+03 E0= -.99049694E+03  d E =-.481709E-15  mag=     0.0000
   1 F= -.99050958E+03 E0= -.99050958E+03  d E =-.196906E-15  mag=     0.0000

       N       E                     dE             d eps       ncg     rms          rms(c)
...
DAV:   8    -0.990519728853E+03    0.36904E-01   -0.11009E-01  1824   0.949E-01    0.968E-01
DAV:   9    -0.990509883663E+03    0.98452E-02   -0.54019E-02  1920   0.584E-01    0.543E-01
DAV:  10    -0.990509623547E+03    0.26012E-03   -0.18946E-02  1976   0.364E-01    0.370E-01
DAV:  11    -0.990509148372E+03    0.47518E-03   -0.58494E-03  1872   0.258E-01    0.220E-01
DAV:  12    -0.990509456859E+03   -0.30849E-03   -0.44411E-03  1880   0.159E-01    0.137E-01
DAV:  13    -0.990509580430E+03   -0.12357E-03   -0.91276E-04   808   0.904E-02
   1 F= -.99050958E+03 E0= -.99050958E+03  d E =-.196906E-15  mag=     0.0000

  free  energy   TOTEN  =      -990.50958043 eV
  energy  without entropy=     -990.50958043  energy(sigma->0) =     -990.50958043
```

At this charge every ion could keep its nominal one. It started from the perfect crystal's positions, slightly shaken. In 13 steps F fell by 2.84 eV, E0 ended at −990.5096 eV, and the largest force ended at 0.037 eV/Å. The cell's moment is 0.00 μB, against 0.00 without the defect. The relaxation and the second sampling of k took 25 min of wall time on 16 CPU cores.

Its atoms are Li 1 to 16, Cr 17 to 32, As 33 to 40 and Br 41 to 81. These are the relaxed atoms nearest to the defect, and any others that moved far, with the moments that VASP found in their spheres.

| Atom | From the defect (Å) | Offset x, y, z (Å) | Moved (Å) | Moment (μB) |
|---|---|---|---|---|
| Br81 (the defect's) | 0.00 | 0.00 0.00 0.00 |  | −0.05 |
| As35 | 2.41 | 0.73 −2.18 0.72 | 0.22 | 0.19 |
| Li5 | 2.71 | −0.30 0.18 −2.68 | 0.37 | 0.00 |
| Br51 | 3.05 | 0.74 2.81 0.94 | 0.35 | −0.09 |
| Cr30 | 3.19 | −1.52 −1.73 2.21 | 0.06 | 3.57 |
| Br42 | 3.33 | −3.21 0.10 0.90 | 0.72 | −0.05 |
| Br55 | 3.39 | 2.24 0.04 −2.54 | 0.50 | 0.00 |
| Br60 | 3.44 | −1.61 −2.04 −2.26 | 0.13 | 0.01 |
| Cr24 | 3.48 | 2.78 −1.95 −0.75 | 0.21 | −3.19 |
| Br76 | 3.49 | −1.42 2.40 −2.10 | 0.12 | 0.00 |
| Li14 | 3.49 | 2.65 2.11 −0.83 | 0.13 | 0.00 |
| Br73 | 3.70 | −0.38 0.07 3.68 | 0.05 | −0.01 |
| Br72 | 3.87 | 3.81 −0.09 0.67 | 0.13 | 0.06 |
| Cr19 | 3.92 | −0.53 −3.81 −0.74 | 0.17 | −3.22 |
| Cr29 | 5.00 | 1.89 −3.86 2.57 | 0.30 | −3.46 |

These pairs are much closer than any of their kind in the perfect crystal: As–Br at 2.41 Å.

VASP's levels round the last filled one were these, in eV.

```
 spin component 1
 k-point     1 :       0.2300   -0.2300   -0.2920
  band No.  band energies     occupation
    279       2.1767      1.00000
    280       2.2446      1.00000
    281       2.3252      1.00000
    282       2.3687      1.00000
    283       2.4323      1.00000
    284       2.9788      1.00000
    285       3.8397      0.00000
    286       4.0145      0.00000
    287       4.0503      0.00000
    288       4.0864      0.00000
    289       4.2126      0.00000
    290       4.2390      0.00000
 spin component 2
 k-point     1 :       0.2300   -0.2300   -0.2920
  band No.  band energies     occupation
    279       2.1560      1.00000
    280       2.1870      1.00000
    281       2.2777      1.00000
    282       2.3626      1.00000
    283       2.4541      1.00000
    284       2.7237      1.00000
    285       3.8368      0.00000
    286       3.9059      0.00000
    287       4.0095      0.00000
    288       4.0476      0.00000
    289       4.0728      0.00000
    290       4.1217      0.00000
```

The mean potential at the atoms differs from the perfect cell's so that −0.160 eV is added to each, and the perfect cell's highest filled level, 2.165 eV, is taken away. The shares are from VASP's projections on the atoms.

| Spin | Band | Level (eV) | Filling | Atoms spanned | Largest shares |
|---|---|---|---|---|---|
| up | 283 | 0.11 | 1.00 | 9.2 | Cr30 25%, As35 14%, Br81 11% |
| up | 284 | 0.65 | 1.00 | 2 | Cr30 69%, Br67 8%, Br42 6% |
| up | 285 | 1.52 | 0.00 | 2.7 | Cr22 59%, Cr23 13%, Br47 5% |
| down | 283 | 0.13 | 1.00 | 6.6 | As33 33%, Br42 13%, Cr18 11% |
| down | 284 | 0.40 | 1.00 | 3.4 | Cr29 51%, Cr19 13%, Br54 8% |
| down | 285 | 1.51 | 0.00 | 2.8 | Cr26 58%, Cr27 13%, Br57 5% |

But the nominal charges don't describe this state. The highest filled orbital is led by Cr30, where an electron's potential energy has changed by +2.0 eV, so that ion has been reduced.

VASP's potentials at the atoms were these, in eV.

```
       1 -28.8160       2 -29.3102       3 -29.1406       4 -28.8938       5 -28.8440
       6 -29.1576       7 -29.0930       8 -28.4699       9 -28.9309      10 -29.1332
      11 -29.0537      12 -28.4296      13 -28.7601      14 -29.6355      15 -29.0891
      16 -28.9174      17-158.2926      18-158.5311      19-158.3508      20-158.0830
      21-158.4266      22-158.6545      23-158.4152      24-158.3161      25-158.2596
      26-158.6956      27-158.4552      28-158.4370      29-157.5126      30-156.6239
      31-158.3113      32-158.4292      33 -54.9592      34 -54.9922      35 -55.8199
      36 -54.7129      37 -55.1253      38 -55.0818      39 -55.1050      40 -55.0583
      41 -67.9040      42 -67.0869      43 -67.0758      44 -67.1651      45 -67.6236
      46 -67.5779      47 -68.1398      48 -67.6977      49 -68.0061      50 -68.0699
      51 -68.0638      52 -67.8508      53 -67.0986      54 -66.8646      55 -67.4253
      56 -67.5393      57 -68.1308      58 -67.6526      59 -67.8536      60 -67.9656
      61 -67.9087      62 -67.8597      63 -67.0689      64 -67.0607      65 -67.3844
      66 -67.4974      67 -67.3776      68 -67.4660      69 -67.9442      70 -68.1552
      71 -67.8890      72 -67.8066      73 -66.9684      74 -67.1584      75 -67.5331
      76 -67.4228      77 -68.0251      78 -67.3142      79 -67.9964      80 -68.1660
      81 -67.5696
```

Cr30, 3.2 Å away, lies 1.8 V from the far atoms' median, and its moment has gone from 3.12 to 3.57 μB, so it holds a carrier. So the alignment leaves out Br78.

The point-charge model gives +0.188 eV for the images. Beyond 5.63 Å the 47 remaining far atoms' potentials differ from the model's by −0.159 V, with a scatter of 0.076 V. So E_corr = 0.188 − (−1)(−0.159) = +0.029 eV.

E_defect − E_perfect = −990.5096 − (−981.3977) = −9.112 eV.

With the second sampling of k the same atoms gave this.

```
   1 F= -.99047696E+03 E0= -.99047696E+03  d E =-.107499E-34  mag=     0.0000
```

There the difference is −990.4770 − (−981.3577) = −9.119 eV. The error bar is √(0.007² + 0.076² + 0.002²), which is rounded to 0.08 eV.

Against the pure elements, with E_F = 0, E_f = −9.112 + (0.029) − (−13.062) + (−1)(2.191) = 1.79 ± 0.08 eV. It becomes 1.79 − (−1.27) = 3.05 eV when fixed by the rival phases.

##### Charge −1, another start

VASP printed this energy after each step of the relaxation, in eV, and then these last iterations.

```
   1 F= -.98937249E+03 E0= -.98937249E+03  d E =-.574792E-15  mag=    -0.0000
   1 F= -.99012752E+03 E0= -.99012752E+03  d E =-.990128E+03  mag=    -0.0000
   2 F= -.99026422E+03 E0= -.99026422E+03  d E =-.990264E+03  mag=    -0.0000
   3 F= -.99033130E+03 E0= -.99033130E+03  d E =-.990331E+03  mag=     0.0000
   4 F= -.99036309E+03 E0= -.99036309E+03  d E =-.990363E+03  mag=    -0.0000
   5 F= -.99037478E+03 E0= -.99037478E+03  d E =-.990375E+03  mag=    -0.0000
   6 F= -.99038169E+03 E0= -.99038169E+03  d E =-.990382E+03  mag=    -0.0000
   7 F= -.99038488E+03 E0= -.99038488E+03  d E =-.990385E+03  mag=    -0.0000
   8 F= -.99038689E+03 E0= -.99038689E+03  d E =-.990387E+03  mag=     0.0000
   9 F= -.99038758E+03 E0= -.99038758E+03  d E =-.990388E+03  mag=     0.0000
  10 F= -.99038577E+03 E0= -.99038577E+03  d E =-.990386E+03  mag=     0.0000
  11 F= -.99038829E+03 E0= -.99038829E+03  d E =-.990388E+03  mag=     0.0000
   1 F= -.99038845E+03 E0= -.99038845E+03  d E =-.374564E-15  mag=     0.0000

       N       E                     dE             d eps       ncg     rms          rms(c)
...
DAV:   3    -0.990415075778E+03    0.11896E+00   -0.13287E-01  1816   0.243E+00    0.114E+00
DAV:   4    -0.990384273057E+03    0.30803E-01   -0.15037E-01  1688   0.187E+00    0.437E-01
DAV:   5    -0.990388861044E+03   -0.45880E-02   -0.47716E-02  1872   0.628E-01    0.354E-01
DAV:   6    -0.990388841558E+03    0.19486E-04   -0.50183E-03  1840   0.272E-01    0.242E-01
DAV:   7    -0.990388586084E+03    0.25547E-03   -0.23133E-03  1480   0.178E-01    0.153E-01
DAV:   8    -0.990388449293E+03    0.13679E-03   -0.10163E-03  1040   0.885E-02
   1 F= -.99038845E+03 E0= -.99038845E+03  d E =-.374564E-15  mag=     0.0000

  free  energy   TOTEN  =      -990.38844929 eV
  energy  without entropy=     -990.38844929  energy(sigma->0) =     -990.38844929
```

At this charge every ion could keep its nominal one. It started from PET-MAD's structure, slightly shaken. In 13 steps F fell by 1.02 eV, E0 ended at −990.3885 eV, and the largest force ended at 0.033 eV/Å. The cell's moment is 0.00 μB, against 0.00 without the defect. The relaxation and the second sampling of k took 21 min of wall time on 16 CPU cores.

Its atoms are Li 1 to 16, Cr 17 to 32, As 33 to 40 and Br 41 to 81. These are the relaxed atoms nearest to the defect, and any others that moved far, with the moments that VASP found in their spheres.

| Atom | From the defect (Å) | Offset x, y, z (Å) | Moved (Å) | Moment (μB) |
|---|---|---|---|---|
| Br81 (the defect's) | 0.00 | 0.00 0.00 0.00 |  | 0.03 |
| Li5 | 2.40 | −0.53 0.35 −2.32 | 0.75 | 0.00 |
| Li14 | 2.55 | 1.95 1.59 −0.40 | 0.57 | 0.00 |
| Cr24 | 2.67 | 1.85 −1.92 0.14 | 0.23 | −3.22 |
| As35 | 3.05 | 0.03 −2.50 1.74 | 0.32 | 0.33 |
| Br51 | 3.14 | −0.10 2.53 1.85 | 0.39 | −0.08 |
| Br55 | 3.19 | 2.11 −0.19 −2.39 | 1.28 | −0.01 |
| Br76 | 3.42 | −2.16 2.23 −1.43 | 0.08 | 0.01 |
| Br60 | 3.45 | −2.17 −2.28 −1.42 | 0.08 | 0.02 |
| Br72 | 3.49 | 3.16 −0.17 1.47 | 0.07 | 0.05 |
| Br42 | 3.61 | −3.25 −0.27 1.54 | 0.13 | −0.07 |
| Br49 | 4.20 | 0.98 −3.83 −1.40 | 0.07 | 0.05 |
| Cr19 | 4.22 | −1.09 −4.07 0.15 | 0.12 | −3.16 |
| Cr30 | 4.22 | −2.13 −2.00 3.05 | 0.07 | 3.14 |
| Li8 | 5.03 | 1.42 −0.38 −4.80 | 0.75 | 0.00 |
| Li9 | 5.27 | 4.78 −0.04 −2.20 | 0.38 | 0.00 |

VASP's levels round the last filled one were these, in eV.

```
 spin component 1
 k-point     1 :       0.2300   -0.2300   -0.2920
  band No.  band energies     occupation
    279       2.1527      1.00000
    280       2.1850      1.00000
    281       2.2202      1.00000
    282       2.2846      1.00000
    283       2.3043      1.00000
    284       2.6198      1.00000
    285       3.8855      0.00000
    286       3.9087      0.00000
    287       4.0261      0.00000
    288       4.1011      0.00000
    289       4.1084      0.00000
    290       4.1614      0.00000
 spin component 2
 k-point     1 :       0.2300   -0.2300   -0.2920
  band No.  band energies     occupation
    279       2.1404      1.00000
    280       2.2123      1.00000
    281       2.2531      1.00000
    282       2.2890      1.00000
    283       2.3509      1.00000
    284       2.4604      1.00000
    285       3.8169      0.00000
    286       3.9249      0.00000
    287       3.9718      0.00000
    288       4.0273      0.00000
    289       4.0580      0.00000
    290       4.1233      0.00000
```

The mean potential at the atoms differs from the perfect cell's so that −0.124 eV is added to each, and the perfect cell's highest filled level, 2.165 eV, is taken away. The shares are from VASP's projections on the atoms.

| Spin | Band | Level (eV) | Filling | Atoms spanned | Largest shares |
|---|---|---|---|---|---|
| up | 284 | 0.33 | 1.00 | 5.2 | As35 36%, Br81 21%, Cr29 9% |
| up | 285 | 1.60 | 0.00 | 2.5 | Cr30 62%, Cr31 9%, Br67 5% |
| down | 284 | 0.17 | 1.00 | 10.2 | Cr29 19%, Cr24 15%, Br81 14% |
| down | 285 | 1.53 | 0.00 | 3 | Cr26 54%, Cr27 19%, Br57 5% |

VASP's potentials at the atoms were these, in eV.

```
       1 -28.7488       2 -29.3131       3 -29.1026       4 -28.7736       5 -28.7518
       6 -29.3365       7 -29.0385       8 -28.7064       9 -28.7439      10 -29.3398
      11 -29.0859      12 -28.5788      13 -28.8293      14 -29.2597      15 -29.2475
      16 -28.9821      17-158.2739      18-158.5395      19-158.4533      20-158.3325
      21-158.4160      22-158.5751      23-158.3240      24-158.1309      25-158.3671
      26-158.7031      27-158.4645      28-158.3841      29-158.1930      30-158.6005
      31-158.3335      32-158.3941      33 -54.9885      34 -54.9880      35 -55.1317
      36 -55.0424      37 -55.0700      38 -55.1184      39 -55.0614      40 -54.9812
      41 -67.9160      42 -67.6738      43 -67.1261      44 -67.1485      45 -67.5942
      46 -67.5369      47 -68.0899      48 -67.6746      49 -67.9729      50 -67.6330
      51 -67.7277      52 -67.8620      53 -67.0320      54 -67.1690      55 -66.8219
      56 -67.5315      57 -68.1006      58 -67.6090      59 -67.9254      60 -67.7727
      61 -67.9573      62 -67.8074      63 -67.0744      64 -67.0152      65 -67.3928
      66 -67.4235      67 -67.9650      68 -67.6447      69 -67.9814      70 -68.1164
      71 -68.0060      72 -67.7348      73 -67.1297      74 -67.1875      75 -67.6035
      76 -67.3571      77 -68.1117      78 -67.6697      79 -68.0126      80 -68.1679
      81 -66.6971
```

The point-charge model gives +0.188 eV for the images. Beyond 5.63 Å the 47 far atoms' potentials differ from the model's by −0.151 V, with a scatter of 0.067 V. So E_corr = 0.188 − (−1)(−0.151) = +0.036 eV.

E_defect − E_perfect = −990.3885 − (−981.3977) = −8.991 eV.

With the second sampling of k the same atoms gave this.

```
   1 F= -.99035475E+03 E0= -.99035475E+03  d E =-.232616E-16  mag=     0.0000
```

There the difference is −990.3547 − (−981.3577) = −8.997 eV. The error bar is √(0.006² + 0.067² + 0.000²), which is rounded to 0.07 eV.

Against the pure elements, with E_F = 0, E_f = −8.991 + (0.036) − (−13.062) + (−1)(2.191) = 1.92 ± 0.07 eV. It becomes 1.92 − (−1.27) = 3.18 eV when fixed by the rival phases. The first start shown for this charge has a formation energy lower by 0.129 eV, and that one counts.

##### Charge −1, another start, from void 4

VASP printed this energy after each step of the relaxation, in eV, and then these last iterations.

```
   1 F= -.98952840E+03 E0= -.98952287E+03  d E =-.110739E-01  mag=    -0.0000
   1 F= -.98994941E+03 E0= -.98994391E+03  d E =-.989949E+03  mag=     0.0000
   1 F= -.99006607E+03 E0= -.99006072E+03  d E =-.107169E-01  mag=     0.0000
   1 F= -.99011627E+03 E0= -.99011167E+03  d E =-.920529E-02  mag=    -0.0000
   1 F= -.99017293E+03 E0= -.99017284E+03  d E =-.167478E-03  mag=     0.0000
   1 F= -.99001528E+03 E0= -.99001528E+03  d E =-.633691E-68  mag=     0.0000
   1 F= -.99023250E+03 E0= -.99023250E+03  d E =-.658409E-15  mag=     0.0000
   1 F= -.99025114E+03 E0= -.99025114E+03  d E =-.155353E-16  mag=     0.0000
   1 F= -.99026249E+03 E0= -.99026249E+03  d E =-.415379E-23  mag=    -0.0000
   1 F= -.99026494E+03 E0= -.99026494E+03  d E =-.145565E-24  mag=     0.0000
   1 F= -.99026628E+03 E0= -.99026628E+03  d E =-.157092E-22  mag=     0.0000

       N       E                     dE             d eps       ncg     rms          rms(c)
...
DAV:   6    -0.990285465492E+03    0.10378E-01   -0.45039E-02  2072   0.770E-01    0.771E-01
DAV:   7    -0.990274684639E+03    0.10781E-01   -0.28726E-02  2096   0.682E-01    0.479E-01
DAV:   8    -0.990266194232E+03    0.84904E-02   -0.25255E-02  1736   0.461E-01    0.232E-01
DAV:   9    -0.990266240149E+03   -0.45918E-04   -0.14892E-02  1768   0.316E-01    0.203E-01
DAV:  10    -0.990266351694E+03   -0.11154E-03   -0.17087E-03  1264   0.115E-01    0.172E-01
DAV:  11    -0.990266276635E+03    0.75059E-04   -0.11513E-03  1160   0.117E-01
   1 F= -.99026628E+03 E0= -.99026628E+03  d E =-.157092E-22  mag=     0.0000

  free  energy   TOTEN  =      -990.26627664 eV
  energy  without entropy=     -990.26627664  energy(sigma->0) =     -990.26627664
```

At this charge every ion could keep its nominal one. It started from PET-OMat's structure, slightly shaken. In 11 steps F fell by 0.74 eV, E0 ended at −990.2663 eV, and the largest force ended at 0.042 eV/Å. The cell's moment is 0.00 μB, against 0.00 without the defect. The relaxation and the second sampling of k took 97 min of wall time on 16 CPU cores.

Its atoms are Li 1 to 16, Cr 17 to 32, As 33 to 40 and Br 41 to 81. These are the relaxed atoms nearest to the defect, and any others that moved far, with the moments that VASP found in their spheres.

| Atom | From the defect (Å) | Offset x, y, z (Å) | Moved (Å) | Moment (μB) |
|---|---|---|---|---|
| Br81 (the defect's) | 0.00 | 0.00 0.00 0.00 |  | −0.02 |
| As34 | 2.37 | 0.71 2.06 −0.93 | 0.74 | 0.10 |
| Li2 | 2.67 | −1.17 −0.79 −2.27 | 0.26 | 0.00 |
| Cr29 | 2.72 | −2.17 1.22 1.09 | 0.47 | −3.56 |
| Li8 | 3.07 | 1.01 −0.63 2.83 | 0.34 | 0.00 |
| Br62 | 3.20 | 0.20 −3.07 −0.89 | 0.22 | −0.07 |
| Br54 | 3.27 | −1.46 −0.58 2.86 | 0.68 | 0.01 |
| Br41 | 3.45 | −3.32 −0.64 −0.68 | 0.39 | 0.03 |
| Br71 | 3.56 | 3.45 −0.36 −0.80 | 0.18 | −0.07 |
| Br77 | 3.66 | 2.34 1.62 2.30 | 0.03 | 0.02 |
| Cr31 | 3.78 | 2.55 1.41 −2.40 | 0.35 | 3.16 |
| Br56 | 3.86 | 1.16 −0.47 −3.65 | 0.06 | 0.01 |
| Cr18 | 3.93 | 1.38 3.58 0.88 | 0.29 | −3.08 |
| Br68 | 4.00 | −0.72 3.22 2.27 | 0.10 | 0.02 |
| Br67 | 5.22 | −4.19 1.70 2.61 | 0.40 | 0.03 |
| Li5 | 5.46 | −1.20 −0.27 5.32 | 0.55 | 0.00 |
| Cr30 | 6.21 | −5.09 3.50 0.68 | 0.10 | 3.56 |

These pairs are much closer than any of their kind in the perfect crystal: As–Br at 2.37 Å.

VASP's levels round the last filled one were these, in eV.

```
 spin component 1
 k-point     1 :       0.2300   -0.2300   -0.2920
  band No.  band energies     occupation
    279       2.1777      1.00000
    280       2.2258      1.00000
    281       2.3931      1.00000
    282       2.5192      1.00000
    283       2.6136      1.00000
    284       3.3858      1.00000
    285       3.8116      0.00000
    286       3.9643      0.00000
    287       4.0584      0.00000
    288       4.0985      0.00000
    289       4.1548      0.00000
    290       4.1863      0.00000
 spin component 2
 k-point     1 :       0.2300   -0.2300   -0.2920
  band No.  band energies     occupation
    279       2.1866      1.00000
    280       2.2987      1.00000
    281       2.4094      1.00000
    282       2.4651      1.00000
    283       2.5963      1.00000
    284       3.1128      1.00000
    285       3.7177      0.00000
    286       3.8380      0.00000
    287       3.8905      0.00000
    288       3.9982      0.00000
    289       4.0716      0.00000
    290       4.1262      0.00000
```

The mean potential at the atoms differs from the perfect cell's so that −0.174 eV is added to each, and the perfect cell's highest filled level, 2.165 eV, is taken away. The shares are from VASP's projections on the atoms.

| Spin | Band | Level (eV) | Filling | Atoms spanned | Largest shares |
|---|---|---|---|---|---|
| up | 282 | 0.18 | 1.00 | 5.5 | Cr30 33%, As35 23%, As36 10% |
| up | 283 | 0.27 | 1.00 | 2.8 | Cr30 56%, As35 19%, Cr29 3% |
| up | 284 | 1.05 | 1.00 | 2 | Cr30 71%, Br67 9%, Br42 7% |
| up | 285 | 1.47 | 0.00 | 3.9 | Cr22 37%, Cr23 34%, As39 3% |
| down | 282 | 0.13 | 1.00 | 12.4 | Cr19 13%, Cr29 12%, As33 11% |
| down | 283 | 0.26 | 1.00 | 8.9 | As35 20%, Cr29 19%, Cr24 14% |
| down | 284 | 0.77 | 1.00 | 2 | Cr29 69%, Br41 6%, Br68 6% |
| down | 285 | 1.38 | 0.00 | 2.5 | Cr18 62%, As33 5%, Br77 5% |
| down | 286 | 1.50 | 0.00 | 3.6 | Cr26 47%, Cr27 23%, Br57 4% |

But the nominal charges don't describe this state. The highest filled orbital is led by Cr30, where an electron's potential energy has changed by +2.2 eV, so that ion has been reduced.

VASP's potentials at the atoms were these, in eV.

```
       1 -28.8069       2 -29.3723       3 -29.2634       4 -28.8137       5 -28.7592
       6 -29.1360       7 -29.0931       8 -29.0838       9 -28.7054      10 -29.0260
      11 -28.8918      12 -28.5644      13 -28.9300      14 -29.3510      15 -29.0748
      16 -28.6817      17-158.4687      18-158.8107      19-158.0028      20-158.1257
      21-158.4353      22-158.7039      23-158.5224      24-158.2127      25-158.2246
      26-158.6809      27-158.5203      28-158.4169      29-156.6350      30-156.3820
      31-158.2505      32-158.4113      33 -55.1178      34 -56.2038      35 -54.5391
      36 -54.6075      37 -55.0772      38 -55.0988      39 -55.1337      40 -55.1577
      41 -67.3176      42 -67.2322      43 -67.3084      44 -67.1950      45 -67.6999
      46 -67.3695      47 -68.2150      48 -67.7087      49 -68.0234      50 -67.9474
      51 -67.9869      52 -67.7842      53 -67.1642      54 -66.9816      55 -67.6813
      56 -67.4902      57 -68.1054      58 -67.7592      59 -67.9377      60 -67.9749
      61 -67.9631      62 -67.9696      63 -67.0403      64 -67.0341      65 -67.3721
      66 -67.5605      67 -67.2010      68 -67.2423      69 -67.9394      70 -68.1343
      71 -67.8530      72 -67.9145      73 -66.9026      74 -67.1573      75 -67.5193
      76 -67.4416      77 -68.0599      78 -67.2577      79 -68.0418      80 -68.1683
      81 -68.4367
```

Cr30, 6.2 Å away, lies 2.3 V from the far atoms' median, and its moment has gone from 3.12 to 3.56 μB, so it holds a carrier. So the alignment leaves out Br42, As36, Cr30, Br73 and Br78.

The point-charge model gives +0.188 eV for the images. Beyond 5.63 Å the 43 remaining far atoms' potentials differ from the model's by −0.169 V, with a scatter of 0.098 V. So E_corr = 0.188 − (−1)(−0.169) = +0.019 eV.

E_defect − E_perfect = −990.2663 − (−981.3977) = −8.869 eV.

With the second sampling of k the same atoms gave this.

```
   1 F= -.99023858E+03 E0= -.99023858E+03  d E =-.941965E-17  mag=     0.0000
```

There the difference is −990.2386 − (−981.3577) = −8.881 eV. The error bar is √(0.012² + 0.098² + 0.002²), which is rounded to 0.10 eV.

Against the pure elements, with E_F = 0, E_f = −8.869 + (0.019) − (−13.062) + (−1)(2.191) = 2.02 ± 0.10 eV. It becomes 2.02 − (−1.27) = 3.29 eV when fixed by the rival phases. The first start shown for this charge has a formation energy lower by 0.233 eV, and that one counts.

##### Its transition levels

Its lowest states cross where E_F = (0.55 − (−0.23))/1 = 0.77 eV, from +1 to 0 and E_F = (1.79 − (0.55))/1 = 1.24 eV, from 0 to −1.

#### The Br-on-As antisite, on site As1

##### Charge +2

VASP printed this energy after each step of the relaxation, in eV, and then these last iterations.

```
   1 F= -.98580896E+03 E0= -.98580896E+03  d E =-.317282E-06  mag=    -0.0000
   1 F= -.98644793E+03 E0= -.98644793E+03  d E =-.986448E+03  mag=     0.0000
   2 F= -.98653004E+03 E0= -.98653004E+03  d E =-.986530E+03  mag=     0.0000
   3 F= -.98656222E+03 E0= -.98656222E+03  d E =-.986562E+03  mag=    -0.0000
   4 F= -.98658157E+03 E0= -.98658157E+03  d E =-.986582E+03  mag=    -0.0000
   5 F= -.98658571E+03 E0= -.98658571E+03  d E =-.986586E+03  mag=    -0.0000
   6 F= -.98658768E+03 E0= -.98658768E+03  d E =-.986588E+03  mag=    -0.0000
   1 F= -.98658927E+03 E0= -.98658927E+03  d E =-.791803E-42  mag=    -0.0000

       N       E                     dE             d eps       ncg     rms          rms(c)
...
DAV:   4    -0.986584164943E+03    0.32881E-01   -0.16218E-01  1600   0.206E+00    0.387E-01
DAV:   5    -0.986589841277E+03   -0.56763E-02   -0.56361E-02  1920   0.715E-01    0.437E-01
DAV:   6    -0.986590063092E+03   -0.22182E-03   -0.41017E-03  1896   0.238E-01    0.296E-01
DAV:   7    -0.986589568873E+03    0.49422E-03   -0.16458E-03  1336   0.217E-01    0.174E-01
DAV:   8    -0.986589368601E+03    0.20027E-03   -0.79763E-04   976   0.881E-02    0.750E-02
DAV:   9    -0.986589268952E+03    0.99650E-04   -0.26663E-04   656   0.867E-02
   1 F= -.98658927E+03 E0= -.98658927E+03  d E =-.791803E-42  mag=    -0.0000

  free  energy   TOTEN  =      -986.58926895 eV
  energy  without entropy=     -986.58926895  energy(sigma->0) =     -986.58926895
```

At this charge every ion could keep its nominal one. It started from the perfect crystal's positions, slightly shaken. In 8 steps F fell by 0.78 eV, E0 ended at −986.5893 eV, and the largest force ended at 0.022 eV/Å. The cell's moment is 0.00 μB, against 0.00 without the defect. The relaxation and the second sampling of k took 38 min of wall time on 16 CPU cores.

Its atoms are Li 1 to 16, Cr 17 to 32, As 33 to 39 and Br 40 to 80. These are the relaxed atoms nearest to the defect, and any others that moved far, with the moments that VASP found in their spheres.

| Atom | From the defect (Å) | Offset x, y, z (Å) | Moved (Å) | Moment (μB) |
|---|---|---|---|---|
| Br40 (the defect's) | 0.00 | 0.00 0.00 0.00 | 0.13 | −0.06 |
| Cr31 | 2.61 | −1.15 −1.85 −1.43 | 0.07 | 3.14 |
| Cr25 | 2.67 | 1.17 −1.82 1.56 | 0.08 | 3.05 |
| Cr20 | 2.67 | 2.19 0.07 −1.52 | 0.19 | 3.14 |
| Cr18 | 2.77 | −2.28 0.20 1.55 | 0.18 | −3.06 |
| Br77 | 3.54 | −1.05 −1.58 2.98 | 0.06 | 0.02 |
| Br59 | 3.54 | 1.03 −1.76 −2.90 | 0.06 | −0.04 |
| Br71 | 3.55 | −0.07 −3.54 0.09 | 0.09 | −0.07 |
| As35 | 3.61 | 3.20 −1.65 0.09 | 0.11 | −0.33 |
| Br78 | 3.65 | 2.14 0.02 2.95 | 0.06 | −0.05 |
| Br43 | 3.66 | −1.05 1.98 2.89 | 0.03 | 0.00 |
| As33 | 3.66 | −3.32 −1.56 0.03 | 0.10 | 0.20 |
| Br50 | 3.70 | −2.15 −0.08 −3.01 | 0.04 | −0.01 |
| Br42 | 3.74 | 3.25 1.84 −0.09 | 0.11 | −0.06 |

VASP's levels round the last filled one were these, in eV.

```
 spin component 1
 k-point     1 :       0.2300   -0.2300   -0.2920
  band No.  band energies     occupation
    275       1.9411      1.00000
    276       1.9674      1.00000
    277       2.1400      1.00000
    278       2.2223      1.00000
    279       2.3110      1.00000
    280       2.3611      1.00000
    281       2.9342      0.00000
    282       3.0948      0.00000
    283       3.1546      0.00000
    284       3.2497      0.00000
    285       3.3840      0.00000
    286       3.7498      0.00000
 spin component 2
 k-point     1 :       0.2300   -0.2300   -0.2920
  band No.  band energies     occupation
    275       1.8464      1.00000
    276       1.9598      1.00000
    277       2.1178      1.00000
    278       2.2178      1.00000
    279       2.3182      1.00000
    280       2.3682      1.00000
    281       3.1397      0.00000
    282       3.6498      0.00000
    283       3.7398      0.00000
    284       3.8239      0.00000
    285       3.8659      0.00000
    286       3.9754      0.00000
```

The mean potential at the atoms differs from the perfect cell's so that +0.022 eV is added to each, and the perfect cell's highest filled level, 2.165 eV, is taken away. The shares are from VASP's projections on the atoms.

| Spin | Band | Level (eV) | Filling | Atoms spanned | Largest shares |
|---|---|---|---|---|---|
| up | 279 | 0.17 | 1.00 | 10.9 | As38 23%, Cr17 9%, Cr22 7% |
| up | 280 | 0.22 | 1.00 | 10 | As38 22%, As37 18%, Cr22 7% |
| up | 281 | 0.79 | 0.00 | 5.8 | Cr31 35%, Cr20 15%, As33 10% |
| up | 282 | 0.95 | 0.00 | 4.2 | Cr25 45%, Cr31 15%, Br40 7% |
| up | 283 | 1.01 | 0.00 | 4.5 | Cr31 40%, Cr20 17%, Cr25 15% |
| up | 284 | 1.11 | 0.00 | 5.8 | Cr31 28%, Cr20 21%, Cr25 20% |
| up | 285 | 1.24 | 0.00 | 4.6 | Cr25 41%, Cr20 17%, As35 8% |
| down | 279 | 0.17 | 1.00 | 8.3 | As36 29%, Cr26 10%, Cr21 6% |
| down | 280 | 0.22 | 1.00 | 8.6 | As36 25%, As39 19%, Cr26 7% |
| down | 281 | 1.00 | 0.00 | 1.9 | Cr18 73%, Br68 9%, Br40 4% |
| down | 282 | 1.51 | 0.00 | 3.6 | Cr19 49%, Cr18 17%, Cr25 5% |

VASP's potentials at the atoms were these, in eV.

```
       1 -28.6337       2 -29.3648       3 -29.1545       4 -28.6561       5 -28.8826
       6 -29.3557       7 -29.0419       8 -28.7709       9 -29.1017      10 -29.1974
      11 -29.1219      12 -28.9227      13 -28.8824      14 -29.1640      15 -29.1870
      16 -28.6763      17-158.2392      18-159.4169      19-158.8454      20-159.3137
      21-158.2600      22-158.5321      23-158.2747      24-158.7031      25-159.7343
      26-158.5462      27-158.2866      28-158.2602      29-158.7412      30-158.9956
      31-159.6469      32-158.2585      33 -55.5940      34 -55.4394      35 -55.6390
      36 -54.9016      37 -54.9176      38 -54.9246      39 -54.9229      40 -69.4619
      41 -68.1099      42 -68.0578      43 -67.2438      44 -66.9124      45 -67.4668
      46 -67.5342      47 -67.9509      48 -67.5237      49 -68.1437      50 -68.3949
      51 -67.7417      52 -67.6527      53 -66.9959      54 -67.1920      55 -67.6225
      56 -68.0746      57 -67.9190      58 -67.4812      59 -68.1975      60 -68.5570
      61 -67.7961      62 -67.6563      63 -66.9943      64 -67.7646      65 -67.6969
      66 -67.4536      67 -68.2542      68 -68.1275      69 -67.8931      70 -67.9440
      71 -68.4036      72 -68.0202      73 -67.1415      74 -66.9798      75 -67.4522
      76 -67.4179      77 -68.3148      78 -68.0245      79 -67.8706      80 -67.9648
```

The point-charge model gives +0.751 eV for the images. Beyond 5.63 Å the 52 far atoms' potentials differ from the model's by +0.006 V, with a scatter of 0.094 V. So E_corr = 0.751 − (+2)(0.006) = +0.739 eV.

E_defect − E_perfect = −986.5893 − (−981.3977) = −5.192 eV.

With the second sampling of k the same atoms gave this.

```
   1 F= -.98655732E+03 E0= -.98655732E+03  d E =-.207931E-87  mag=    -0.0000
```

There the difference is −986.5573 − (−981.3577) = −5.200 eV. The error bar is √(0.008² + 0.188² + 0.001²), which is rounded to 0.19 eV.

Against the pure elements, with E_F = 0, E_f = −5.192 + (0.739) + (−14.594) − (−13.062) + (+2)(2.191) = −1.60 ± 0.19 eV. It becomes −1.60 + (0.10) − (−1.27) = −0.23 eV when fixed by the rival phases.

##### Charge +1

VASP printed this energy after each step of the relaxation, in eV, and then these last iterations.

```
   1 F= -.98318615E+03 E0= -.98318615E+03  d E =-.204871E-16  mag=     1.0002
   1 F= -.98378949E+03 E0= -.98378949E+03  d E =-.983789E+03  mag=     1.0002
   2 F= -.98385940E+03 E0= -.98385940E+03  d E =-.983859E+03  mag=     1.0000
   3 F= -.98388849E+03 E0= -.98388849E+03  d E =-.983888E+03  mag=     1.0000
   4 F= -.98390627E+03 E0= -.98390627E+03  d E =-.983906E+03  mag=     0.9999
   5 F= -.98391293E+03 E0= -.98391293E+03  d E =-.983913E+03  mag=     1.0000
   6 F= -.98391614E+03 E0= -.98391614E+03  d E =-.983916E+03  mag=     1.0000
   1 F= -.98391739E+03 E0= -.98391739E+03  d E =-.128996E-22  mag=     1.0000

       N       E                     dE             d eps       ncg     rms          rms(c)
...
DAV:   5    -0.983918319457E+03   -0.55838E-02   -0.62737E-02  1944   0.756E-01    0.464E-01
DAV:   6    -0.983918396284E+03   -0.76827E-04   -0.51369E-03  1928   0.258E-01    0.295E-01
DAV:   7    -0.983917969433E+03    0.42685E-03   -0.16920E-03  1352   0.188E-01    0.214E-01
DAV:   8    -0.983917624791E+03    0.34464E-03   -0.94009E-04  1080   0.955E-02    0.103E-01
DAV:   9    -0.983917451190E+03    0.17360E-03   -0.41413E-04   688   0.833E-02    0.467E-02
DAV:  10    -0.983917385003E+03    0.66187E-04   -0.27037E-04   656   0.937E-02
   1 F= -.98391739E+03 E0= -.98391739E+03  d E =-.128996E-22  mag=     1.0000

  free  energy   TOTEN  =      -983.91738500 eV
  energy  without entropy=     -983.91738500  energy(sigma->0) =     -983.91738500
```

It has 1 electron more than the nominal charges would give. It started from the perfect crystal's positions, with the bonds round one or two ions bent to hold the extra charge, slightly shaken. In 8 steps F fell by 0.73 eV, E0 ended at −983.9174 eV, and the largest force ended at 0.032 eV/Å. The cell's moment is 1.00 μB, against 0.00 without the defect. The relaxation and the second sampling of k took 24 min of wall time on 16 CPU cores.

Its atoms are Li 1 to 16, Cr 17 to 32, As 33 to 39 and Br 40 to 80. These are the relaxed atoms nearest to the defect, and any others that moved far, with the moments that VASP found in their spheres.

| Atom | From the defect (Å) | Offset x, y, z (Å) | Moved (Å) | Moment (μB) |
|---|---|---|---|---|
| Br40 (the defect's) | 0.00 | 0.00 0.00 0.00 | 0.32 | −0.01 |
| Cr20 | 2.61 | 2.03 −0.06 −1.64 | 0.17 | 3.14 |
| Cr25 | 2.62 | 1.05 −1.93 1.43 | 0.14 | 3.06 |
| Cr18 | 2.73 | −2.37 0.01 1.36 | 0.10 | −3.08 |
| Cr31 | 2.96 | −1.32 −2.06 −1.66 | 0.13 | 3.54 |
| Br78 | 3.54 | 2.04 −0.13 2.90 | 0.09 | −0.04 |
| Br77 | 3.54 | −1.18 −1.74 2.85 | 0.06 | 0.03 |
| As35 | 3.54 | 3.07 −1.77 −0.05 | 0.14 | −0.32 |
| Br43 | 3.56 | −1.24 1.83 2.79 | 0.06 | 0.00 |
| Br42 | 3.60 | 3.14 1.74 −0.24 | 0.15 | −0.06 |
| Br59 | 3.67 | 0.87 −1.87 −3.04 | 0.09 | −0.04 |
| Br71 | 3.68 | −0.13 −3.68 −0.03 | 0.16 | −0.05 |
| Br72 | 3.78 | −3.37 1.72 −0.18 | 0.05 | 0.07 |
| Br65 | 3.83 | 1.02 1.90 −3.17 | 0.05 | 0.00 |

VASP's levels round the last filled one were these, in eV.

```
 spin component 1
 k-point     1 :       0.2300   -0.2300   -0.2920
  band No.  band energies     occupation
    276       2.0386      1.00000
    277       2.1182      1.00000
    278       2.1430      1.00000
    279       2.2168      1.00000
    280       2.2670      1.00000
    281       2.4271      1.00000
    282       3.2503      0.00000
    283       3.3414      0.00000
    284       3.4773      0.00000
    285       3.7395      0.00000
    286       3.8095      0.00000
    287       3.9153      0.00000
 spin component 2
 k-point     1 :       0.2300   -0.2300   -0.2920
  band No.  band energies     occupation
    275       1.8707      1.00000
    276       1.9565      1.00000
    277       2.0393      1.00000
    278       2.1234      1.00000
    279       2.2175      1.00000
    280       2.2787      1.00000
    281       3.2826      0.00000
    282       3.7435      0.00000
    283       3.8349      0.00000
    284       3.8896      0.00000
    285       3.9686      0.00000
    286       4.0180      0.00000
```

The mean potential at the atoms differs from the perfect cell's so that −0.011 eV is added to each, and the perfect cell's highest filled level, 2.165 eV, is taken away. The shares are from VASP's projections on the atoms.

| Spin | Band | Level (eV) | Filling | Atoms spanned | Largest shares |
|---|---|---|---|---|---|
| up | 281 | 0.25 | 1.00 | 2.2 | Cr31 66%, Br56 11%, Br40 6% |
| up | 282 | 1.07 | 0.00 | 4.1 | Cr20 41%, Cr25 26%, As35 7% |
| up | 283 | 1.16 | 0.00 | 3.4 | Cr25 48%, Cr20 24%, Br64 6% |
| up | 284 | 1.30 | 0.00 | 3.4 | Cr25 51%, Cr20 13%, Br78 7% |
| down | 280 | 0.10 | 1.00 | 9 | As36 23%, As39 20%, Cr26 7% |
| down | 281 | 1.11 | 0.00 | 1.9 | Cr18 73%, Br68 9%, Br40 4% |

VASP's potentials at the atoms were these, in eV.

```
       1 -28.7287       2 -29.2680       3 -29.0785       4 -28.6944       5 -28.9157
       6 -29.3473       7 -29.1678       8 -28.8290       9 -29.0436      10 -29.2986
      11 -29.2068      12 -28.9776      13 -28.6656      14 -29.2584      15 -29.1940
      16 -28.7517      17-158.3436      18-159.2551      19-158.7421      20-159.2488
      21-158.3538      22-158.6086      23-158.3896      24-158.5065      25-159.5768
      26-158.6435      27-158.3921      28-158.3581      29-158.5366      30-158.8276
      31-157.5056      32-158.3628      33 -55.2080      34 -55.2471      35 -55.5758
      36 -55.0090      37 -55.0228      38 -55.0274      39 -55.0094      40 -68.8178
      41 -68.0504      42 -68.0278      43 -67.1638      44 -67.0323      45 -67.4893
      46 -67.5765      47 -68.0037      48 -67.6067      49 -68.1232      50 -68.0880
      51 -67.8721      52 -67.7454      53 -67.0253      54 -67.1861      55 -67.5736
      56 -67.3512      57 -68.0423      58 -67.5863      59 -68.1539      60 -68.5495
      61 -67.8978      62 -67.7144      63 -67.0907      64 -67.6889      65 -67.7272
      66 -67.5227      67 -68.2011      68 -68.0349      69 -67.9964      70 -68.0618
      71 -68.0096      72 -67.9655      73 -67.1958      74 -67.0449      75 -67.5305
      76 -67.5249      77 -68.2878      78 -67.9043      79 -67.9550      80 -68.0615
```

The point-charge model gives +0.188 eV for the images. Beyond 5.63 Å the 52 far atoms' potentials differ from the model's by −0.014 V, with a scatter of 0.062 V. So E_corr = 0.188 − (+1)(−0.014) = +0.202 eV.

E_defect − E_perfect = −983.9174 − (−981.3977) = −2.520 eV.

With the second sampling of k the same atoms gave this.

```
   1 F= -.98388345E+03 E0= -.98388345E+03  d E =-.135592E-35  mag=     0.9999
```

There the difference is −983.8835 − (−981.3577) = −2.526 eV. The error bar is √(0.006² + 0.062² + 0.001²), which is rounded to 0.06 eV.

Against the pure elements, with E_F = 0, E_f = −2.520 + (0.202) + (−14.594) − (−13.062) + (+1)(2.191) = −1.66 ± 0.06 eV. It becomes −1.66 + (0.10) − (−1.27) = −0.29 eV when fixed by the rival phases.

##### Charge 0

VASP printed this energy after each step of the relaxation, in eV, and then these last iterations.

```
   1 F= -.98029103E+03 E0= -.98029103E+03  d E =-.149810E-43  mag=     1.9998
   1 F= -.98083999E+03 E0= -.98083999E+03  d E =-.980840E+03  mag=     1.9997
   2 F= -.98094367E+03 E0= -.98094367E+03  d E =-.980944E+03  mag=     1.9998
   3 F= -.98098661E+03 E0= -.98098661E+03  d E =-.980987E+03  mag=     2.0000
   4 F= -.98100861E+03 E0= -.98100861E+03  d E =-.981009E+03  mag=     2.0000
   5 F= -.98101390E+03 E0= -.98101390E+03  d E =-.981014E+03  mag=     2.0000
   6 F= -.98101675E+03 E0= -.98101675E+03  d E =-.981017E+03  mag=     2.0000
   1 F= -.98101752E+03 E0= -.98101752E+03  d E =-.696175E-83  mag=     2.0000

       N       E                     dE             d eps       ncg     rms          rms(c)
...
DAV:   4    -0.981014485995E+03    0.21998E-01   -0.11139E-01  1688   0.152E+00    0.359E-01
DAV:   5    -0.981018042049E+03   -0.35561E-02   -0.34763E-02  1752   0.500E-01    0.350E-01
DAV:   6    -0.981018076056E+03   -0.34006E-04   -0.34928E-03  1768   0.198E-01    0.242E-01
DAV:   7    -0.981017810199E+03    0.26586E-03   -0.98413E-04  1024   0.135E-01    0.153E-01
DAV:   8    -0.981017581920E+03    0.22828E-03   -0.10718E-03  1248   0.937E-02    0.671E-02
DAV:   9    -0.981017520349E+03    0.61571E-04   -0.21277E-04   592   0.673E-02
   1 F= -.98101752E+03 E0= -.98101752E+03  d E =-.696175E-83  mag=     2.0000

  free  energy   TOTEN  =      -981.01752035 eV
  energy  without entropy=     -981.01752035  energy(sigma->0) =     -981.01752035
```

It has 2 electrons more than the nominal charges would give. It started from PET-MAD's structure, with the bonds round one or two ions bent to hold the extra charge, slightly shaken. In 8 steps F fell by 0.73 eV, E0 ended at −981.0175 eV, and the largest force ended at 0.033 eV/Å. The cell's moment is 2.00 μB, against 0.00 without the defect. The relaxation and the second sampling of k took 32 min of wall time on 16 CPU cores.

Its atoms are Li 1 to 16, Cr 17 to 32, As 33 to 39 and Br 40 to 80. These are the relaxed atoms nearest to the defect, and any others that moved far, with the moments that VASP found in their spheres.

| Atom | From the defect (Å) | Offset x, y, z (Å) | Moved (Å) | Moment (μB) |
|---|---|---|---|---|
| Br40 (the defect's) | 0.00 | 0.00 0.00 0.00 | 0.54 | 0.04 |
| Cr20 | 2.61 | 2.17 −0.30 −1.43 | 0.13 | 3.18 |
| Cr18 | 2.64 | −2.15 −0.24 1.50 | 0.05 | −3.08 |
| Cr31 | 2.91 | −1.12 −2.28 −1.42 | 0.07 | 3.55 |
| Cr25 | 3.14 | 1.28 −2.32 1.68 | 0.20 | 3.52 |
| Br43 | 3.56 | −1.08 1.59 3.00 | 0.09 | 0.00 |
| Br72 | 3.60 | −3.28 1.49 0.03 | 0.13 | 0.07 |
| Br42 | 3.62 | 3.30 1.48 −0.04 | 0.13 | −0.06 |
| Br65 | 3.68 | 1.27 1.68 −3.02 | 0.08 | 0.01 |
| Br59 | 3.71 | 1.03 −2.11 −2.87 | 0.09 | −0.04 |
| Br77 | 3.73 | −0.99 −1.98 3.00 | 0.10 | 0.03 |
| Br50 | 3.75 | −2.20 −0.51 −2.99 | 0.07 | 0.00 |
| Br78 | 3.80 | 2.21 −0.35 3.07 | 0.10 | −0.03 |
| As35 | 3.83 | 3.23 −2.06 0.11 | 0.11 | −0.27 |

VASP's levels round the last filled one were these, in eV.

```
 spin component 1
 k-point     1 :       0.2300   -0.2300   -0.2920
  band No.  band energies     occupation
    277       2.0885      1.00000
    278       2.1066      1.00000
    279       2.1576      1.00000
    280       2.1889      1.00000
    281       2.5810      1.00000
    282       2.6079      1.00000
    283       3.4828      0.00000
    284       3.8098      0.00000
    285       3.8518      0.00000
    286       3.9462      0.00000
    287       3.9715      0.00000
    288       4.0360      0.00000
 spin component 2
 k-point     1 :       0.2300   -0.2300   -0.2920
  band No.  band energies     occupation
    275       1.8891      1.00000
    276       1.9631      1.00000
    277       2.0119      1.00000
    278       2.0359      1.00000
    279       2.1197      1.00000
    280       2.1701      1.00000
    281       3.4279      0.00000
    282       3.7881      0.00000
    283       3.8337      0.00000
    284       3.9335      0.00000
    285       3.9617      0.00000
    286       4.0081      0.00000
```

The mean potential at the atoms differs from the perfect cell's so that −0.040 eV is added to each, and the perfect cell's highest filled level, 2.165 eV, is taken away. The shares are from VASP's projections on the atoms.

| Spin | Band | Level (eV) | Filling | Atoms spanned | Largest shares |
|---|---|---|---|---|---|
| up | 281 | 0.38 | 1.00 | 3.1 | Cr31 53%, Cr25 14%, Br40 8% |
| up | 282 | 0.40 | 1.00 | 3.1 | Cr25 53%, Cr31 13%, Br64 10% |
| up | 283 | 1.28 | 0.00 | 1.9 | Cr20 72%, Br60 7%, Br40 5% |
| down | 280 | −0.03 | 1.00 | 11.6 | As36 20%, As39 16%, Cr26 6% |
| down | 281 | 1.22 | 0.00 | 1.8 | Cr18 75%, Br68 8%, Br40 5% |

E_defect − E_perfect = −981.0175 − (−981.3977) = 0.380 eV.

With the second sampling of k the same atoms gave this.

```
   1 F= -.98098693E+03 E0= -.98098693E+03  d E =-.983389E-18  mag=     2.0000
```

There the difference is −980.9869 − (−981.3577) = 0.371 eV. The error bar is √(0.009² + 0.003²), which is rounded to 0.01 eV.

Against the pure elements, with E_F = 0, E_f = 0.380 + (−14.594) − (−13.062) = −1.15 ± 0.01 eV. It becomes −1.15 + (0.10) − (−1.27) = 0.22 eV when fixed by the rival phases.

##### Charge −1

VASP printed this energy after each step of the relaxation, in eV, and then these last iterations.

```
   1 F= -.97709582E+03 E0= -.97709582E+03  d E =-.434460E-23  mag=     3.0006
   1 F= -.97777098E+03 E0= -.97777098E+03  d E =-.977771E+03  mag=     3.0006
   2 F= -.97784859E+03 E0= -.97784859E+03  d E =-.977849E+03  mag=     3.0024
   3 F= -.97788289E+03 E0= -.97788289E+03  d E =-.977883E+03  mag=     3.0015
   4 F= -.97789722E+03 E0= -.97789722E+03  d E =-.977897E+03  mag=     3.0014
   5 F= -.97790250E+03 E0= -.97790250E+03  d E =-.977903E+03  mag=     2.9999
   6 F= -.97790407E+03 E0= -.97790407E+03  d E =-.977904E+03  mag=     2.9999
   1 F= -.97790542E+03 E0= -.97790542E+03  d E =-.189758E-60  mag=     3.0000

       N       E                     dE             d eps       ncg     rms          rms(c)
...
DAV:   3    -0.977933511587E+03    0.18745E+00   -0.23592E-01  1904   0.325E+00    0.132E+00
DAV:   4    -0.977899930567E+03    0.33581E-01   -0.19291E-01  1648   0.205E+00    0.507E-01
DAV:   5    -0.977905532300E+03   -0.56017E-02   -0.60262E-02  2024   0.632E-01    0.432E-01
DAV:   6    -0.977905848870E+03   -0.31657E-03   -0.51704E-03  1888   0.259E-01    0.290E-01
DAV:   7    -0.977905564762E+03    0.28411E-03   -0.27596E-03  1504   0.202E-01    0.169E-01
DAV:   8    -0.977905418629E+03    0.14613E-03   -0.11478E-03  1144   0.960E-02
   1 F= -.97790542E+03 E0= -.97790542E+03  d E =-.189758E-60  mag=     3.0000

  free  energy   TOTEN  =      -977.90541863 eV
  energy  without entropy=     -977.90541863  energy(sigma->0) =     -977.90541863
```

It has 3 electrons more than the nominal charges would give. It started from the perfect crystal's positions, with the bonds round one or two ions bent to hold the extra charge, slightly shaken. In 8 steps F fell by 0.81 eV, E0 ended at −977.9054 eV, and the largest force ended at 0.031 eV/Å. The cell's moment is 3.00 μB, against 0.00 without the defect. The relaxation and the second sampling of k took 18 min of wall time on 16 CPU cores.

Its atoms are Li 1 to 16, Cr 17 to 32, As 33 to 39 and Br 40 to 80. These are the relaxed atoms nearest to the defect, and any others that moved far, with the moments that VASP found in their spheres.

| Atom | From the defect (Å) | Offset x, y, z (Å) | Moved (Å) | Moment (μB) |
|---|---|---|---|---|
| Br40 (the defect's) | 0.00 | 0.00 0.00 0.00 | 0.52 | 0.07 |
| Cr18 | 2.50 | −2.04 −0.16 1.44 | 0.09 | −3.04 |
| Cr31 | 2.82 | −0.96 −2.20 −1.48 | 0.06 | 3.56 |
| Cr20 | 2.87 | 2.39 −0.19 −1.58 | 0.22 | 3.58 |
| Cr25 | 3.09 | 1.43 −2.23 1.58 | 0.18 | 3.56 |
| Br43 | 3.54 | −0.97 1.66 2.98 | 0.15 | 0.00 |
| Br72 | 3.56 | −3.20 1.57 −0.03 | 0.20 | 0.07 |
| Br77 | 3.61 | −0.85 −1.92 2.94 | 0.09 | 0.02 |
| As33 | 3.67 | −3.11 −1.96 0.01 | 0.05 | 0.32 |
| Br50 | 3.72 | −2.07 −0.41 −3.06 | 0.11 | 0.00 |
| Br78 | 3.81 | 2.35 −0.25 2.99 | 0.13 | −0.02 |
| Br59 | 3.82 | 1.14 −2.08 −3.00 | 0.06 | −0.03 |
| Br65 | 3.83 | 1.43 1.73 −3.10 | 0.09 | −0.01 |
| Br42 | 3.84 | 3.46 1.66 −0.08 | 0.19 | −0.03 |

VASP's levels round the last filled one were these, in eV.

```
 spin component 1
 k-point     1 :       0.2300   -0.2300   -0.2920
  band No.  band energies     occupation
    278       2.2046      1.00000
    279       2.2231      1.00000
    280       2.3472      1.00000
    281       2.7111      1.00000
    282       2.7870      1.00000
    283       2.8849      1.00000
    284       3.7112      0.00000
    285       3.8601      0.00000
    286       3.9208      0.00000
    287       4.0080      0.00000
    288       4.0394      0.00000
    289       4.1302      0.00000
 spin component 2
 k-point     1 :       0.2300   -0.2300   -0.2920
  band No.  band energies     occupation
    275       1.9145      1.00000
    276       1.9988      1.00000
    277       2.0411      1.00000
    278       2.0809      1.00000
    279       2.1804      1.00000
    280       2.2782      1.00000
    281       3.7039      0.00000
    282       3.7145      0.00000
    283       3.8498      0.00000
    284       3.9287      0.00000
    285       3.9674      0.00000
    286       4.0241      0.00000
```

The mean potential at the atoms differs from the perfect cell's so that −0.073 eV is added to each, and the perfect cell's highest filled level, 2.165 eV, is taken away. The shares are from VASP's projections on the atoms.

| Spin | Band | Level (eV) | Filling | Atoms spanned | Largest shares |
|---|---|---|---|---|---|
| up | 280 | 0.11 | 1.00 | 7.8 | Cr20 23%, Cr25 19%, As35 16% |
| up | 281 | 0.47 | 1.00 | 2.1 | Cr31 68%, Br40 9%, Br56 8% |
| up | 282 | 0.55 | 1.00 | 3.1 | Cr25 51%, Cr20 21%, Br64 7% |
| up | 283 | 0.65 | 1.00 | 2.9 | Cr20 55%, Cr25 18%, Br60 7% |
| up | 284 | 1.47 | 0.00 | 3.5 | Cr22 47%, Cr23 25%, Br47 4% |
| down | 280 | 0.04 | 1.00 | 3.2 | As35 54%, Cr20 10%, Cr19 9% |
| down | 281 | 1.47 | 0.00 | 4 | Cr26 40%, Cr27 28%, Br57 3% |
| down | 282 | 1.48 | 0.00 | 1.8 | Cr18 73%, Br72 6%, Br77 6% |

VASP's potentials at the atoms were these, in eV.

```
       1 -28.9686       2 -29.3349       3 -29.2269       4 -28.8837       5 -28.8988
       6 -29.2373       7 -29.1979       8 -28.9442       9 -28.7681      10 -29.4377
      11 -29.2901      12 -28.7776      13 -28.8552      14 -29.4573      15 -29.2633
      16 -28.8906      17-158.5530      18-159.0743      19-158.3584      20-156.6924
      21-158.5598      22-158.8284      23-158.6159      24-158.3774      25-156.9770
      26-158.8318      27-158.6208      28-158.5801      29-158.4121      30-158.4075
      31-157.2340      32-158.5628      33 -55.0915      34 -55.0300      35 -54.5351
      36 -55.2383      37 -55.2303      38 -55.2441      39 -55.2397      40 -67.6499
      41 -67.9396      42 -67.5399      43 -67.1790      44 -67.2870      45 -67.7187
      46 -67.5861      47 -68.2438      48 -67.8039      49 -68.0149      50 -67.9669
      51 -68.0953      52 -67.8984      53 -67.1851      54 -67.1990      55 -67.6277
      56 -67.3425      57 -68.2377      58 -67.7828      59 -67.7482      60 -67.8382
      61 -68.1034      62 -67.9530      63 -67.1958      64 -66.8569      65 -67.6357
      66 -67.6651      67 -68.0937      68 -67.9242      69 -68.1496      70 -68.2813
      71 -67.5646      72 -67.9063      73 -67.1042      74 -67.2598      75 -67.6584
      76 -67.6621      77 -68.0997      78 -67.4737      79 -68.1590      80 -68.2832
```

The point-charge model gives +0.188 eV for the images. Beyond 5.63 Å the 51 far atoms' potentials differ from the model's by −0.037 V, with a scatter of 0.065 V. So E_corr = 0.188 − (−1)(−0.037) = +0.151 eV.

E_defect − E_perfect = −977.9054 − (−981.3977) = 3.492 eV.

With the second sampling of k the same atoms gave this.

```
   1 F= -.97787737E+03 E0= -.97787737E+03  d E =-.142497E-61  mag=     2.9995
```

There the difference is −977.8774 − (−981.3577) = 3.480 eV. The error bar is √(0.012² + 0.065² + 0.002²), which is rounded to 0.07 eV.

Against the pure elements, with E_F = 0, E_f = 3.492 + (0.151) + (−14.594) − (−13.062) + (−1)(2.191) = −0.08 ± 0.07 eV. It becomes −0.08 + (0.10) − (−1.27) = 1.29 eV when fixed by the rival phases.

##### Its transition levels

Its lowest states cross where E_F = (−1.15 − (−1.66))/1 = 0.51 eV, from +1 to 0 and E_F = (−0.08 − (−1.15))/1 = 1.07 eV, from 0 to −1.

### All the formation energies

| Defect | Charge | fixed by the rival phases (eV) | Error bar (eV) |
|---|---|---|---|
| Li vacancy | 0 | 1.04 | 0.01 |
| Li vacancy | −1 | 1.29 | 0.05 |
| Li interstitial | +1 | −0.84 | 0.05 |
| Li interstitial | 0 | 0.11 | 0.01 |
| Li interstitial | −1 | 1.42 | 0.09 |
| Li-on-Cr antisite | +1 | 1.51 | 0.20 |
| Li-on-Cr antisite | 0 | 1.40 | 0.01 |
| Li-on-Cr antisite | −1 | 2.06 | 0.09 |
| Li-on-Cr antisite | −2 | 3.49 | 0.22 |
| Cr vacancy | +1 | 1.89 | 0.16 |
| Cr vacancy | 0 | 2.09 | 0.03 |
| Cr vacancy | −1 | 2.72 | 0.07 |
| Cr vacancy | −2 | 3.71 | 0.20 |
| Cr vacancy | −3 | 5.43 | 0.42 |
| Cr interstitial | +3 | −0.45 | 0.56 |
| Cr interstitial | +1 | 0.42 | 0.08 |
| Cr interstitial | 0 | 1.39 | 0.01 |
| Cr-on-Li antisite | +2 | −0.29 | 0.38 |
| Cr-on-Li antisite | +1 | −0.63 | 0.10 |
| Cr-on-Li antisite | 0 | 0.36 | 0.01 |
| Cr-on-Li antisite | −1 | 1.78 | 0.08 |
| Cr-on-As antisite | +1 | 2.79 | 0.06 |
| Cr-on-As antisite | 0 | 2.12 | 0.01 |
| Cr-on-As antisite | −1 | 4.16 | 0.09 |
| Cr-on-As antisite | −2 | 4.54 | 0.33 |
| As vacancy | +3 | 1.41 | 0.60 |
| As vacancy | +2 | 1.43 | 0.14 |
| As vacancy | +1 | 0.96 | 0.06 |
| As vacancy | 0 | 1.01 | 0.01 |
| As vacancy | −1 | 2.03 | 0.07 |
| As interstitial | +1 | 1.55 | 0.07 |
| As interstitial | 0 | 1.96 | 0.01 |
| As interstitial | −1 | 3.97 | 0.07 |
| As interstitial | −2 | 5.45 | 0.21 |
| As interstitial | −3 | 6.57 | 0.40 |
| As-on-Cr antisite | +2 | 1.14 | 0.40 |
| As-on-Cr antisite | +1 | 1.08 | 0.07 |
| As-on-Cr antisite | 0 | 0.99 | 0.01 |
| As-on-Cr antisite | −1 | 2.18 | 0.06 |
| As-on-Br antisite | +1 | 0.30 | 0.09 |
| As-on-Br antisite | 0 | 0.78 | 0.01 |
| As-on-Br antisite | −1 | 2.38 | 0.07 |
| As-on-Br antisite | −2 | 3.92 | 0.22 |
| Br vacancy | +1 | 0.08 | 0.09 |
| Br vacancy | −1 | 2.46 | 0.15 |
| Br interstitial | +1 | 1.04 | 0.08 |
| Br interstitial | 0 | 1.81 | 0.01 |
| Br interstitial | −1 | 3.05 | 0.08 |
| Br-on-As antisite | +2 | −0.23 | 0.19 |
| Br-on-As antisite | +1 | −0.29 | 0.06 |
| Br-on-As antisite | 0 | 0.22 | 0.01 |
| Br-on-As antisite | −1 | 1.29 | 0.07 |

These are for a Fermi level at the valence band's top, and each grows by its charge times the Fermi level.

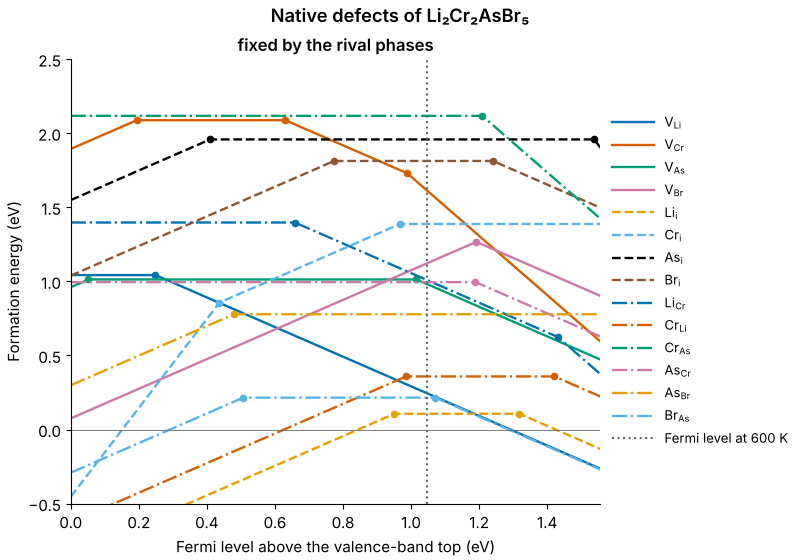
Each defect's formation energy against the Fermi level, in the lowest of the charge states that gave an energy, at the chemical potentials that the neighbouring phases fix. A line's slope is the charge, and a dot is a transition level. Vacancies (V) are solid, interstitials (i) dashed and antisites dash-dotted. The dotted line is the Fermi level at which the undoped crystal is neutral at 600 K. Lines above 2.5 eV or below −0.5 eV are cut off.

| Defect | Transition levels (eV above the valence band's top) |
|---|---|
| Li vacancy | (0/−1) at 0.25 ± 0.05 |
| Li interstitial | (+1/0) at 0.95 ± 0.04; (0/−1) at 1.32 ± 0.08 (at 0 the electron is on a host Cr 3.6 Å away) (at −1 an electron is on a host Cr 5.4 Å away) |
| Li-on-Cr antisite | (0/−1) at 0.66 ± 0.09; (−1/−2) at 1.43 ± 0.24 (at −1 an electron is on a host Cr 5.4 Å away) (at −2 an electron is on a host Cr 6.5 Å away) |
| Cr vacancy | (+1/0) at 0.19 ± 0.15; (0/−1) at 0.63 ± 0.07; (−1/−2) at 0.99 ± 0.21 (at 0 a hole is on a host Cr 5.2 Å away) |
| Cr interstitial | (+3/+1) at 0.44 ± 0.28; (+1/0) at 0.97 ± 0.08 (no energy for charge +2) |
| Cr-on-Li antisite | (+1/0) at 0.99 ± 0.10; (0/−1) at 1.42 ± 0.08 (at 0 an electron is on a host Cr 5.3 Å away) (at −1 an electron is on a host Cr 3.7 Å away) |
| Cr-on-As antisite | (0/−2) at 1.21 ± 0.17 |
| As vacancy | (+1/0) at 0.05 ± 0.05; (0/−1) at 1.02 ± 0.07 |
| As interstitial | (+1/0) at 0.41 ± 0.07; (0/−3) at 1.54 ± 0.13 (at −3 an electron is on a host Cr 6.1 Å away) |
| As-on-Cr antisite | (0/−1) at 1.19 ± 0.06 |
| As-on-Br antisite | (+1/0) at 0.48 ± 0.09 (at 0 an electron is on a host Cr 5.2 Å away) |
| Br vacancy | (+1/−1) at 1.19 ± 0.09 (at −1 an electron is on a host Cr 5.9 Å away) |
| Br interstitial | (+1/0) at 0.77 ± 0.08; (0/−1) at 1.24 ± 0.08 (at 0 an electron is on a host Cr 2.7 Å away) (at −1 an electron is on a host Cr 3.2 Å away) |
| Br-on-As antisite | (+1/0) at 0.51 ± 0.06; (0/−1) at 1.07 ± 0.06 |

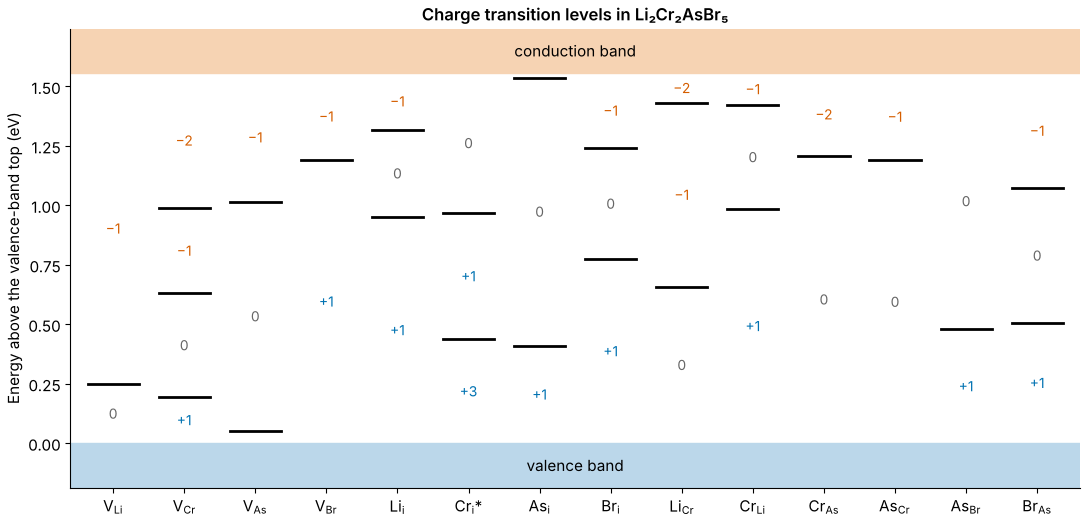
Each defect's transition levels in the gap, as black bars, with the charge that it takes for a Fermi level between them. Only some charges were tried, so a level can be missing, most of all for a dear defect. A defect without a bar keeps one of those charges across the gap, and a range too narrow for a label has none. A star marks one for which some charge gave no energy, so that its levels may be incomplete or misplaced.

### Disorder that keeps the composition

A set of defects that changes neither the composition nor the charge has an energy that depends on no chemical potential or band edge. Its members are far apart, and take the cheapest of their calculated charges that cancel, one for each kind. Where a charge gave no energy, that can force unlikely ones, and the sum is only an upper bound. In its error bar their changes with k add with their signs.

| Set | Defects | Their E_f against the pure elements (eV) | Sum (eV) | For each defect (eV) |
|---|---|---|---|---|
| Li Frenkel pair | Li vacancy at −1, Li interstitial at +1 | (3.30) + (−2.86) | 0.45 ± 0.07 | 0.22 |
| As–Br exchange | As-on-Br antisite at 0, Br-on-As antisite at 0 | (2.15) + (−1.15) | 0.99 ± 0.02 | 0.50 |
| Li–Cr exchange | Li-on-Cr antisite at −1, Cr-on-Li antisite at +1 | (1.91) + (−0.48) | 1.43 ± 0.14 | 0.71 |
| Schottky set | As vacancy at −1, 5 × Br vacancy at +1, 2 × Cr vacancy at −1, 2 × Li vacancy at −1 | (1.93) + 5 × (1.34) + 2 × (4.59) + 2 × (3.30), with 10 atoms returned to the crystal at −1.399 each | 10.42 ± 0.48 | 1.04 |
| As Frenkel pair | As vacancy at 0, As interstitial at 0 | (0.91) + (2.06) | 2.97 ± 0.02 | 1.49 |
| Cr–As exchange | Cr-on-As antisite at 0, As-on-Cr antisite at 0 | (0.15) + (2.96) | 3.11 ± 0.02 | 1.56 |
| Br Frenkel pair | Br vacancy at +1, Br interstitial at −1 | (1.34) + (1.79) | 3.13 ± 0.12 | 1.56 |
| Cr Frenkel pair | Cr vacancy at −1, Cr interstitial at +1 | (4.59) + (−1.45) | 3.14 ± 0.11 | 1.57 |

### A larger supercell

The error bars leave out the supercell's size, so the leading defects were relaxed again in 160 atoms, a cell with edges of 14.47, 15.98 and 19.13 Å. Only the directions in which it grew are tested. Each started from the smaller cell's displacements, with the k-point (0.230, −0.272, −0.458).

The perfect supercell's runs took 18 min of wall time on 60 CPU cores. VASP's last iterations for it, and its energy in eV, were these.

```
       N       E                     dE             d eps       ncg     rms          rms(c)
DAV:   1    -0.196314528700E+04   -0.19631E+04   -0.63268E+00  2835   0.740E+00    0.357E+00
DAV:   2    -0.196310734316E+04    0.37944E-01   -0.75184E-01  3240   0.282E+00    0.239E+00
DAV:   3    -0.196297805400E+04    0.12929E+00   -0.16327E-01  3795   0.190E+00    0.105E+00
DAV:   4    -0.196295436168E+04    0.23692E-01   -0.15005E-01  3405   0.126E+00    0.371E-01
DAV:   5    -0.196295962524E+04   -0.52636E-02   -0.46377E-02  3840   0.408E-01    0.366E-01
DAV:   6    -0.196295969720E+04   -0.71952E-04   -0.28727E-03  2505   0.153E-01
   1 F= -.19629597E+04 E0= -.19629597E+04  d E =-.225862E-48  mag=    -0.0000

  free  energy   TOTEN  =     -1962.95969720 eV
  energy  without entropy=    -1962.95969720  energy(sigma->0) =    -1962.95969720
```

It printed this electrostatic potential at each atom, as an electron's energy in eV. Its atoms are Li 1 to 32, Cr 33 to 64, As 65 to 80 and Br 81 to 160.

```
       1 -28.8979       2 -29.3817       3 -29.2264       4 -28.8499       5 -28.9004
       6 -29.3760       7 -29.2295       8 -28.8507       9 -28.9035      10 -29.3844
      11 -29.2303      12 -28.8542      13 -28.9005      14 -29.3815      15 -29.2316
      16 -28.8525      17 -28.8924      18 -29.3797      19 -29.2301      20 -28.8469
      21 -28.8955      22 -29.3792      23 -29.2265      24 -28.8482      25 -28.8967
      26 -29.3795      27 -29.2293      28 -28.8505      29 -28.8951      30 -29.3798
      31 -29.2291      32 -28.8469      33-158.4827      34-158.7503      35-158.5360
      36-158.4908      37-158.4804      38-158.7507      39-158.5353      40-158.4902
      41-158.4826      42-158.7509      43-158.5375      44-158.4927      45-158.4822
      46-158.7515      47-158.5363      48-158.4916      49-158.4818      50-158.7502
      51-158.5364      52-158.4920      53-158.4807      54-158.7497      55-158.5349
      56-158.4920      57-158.4830      58-158.7509      59-158.5349      60-158.4908
      61-158.4815      62-158.7524      63-158.5340      64-158.4907      65 -55.1516
      66 -55.1575      67 -55.1502      68 -55.1666      69 -55.1530      70 -55.1558
      71 -55.1556      72 -55.1666      73 -55.1529      74 -55.1630      75 -55.1519
      76 -55.1633      77 -55.1510      78 -55.1610      79 -55.1530      80 -55.1622
      81 -68.0091      82 -67.8568      83 -67.1489      84 -67.1784      85 -67.6318
      86 -67.5802      87 -68.1489      88 -67.7184      89 -68.0619      90 -68.1798
      91 -68.0099      92 -67.8569      93 -67.1485      94 -67.1796      95 -67.6322
      96 -67.5779      97 -68.1526      98 -67.7202      99 -68.0627     100 -68.1824
     101 -68.0115     102 -67.8595     103 -67.1501     104 -67.1804     105 -67.6341
     106 -67.5839     107 -68.1515     108 -67.7206     109 -68.0641     110 -68.1801
     111 -68.0104     112 -67.8592     113 -67.1506     114 -67.1788     115 -67.6333
     116 -67.5781     117 -68.1524     118 -67.7221     119 -68.0625     120 -68.1842
     121 -68.0109     122 -67.8597     123 -67.1486     124 -67.1740     125 -67.6299
     126 -67.5776     127 -68.1523     128 -67.7216     129 -68.0628     130 -68.1837
     131 -68.0110     132 -67.8587     133 -67.1488     134 -67.1750     135 -67.6326
     136 -67.5812     137 -68.1480     138 -67.7190     139 -68.0625     140 -68.1806
     141 -68.0090     142 -67.8590     143 -67.1515     144 -67.1775     145 -67.6307
     146 -67.5778     147 -68.1543     148 -67.7216     149 -68.0605     150 -68.1809
     151 -68.0088     152 -67.8589     153 -67.1496     154 -67.1761     155 -67.6291
     156 -67.5808     157 -68.1500     158 -67.7198     159 -68.0634     160 -68.1809
```

#### The Li interstitial at +1

VASP's energies, step by step, were these.

```
   1 F= -.19704586E+04 E0= -.19704586E+04  d E =-.457915E-48  mag=     0.0000
   1 F= -.19704882E+04 E0= -.19704882E+04  d E =-.197049E+04  mag=    -0.0000
   2 F= -.19704785E+04 E0= -.19704785E+04  d E =-.197048E+04  mag=    -0.0000
   3 F= -.19704904E+04 E0= -.19704904E+04  d E =-.197049E+04  mag=    -0.0000
   4 F= -.19704934E+04 E0= -.19704934E+04  d E =-.197049E+04  mag=    -0.0000
   1 F= -.19704942E+04 E0= -.19704942E+04  d E =-.296558E-16  mag=    -0.0000
   1 F= -.19704486E+04 E0= -.19704486E+04  d E =-.271861E-36  mag=    -0.0001
   1 F= -.19704938E+04 E0= -.19704938E+04  d E =-.181665E-17  mag=    -0.0002

  free  energy   TOTEN  =     -1970.49378573 eV
  energy  without entropy=    -1970.49378573  energy(sigma->0) =    -1970.49378573
```

Its potentials at the atoms were these. Its atoms are Li 1 to 33, Cr 34 to 65, As 66 to 81 and Br 82 to 161.

```
       1 -28.8440       2 -29.2877       3 -29.1663       4 -28.8064       5 -29.0146
       6 -29.3369       7 -29.3890       8 -28.9529       9 -28.8410      10 -29.3653
      11 -29.1825      12 -28.7733      13 -28.8780      14 -29.3012      15 -29.1466
      16 -28.7712      17 -28.8093      18 -29.3302      19 -29.1552      20 -28.7656
      21 -28.8137      22 -29.2850      23 -29.1333      24 -28.7567      25 -28.8575
      26 -29.3183      27 -29.1804      28 -28.9034      29 -28.8405      30 -29.3684
      31 -29.1733      32 -28.8067      33 -29.4078      34-158.6271      35-158.7263
      36-158.4538      37-158.4333      38-158.4621      39-158.8084      40-158.4572
      41-158.3961      42-158.3955      43-158.6651      44-158.5845      45-158.4417
      46-158.4697      47-158.6868      48-158.7821      49-158.5087      50-158.4215
      51-158.6880      52-158.4691      53-158.4023      54-158.3945      55-158.6773
      56-158.4520      57-158.4864      58-158.4189      59-158.7684      60-158.5559
      61-158.6054      62-158.4715      63-158.7299      64-158.4960      65-158.4571
      66 -55.0999      67 -55.0618      68 -55.0670      69 -55.0858      70 -55.0782
      71 -55.1244      72 -55.1906      73 -55.1111      74 -55.0652      75 -55.2106
      76 -55.1048      77 -55.0707      78 -55.2313      79 -55.1079      80 -55.1425
      81 -55.2183      82 -67.9210      83 -67.7966      84 -67.0970      85 -67.2083
      86 -67.5507      87 -67.5636      88 -68.1586      89 -67.6440      90 -67.9882
      91 -68.0967      92 -67.9188      93 -67.8007      94 -67.1976      95 -67.6718
      96 -67.6045      97 -67.4925      98 -68.2183      99 -68.1463     100 -68.0786
     101 -68.1832     102 -68.2561     103 -67.8053     104 -67.0665     105 -67.0860
     106 -67.6337     107 -67.5448     108 -68.1052     109 -67.7427     110 -68.0835
     111 -68.1456     112 -68.0769     113 -67.8626     114 -67.0698     115 -67.0877
     116 -67.6016     117 -67.5681     118 -68.0601     119 -67.6327     120 -67.9817
     121 -68.1559     122 -67.9561     123 -67.7636     124 -67.0601     125 -67.1040
     126 -67.5751     127 -67.4926     128 -68.0579     129 -67.6248     130 -67.9949
     131 -68.1571     132 -67.9279     133 -67.7594     134 -67.0555     135 -67.1161
     136 -67.5702     137 -67.6191     138 -68.1061     139 -67.6264     140 -67.9734
     141 -68.0917     142 -67.9645     143 -68.2987     144 -67.6943     145 -67.1349
     146 -67.5988     147 -67.5534     148 -68.1825     149 -67.7299     150 -68.0244
     151 -68.1410     152 -67.9676     153 -67.8366     154 -67.1070     155 -67.1194
     156 -67.5718     157 -67.5323     158 -68.0709     159 -67.6760     160 -68.0826
     161 -68.2011
```

The difference from the perfect cell is −1970.4938 − (−1962.9597) = −7.534 eV, and E_corr = 0.152 − (+1)(−0.017) = +0.169 eV. So the formation energy changes by (−7.365) − (−7.369) = 0.00 eV. The relaxation took 25 min of wall time on 60 CPU cores.

#### The Li interstitial at 0

VASP's energies, step by step, were these.

```
   1 F= -.19669410E+04 E0= -.19669410E+04  d E =-.411744E-16  mag=     1.0000
   1 F= -.19671233E+04 E0= -.19671233E+04  d E =-.196712E+04  mag=     0.9969
   2 F= -.19671547E+04 E0= -.19671547E+04  d E =-.196715E+04  mag=     0.9994
   3 F= -.19671684E+04 E0= -.19671684E+04  d E =-.196717E+04  mag=     1.0011
   4 F= -.19671743E+04 E0= -.19671743E+04  d E =-.196717E+04  mag=     1.0000
   5 F= -.19671776E+04 E0= -.19671776E+04  d E =-.196718E+04  mag=     0.9997
   6 F= -.19671774E+04 E0= -.19671774E+04  d E =-.196718E+04  mag=     1.0008
   7 F= -.19671808E+04 E0= -.19671808E+04  d E =-.196718E+04  mag=     0.9999
   1 F= -.19671815E+04 E0= -.19671815E+04  d E =-.853661E-59  mag=     1.0000

  free  energy   TOTEN  =     -1967.18148825 eV
  energy  without entropy=    -1967.18148825  energy(sigma->0) =    -1967.18148825
```

The difference from the perfect cell is −1967.1815 − (−1962.9597) = −4.222 eV. So the formation energy changes by (−4.222) − (−4.227) = +0.01 eV. The relaxation took 35 min of wall time on 60 CPU cores.

The tables and diagrams keep the smaller cell's energies, so that all the defects are treated alike.

### Equilibrium

A charge state's concentration is its sites per cm³ times exp(−E_f/kT), held below the number of sites, which a defect's charges share, and the Fermi level is where all charges cancel. Different defects don't compete for a site. Only the chosen site and its equivalents are counted. The entropy of vibrations and of spins is left out, as are clusters of defects. Free carriers follow Boltzmann's statistics in one parabolic valley, whose mass comes from the curvatures along x, y and z at the band's very edge. Those are taken from the calculation that relaxed the crystal with no Hubbard term. In a band this undercounts the states, and so the carriers, if there are several valleys, other bands near the edge, or a heavy direction between the axes. For holes the inverse masses along x, y and z are 0.147, 0.084 and 0.052, so the mass is (1² × 6.80 × 11.90 × 19.23)^(1/3) = 11.59, where the first factor is the edge's degeneracy. For electrons the inverse masses along x, y and z are 0.430, 0.178 and 0.299, so the mass is (1² × 2.33 × 5.62 × 3.34)^(1/3) = 3.52, where the first factor is the edge's degeneracy. A band then offers 2(2πmkT/h²)^(3/2) states, which at 600 K is 2.8×10²¹ cm⁻³ for holes and 4.7×10²⁰ cm⁻³ for electrons. The temperatures are chosen to show the trend, and aren't a recipe for growth. In molecular dynamics with a machine-learned potential this polymorph melts at or below 950 K, and it may decompose sooner, so any figure for that temperature or above is for a crystal that wouldn't exist.

#### fixed by the rival phases

|  | 450 K | 600 K | 750 K | 900 K | E_f at 600 K (eV) |
|---|---|---|---|---|---|
| Fermi level (eV) | 1.05 | 1.05 | 1.04 | 1.03 |  |
| Li interstitial at 0 (cm⁻³) | 1.3×10²⁰ | 2.4×10²⁰ | 3.3×10²⁰ | 4.0×10²⁰ | 0.11 |
| Li interstitial at +1 (cm⁻³) | 9.5×10¹⁸ | 3.8×10¹⁹ | 8.6×10¹⁹ | 1.4×10²⁰ | 0.20 |
| Br-on-As antisite at 0 (cm⁻³) | 8.3×10¹⁸ | 3.2×10¹⁹ | 7.2×10¹⁹ | 1.2×10²⁰ | 0.22 |
| Br-on-As antisite at −1 (cm⁻³) | 5.0×10¹⁸ | 2.0×10¹⁹ | 4.3×10¹⁹ | 7.2×10¹⁹ | 0.24 |
| Li vacancy at −1 (cm⁻³) | 4.4×10¹⁸ | 1.8×10¹⁹ | 4.2×10¹⁹ | 7.2×10¹⁹ | 0.25 |
| Cr-on-Li antisite at 0 (cm⁻³) | 2.1×10¹⁷ | 2.1×10¹⁸ | 8.3×10¹⁸ | 2.1×10¹⁹ | 0.36 |
| Li interstitial at −1 (cm⁻³) | 1.3×10¹⁷ | 1.2×10¹⁸ | 4.3×10¹⁸ | 9.9×10¹⁸ | 0.38 |
| Cr-on-Li antisite at +1 (cm⁻³) | 3.7×10¹⁶ | 6.5×10¹⁷ | 3.7×10¹⁸ | 1.1×10¹⁹ | 0.42 |
| Cr-on-Li antisite at −1 (cm⁻³) | 1.5×10¹³ | 1.5×10¹⁵ | 2.2×10¹⁶ | 1.4×10¹⁷ | 0.73 |
| Br-on-As antisite at +1 (cm⁻³) | 6.5×10¹² | 9.7×10¹⁴ | 1.9×10¹⁶ | 1.4×10¹⁷ | 0.75 |
| As-on-Br antisite at 0 (cm⁻³) | 4.1×10¹² | 6.2×10¹⁴ | 1.3×10¹⁶ | 9.4×10¹⁶ | 0.78 |
| As vacancy at −1 (cm⁻³) | 2.5×10¹⁰ | 1.2×10¹³ | 4.7×10¹⁴ | 5.5×10¹⁵ | 0.98 |
| As-on-Cr antisite at 0 (cm⁻³) | 1.5×10¹⁰ | 9.4×10¹² | 4.4×10¹⁴ | 5.7×10¹⁵ | 0.99 |
| Li-on-Cr antisite at −1 (cm⁻³) | 1.2×10¹⁰ | 7.0×10¹² | 3.1×10¹⁴ | 3.9×10¹⁵ | 1.01 |
| Free holes (cm⁻³) | 3.0×10⁹ | 4.6×10¹² | 4.1×10¹⁴ | 8.7×10¹⁵ |  |
| Free electrons (cm⁻³) | 6.8×10¹⁴ | 2.4×10¹⁶ | 2.2×10¹⁷ | 9.8×10¹⁷ |  |
| Fermi level after cooling to 300 K (eV) | 1.03 | 1.01 | 1.01 | 1.00 |  |
| Free holes after cooling (cm⁻³) | 5.2×10³ | 9.2×10³ | 1.3×10⁴ | 1.6×10⁴ |  |
| Free electrons after cooling (cm⁻³) | 2.3×10¹¹ | 1.3×10¹¹ | 9.1×10¹⁰ | 7.5×10¹⁰ |  |

The neutrality was solved again 300 times, with each formation energy drawn independently from its error bar. The middle 68% of those put the Fermi level at 600 K at 1.00 to 1.07 eV and the Li interstitial at 0 at 2.0×10²⁰ to 2.8×10²⁰ cm⁻³, and after cooling gave 2.3×10³ to 4.8×10⁴ free holes and 2.4×10¹⁰ to 5.1×10¹¹ free electrons per cm³.

When fixed by the rival phases, the Li interstitial at 0 fills 11% of the sites equivalent to its own at 600 K, which is beyond the dilute limit, so the figures only show that such disorder is easy.

In cooling, each kind of defect keeps the number that it had when hot, and only its charge changes.

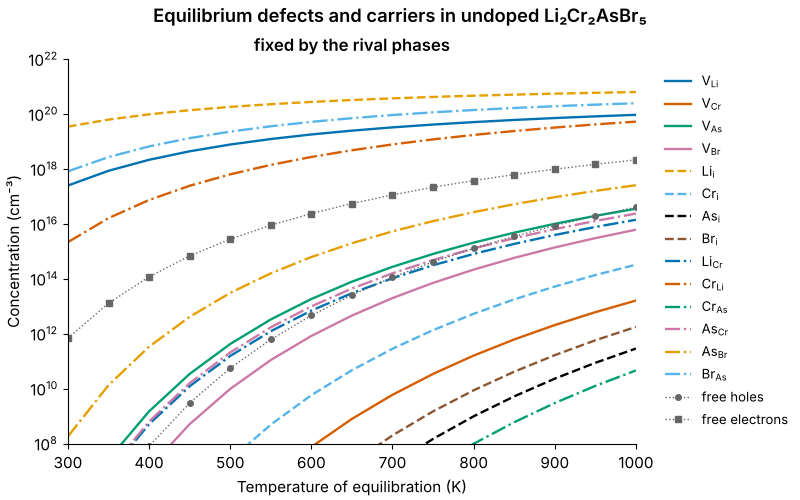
The concentrations of defects, summed over their charge states, and of carriers, if the crystal reaches equilibrium at each temperature. The formation energies and chemical potentials are those at 0 K. Two defects that compensate each other have nearly the same curve, so one can hide the other. What stays below the axis is left out.

#### With the masses of the whole bands

The calculation of the carriers' transport fitted the whole of its own r²SCAN+U bands, and gave density-of-states masses at 300 K of 1.92 for holes and 3.87 for electrons. Such masses change with the temperature, but held at those values they make 2(2πmkT/h²)^(3/2) at 600 K 1.9×10²⁰ and 5.4×10²⁰ cm⁻³. Solving the neutrality again with them shows how much the masses matter.

| Condition | Fermi level at 600 K (eV) | Free holes (cm⁻³) | Free electrons (cm⁻³) | Holes after cooling (cm⁻³) | Electrons after cooling (cm⁻³) |
|---|---|---|---|---|---|
| fixed by the rival phases | 1.05 | 3.1×10¹¹ | 2.7×10¹⁶ | 6.2×10² | 1.5×10¹¹ |

Everything else here keeps the masses at the edges.

### Limits on doping

Doping moves the Fermi level towards a band, which makes the defects of opposite sign cheaper, and it stops where one of them costs nothing. Each limit is taken at the point of the chemical potentials' region that favours it most, which a linear programme finds, and which can lie between corners. For p-type doping that is Δμ = −2.01 eV for Li, −1.87 eV for Cr, 0.10 eV for As and −1.27 eV for Br. For n-type doping that is Δμ = −2.01 eV for Li, −1.87 eV for Cr, 0.10 eV for As and −1.27 eV for Br. Even under the best conditions for p-type doping, the Li interstitial at +1 costs nothing once the Fermi level falls to 0.84 eV, which is 0.84 eV short of the valence band. Even under the best conditions for n-type doping, the Br-on-As antisite at −1 costs nothing once the Fermi level rises to 1.29 eV, which is 0.27 eV short of the conduction band. This says nothing of whether a suitable dopant exists.

### Limits

The supercell has 80 atoms. In 160 atoms the energy changed by 0.00 eV for the Li interstitial at +1 and +0.01 eV for the Li interstitial at 0. Each kind was calculated on one site, from one start for each charge, except for the few that were started again, where the lowest corrected formation energy counts. Clusters and impurities are left out, so the commonest defect is only that among defects of single atoms. The diagrams, the sets and the equilibrium lack the Cr interstitial at +2, for which no run reached a usable energy. In 1 of the states that count the energy had nearly stopped falling, but a force of over 0.1 eV/Å was left. The error bars cover the k-points, the charge correction and the unfinished relaxation, and leave out the cell's size, the functional and any lower minimum that no start found. The gap of 1.56 eV is that of r²SCAN+rVV10+U, against 1.70 eV in HSE06, and the free carriers and doping limits depend on it. Charges beyond those listed weren't tried. Semilocal DFT tends to bind holes on anions too weakly. Self-trapping wasn't tried. The filling of the shells with U wasn't controlled, so part of an energy's change with k may be a change of filling. Spin–orbit coupling is left out. The balance between an ion's charges, and so the levels and chemical potentials, depends on U. The ions' moments start with 4 Cr up and 4 Cr down in the cell of 40 atoms, an order taken from the study of its magnetism. A Hubbard term is added, with U − J = 2.1 eV on the d shell of Cr (fitted so that the shell has HSE06's moment), in the crystal and in every phase that holds that element.

## Bound pairs of defects in polymorph S634 of Li₂Cr₂AsBr₅

Defects of opposite charge attract, and two antisites that undo each other can sit side by side. So the cheapest neutral exchanges or pairs of vacancies were put in one cell and relaxed, the first on its chosen site and the second on the nearest site of its kind. A vacancy near its own interstitial wasn't tried. Such a pair may heal, but where it doesn't it can be much cheaper than the two apart. Such a cell is neutral, but its dipole still meets its images. That is taken away as for two point charges, of the size that the two have when apart, in the static permittivity, and half of it joins the error bar, taken at their nominal charges if those are larger.

The supercell of 80 atoms, the settings of VASP's r²SCAN+rVV10+U, the formation energy and the crystal's chemical potentials are those of the native point defects. There the perfect cell's energy was −981.3977 eV, and the band edges gave E_v = 2.191 eV and a gap of 1.56 eV.

### The Br vacancy with the Li vacancy

The two sites are 2.44 Å apart in the perfect crystal. VASP printed this energy after each step of the relaxation, in eV, and then these last iterations.

```
   1 F= -.96146119E+03 E0= -.96146119E+03  d E =-.261495E-47  mag=    -0.0000
   1 F= -.96168491E+03 E0= -.96168491E+03  d E =-.961685E+03  mag=    -0.0000
   2 F= -.96173245E+03 E0= -.96173245E+03  d E =-.961732E+03  mag=     0.0000
   3 F= -.96175251E+03 E0= -.96175251E+03  d E =-.961753E+03  mag=    -0.0000
   4 F= -.96176770E+03 E0= -.96176770E+03  d E =-.961768E+03  mag=    -0.0000
   5 F= -.96177781E+03 E0= -.96177781E+03  d E =-.961778E+03  mag=    -0.0000
   6 F= -.96179145E+03 E0= -.96179145E+03  d E =-.961791E+03  mag=    -0.0000
   7 F= -.96180853E+03 E0= -.96180853E+03  d E =-.961809E+03  mag=    -0.0000
   8 F= -.96182579E+03 E0= -.96182579E+03  d E =-.961826E+03  mag=    -0.0000
   9 F= -.96184388E+03 E0= -.96184388E+03  d E =-.961844E+03  mag=    -0.0000
  10 F= -.96186734E+03 E0= -.96186734E+03  d E =-.961867E+03  mag=    -0.0000
  11 F= -.96190175E+03 E0= -.96190175E+03  d E =-.961902E+03  mag=    -0.0000
  12 F= -.96193379E+03 E0= -.96193379E+03  d E =-.961934E+03  mag=    -0.0000
  13 F= -.96195381E+03 E0= -.96195381E+03  d E =-.961954E+03  mag=    -0.0000
  14 F= -.96196571E+03 E0= -.96196571E+03  d E =-.961966E+03  mag=    -0.0000
  15 F= -.96197400E+03 E0= -.96197400E+03  d E =-.961974E+03  mag=    -0.0000
  16 F= -.96197738E+03 E0= -.96197738E+03  d E =-.961977E+03  mag=     0.0000
  17 F= -.96197864E+03 E0= -.96197864E+03  d E =-.961979E+03  mag=     0.0000
  18 F= -.96197997E+03 E0= -.96197997E+03  d E =-.961980E+03  mag=     0.0000
   1 F= -.96197815E+03 E0= -.96197815E+03  d E =-.281537E-15  mag=     0.0000

       N       E                     dE             d eps       ncg     rms          rms(c)
...
DAV:   7    -0.961979766068E+03    0.20434E-02   -0.97770E-03  1944   0.409E-01    0.261E-01
DAV:   8    -0.961978684072E+03    0.10820E-02   -0.45958E-03  1752   0.228E-01    0.108E-01
DAV:   9    -0.961978599907E+03    0.84166E-04   -0.24863E-03  1560   0.142E-01    0.104E-01
DAV:  10    -0.961978408180E+03    0.19173E-03   -0.20128E-04   696   0.616E-02    0.820E-02
DAV:  11    -0.961978151894E+03    0.25629E-03   -0.41664E-04   744   0.100E-01    0.412E-02
DAV:  12    -0.961978147000E+03    0.48936E-05   -0.47315E-04   744   0.823E-02
   1 F= -.96197815E+03 E0= -.96197815E+03  d E =-.281537E-15  mag=     0.0000

  free  energy   TOTEN  =      -961.97814700 eV
  energy  without entropy=     -961.97814700  energy(sigma->0) =     -961.97814700
```

With the other k-point the same atoms gave this.

```
   1 F= -.96194534E+03 E0= -.96194534E+03  d E =-.226176E-15  mag=     0.0000
```

Among the native defects, the two relaxed states gave these values.

| State | E_defect − E_perfect (eV) | Far atoms' constant (V) | E_corr (eV) | E_f against the pure elements, at E_F = 0 (eV) |
|---|---|---|---|---|
| Br vacancy at +1 | 12.170 | 0.147 | 0.041 | 1.34 |
| Li vacancy at −1 | 7.587 | 0.041 | 0.229 | 3.30 |

The pair's cell lies −961.9782 − (−981.3977) = 19.420 eV from the perfect one, and its largest force ended at 0.068 eV/Å. The relaxation and the second sampling of k took 41 min of wall time on 16 CPU cores. Far apart the two are cheapest at charges +1 and −1, where they cost (12.170) + (0.041) + (7.587) + (0.229) = 20.028 eV, counting each one's difference and its correction. Two such point charges attract by 0.773 eV among their images and by 0.759 eV alone, so +0.014 eV is added to the pair's cell. Their binding energy is 20.028 − (19.433) = 0.59 ± 0.11 eV, where a positive value means that they attract. The error bar covers the k-points, the corrections and the three relaxations, and leaves out strain between images and the functional. With the removed atoms returned to their reservoirs, the pair costs 0.77 eV when fixed by the rival phases.

### The Cr-on-Li antisite with the Li-on-Cr antisite

The two sites are 3.69 Å apart in the perfect crystal. VASP printed this energy after each step of the relaxation, in eV, and then these last iterations.

```
   1 F= -.98006780E+03 E0= -.98006780E+03  d E =-.125236E-19  mag=    -0.0000
   1 F= -.98035400E+03 E0= -.98035400E+03  d E =-.980354E+03  mag=    -0.0003
   2 F= -.98044291E+03 E0= -.98044291E+03  d E =-.980443E+03  mag=    -0.0002
   3 F= -.98046459E+03 E0= -.98046459E+03  d E =-.980465E+03  mag=    -0.0002
   4 F= -.98048001E+03 E0= -.98048001E+03  d E =-.980480E+03  mag=    -0.0000
   5 F= -.98048392E+03 E0= -.98048392E+03  d E =-.980484E+03  mag=     0.0001
   6 F= -.98048561E+03 E0= -.98048561E+03  d E =-.980486E+03  mag=    -0.0000
   1 F= -.98048646E+03 E0= -.98048646E+03  d E =-.167100E-75  mag=     0.0000
   1 F= -.98046253E+03 E0= -.98046253E+03  d E =-.625524E-87  mag=     0.0002
   1 F= -.98048626E+03 E0= -.98048626E+03  d E =-.344213E-80  mag=     0.0000
   1 F= -.98047710E+03 E0= -.98047710E+03  d E =-.102847E-79  mag=    -0.0000
   1 F= -.98048529E+03 E0= -.98048529E+03  d E =-.169966E-77  mag=     0.0000
   1 F= -.98045549E+03 E0= -.98045549E+03  d E =-.849916E-71  mag=    -0.0000
   1 F= -.98048639E+03 E0= -.98048639E+03  d E =-.866224E-74  mag=     0.0000

       N       E                     dE             d eps       ncg     rms          rms(c)
...
DAV:  11    -0.980482219901E+03    0.38175E-02   -0.39320E-02  1912   0.643E-01    0.585E-01
DAV:  12    -0.980484608092E+03   -0.23882E-02   -0.29515E-02  2024   0.491E-01    0.374E-01
DAV:  13    -0.980485806269E+03   -0.11982E-02   -0.70953E-03  2144   0.249E-01    0.231E-01
DAV:  14    -0.980486176348E+03   -0.37008E-03   -0.15691E-03   928   0.142E-01    0.136E-01
DAV:  15    -0.980486291581E+03   -0.11523E-03   -0.29925E-03  1680   0.172E-01    0.845E-02
DAV:  16    -0.980486386369E+03   -0.94788E-04   -0.67128E-04   848   0.846E-02
   1 F= -.98048639E+03 E0= -.98048639E+03  d E =-.866224E-74  mag=     0.0000

  free  energy   TOTEN  =      -980.48638637 eV
  energy  without entropy=     -980.48638637  energy(sigma->0) =     -980.48638637
```

With the other k-point the same atoms gave this.

```
   1 F= -.98044887E+03 E0= -.98044887E+03  d E =-.358617E-12  mag=     0.0000
```

Among the native defects, the two relaxed states gave these values.

| State | E_defect − E_perfect (eV) | Far atoms' constant (V) | E_corr (eV) | E_f against the pure elements, at E_F = 0 (eV) |
|---|---|---|---|---|
| Cr-on-Li antisite at +1 | −12.648 | −0.041 | 0.229 | −0.48 |
| Li-on-Cr antisite at −1 | 13.619 | 0.041 | 0.229 | 1.91 |

The pair's cell lies −980.4864 − (−981.3977) = 0.911 eV from the perfect one, and its largest force ended at 0.028 eV/Å. The relaxation and the second sampling of k took 21 min of wall time on 16 CPU cores. Far apart the two are cheapest at charges +1 and −1, where they cost (−12.648) + (0.229) + (13.619) + (0.229) = 1.429 eV, counting each one's difference and its correction. Two such point charges attract by 0.500 eV among their images and by 0.476 eV alone, so +0.024 eV is added to the pair's cell. Their binding energy is 1.429 − (0.935) = 0.49 ± 0.14 eV, where a positive value means that they attract. The error bar covers the k-points, the corrections and the three relaxations, and leaves out strain between images and the functional. An exchange adds and removes nothing, so the pair costs 0.94 eV under any conditions.

At the undoped crystal's Fermi level at 600 K a lone defect can take another charge. In their lowest charges there, the two cost 1.37 eV when fixed by the rival phases, so against those the neutral pair is bound by 0.43 eV. A charged pair wasn't tried, and could bind more.

### The As-on-Br antisite with the Br-on-As antisite

The two sites are 3.51 Å apart in the perfect crystal. VASP printed this energy after each step of the relaxation, in eV, and then these last iterations.

```
   1 F= -.97930871E+03 E0= -.97930871E+03  d E =-.232860E-14  mag=    -1.9997
   1 F= -.97980957E+03 E0= -.97980957E+03  d E =-.979810E+03  mag=    -2.0019
   2 F= -.97988166E+03 E0= -.97988166E+03  d E =-.979882E+03  mag=    -1.9999
   3 F= -.97990552E+03 E0= -.97990552E+03  d E =-.979906E+03  mag=    -2.0000
   4 F= -.97991677E+03 E0= -.97991677E+03  d E =-.979917E+03  mag=    -1.9998
   5 F= -.97992178E+03 E0= -.97992178E+03  d E =-.979922E+03  mag=    -2.0000
   6 F= -.97992433E+03 E0= -.97992433E+03  d E =-.979924E+03  mag=    -2.0002
   7 F= -.97992522E+03 E0= -.97992522E+03  d E =-.979925E+03  mag=    -1.9999
   8 F= -.97992567E+03 E0= -.97992567E+03  d E =-.979926E+03  mag=    -1.9999
   9 F= -.97992558E+03 E0= -.97992558E+03  d E =-.979926E+03  mag=    -2.0001
  10 F= -.97992571E+03 E0= -.97992571E+03  d E =-.979926E+03  mag=    -2.0001
  11 F= -.97992621E+03 E0= -.97992621E+03  d E =-.979926E+03  mag=    -2.0000
   1 F= -.97992645E+03 E0= -.97992645E+03  d E =-.478072E-25  mag=    -2.0000

       N       E                     dE             d eps       ncg     rms          rms(c)
...
DAV:   4    -0.979923994686E+03    0.15902E-01   -0.85677E-02  1684   0.145E+00    0.306E-01
DAV:   5    -0.979927044766E+03   -0.30501E-02   -0.32835E-02  1848   0.469E-01    0.260E-01
DAV:   6    -0.979927009276E+03    0.35490E-04   -0.24254E-03  1504   0.186E-01    0.185E-01
DAV:   7    -0.979926678157E+03    0.33112E-03   -0.11614E-03  1112   0.133E-01    0.100E-01
DAV:   8    -0.979926496038E+03    0.18212E-03   -0.91821E-04  1048   0.900E-02    0.438E-02
DAV:   9    -0.979926452613E+03    0.43424E-04   -0.26157E-04   608   0.759E-02
   1 F= -.97992645E+03 E0= -.97992645E+03  d E =-.478072E-25  mag=    -2.0000

  free  energy   TOTEN  =      -979.92645261 eV
  energy  without entropy=     -979.92645261  energy(sigma->0) =     -979.92645261
```

With the other k-point the same atoms gave this.

```
   1 F= -.97990108E+03 E0= -.97990108E+03  d E =-.500217E-87  mag=    -1.9999
```

Among the native defects, the two relaxed states gave these values.

| State | E_defect − E_perfect (eV) | Far atoms' constant (V) | E_corr (eV) | E_f against the pure elements, at E_F = 0 (eV) |
|---|---|---|---|---|
| As-on-Br antisite at 0 | 0.613 | 0.000 | 0.000 | 2.15 |
| Br-on-As antisite at 0 | 0.380 | 0.000 | 0.000 | −1.15 |

The pair's cell lies −979.9265 − (−981.3977) = 1.471 eV from the perfect one, and its largest force ended at 0.034 eV/Å. The relaxation and the second sampling of k took 22 min of wall time on 16 CPU cores. Far apart the two are cheapest at charges 0 and 0, where they cost (0.613) + (0.000) + (0.380) + (0.000) = 0.993 eV, counting each one's difference and its correction. Their binding energy is 0.993 − (1.471) = −0.48 ± 0.03 eV, where a positive value means that they attract. The error bar covers the k-points, the corrections and the three relaxations, and leaves out strain between images and the functional. An exchange adds and removes nothing, so the pair costs 1.47 eV under any conditions.

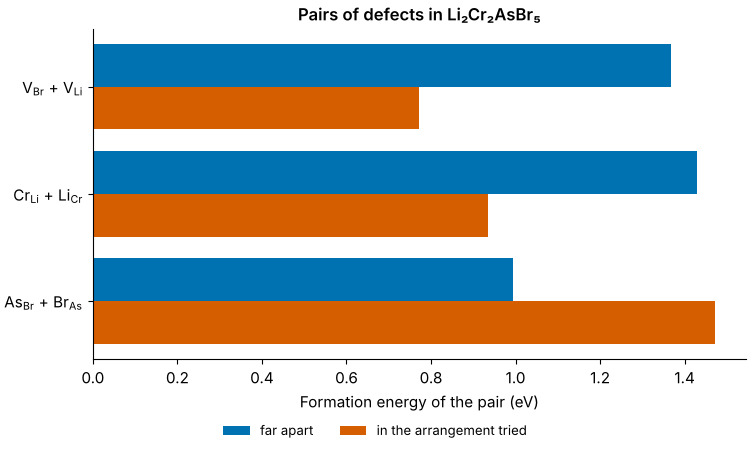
Each neutral pair's formation energy with its two defects far apart, and with the second on the nearest site of its kind to the first one's chosen site, which needn't be the closest pair in the crystal. The difference is their binding energy. A subscript is the site.

One arrangement of each pair was tried: the first defect on its chosen site, and the second on the nearest to that, which needn't be its own best. Another may bind more strongly.

